# Simulated properties of Zr5Se4Xe12N24Cl12, polymorph S41 (part 1 of 2)

The nominal charges in Zr5Se4Xe12N24Cl12 are Zr +4, Se +4, Xe +4, N -3 and Cl -1. A structure search gave the polymorphs and their orderings their names. “The learned potential” is the interatomic potential of that search. PET-MAD and PET-OMat are open learned potentials, and are named wherever they're used. Our DFT code, like VASP, is a plane-wave DFT code. These logs supplement a report on the compound, whose other calculations supply the inputs that aren't derived here.

S41, an ordered state, as relaxed in r²SCAN+rVV10 with no U, in fractional coordinates:
P1; a 10.447, b 13.343, c 13.692, α 78.0, β 76.8, γ 85.0
Zr 0.514 0.146 0.757
Zr 0.780 0.927 0.730
Zr 0.124 0.791 0.756
Zr 0.391 0.574 0.723
Zr 0.452 0.859 0.744
Se 0.215 0.884 0.861
Se 0.339 0.778 0.621
Se 0.689 0.832 0.628
Se 0.566 0.943 0.864
Xe 0.289 0.931 0.130
Xe 0.288 0.260 0.114
Xe 0.938 0.156 0.114
Xe 0.924 0.839 0.105
Xe 0.595 0.693 0.089
Xe 0.936 0.614 0.361
Xe 0.590 0.485 0.373
Xe 0.961 0.931 0.375
Xe 0.773 0.503 0.853
Xe 0.625 0.158 0.372
Xe 0.593 0.832 0.350
Xe 0.934 0.479 0.112
N 0.928 0.075 0.876
N 0.302 0.687 0.338
N 0.105 0.175 0.649
N 0.910 0.415 0.606
N 0.561 0.403 0.133
N 0.977 0.215 0.399
N 0.069 0.330 0.809
N 0.026 0.694 0.644
N 0.247 0.433 0.354
N 0.583 0.064 0.134
N 0.289 0.014 0.435
N 0.274 0.570 0.092
N 0.231 0.645 0.106
N 0.286 0.354 0.353
N 0.649 0.035 0.070
N 0.270 0.078 0.375
N 0.087 0.351 0.878
N 0.966 0.298 0.371
N 0.626 0.340 0.107
N 0.976 0.654 0.603
N 0.239 0.708 0.408
N 0.173 0.220 0.584
N 0.849 0.352 0.605
N 0.879 0.030 0.838
Cl 0.429 0.037 0.642
Cl 0.470 0.679 0.844
Cl 0.304 0.145 0.864
Cl 0.498 0.288 0.626
Cl 0.403 0.430 0.852
Cl 0.275 0.512 0.620
Cl 0.632 0.213 0.854
Cl 0.151 0.612 0.844
Cl 0.028 0.938 0.638
Cl 0.753 0.104 0.637
Cl 0.603 0.574 0.619
Cl 0.877 0.782 0.848
Zr has 2 to 5 N/Cl at 2.34–2.75 Å (uncounted ones from 2.64); N–N contacts of 1.10 Å.
By those neighbours, the Zr polyhedra share corners and edges with one another and form chains; no two Se share an anion; no two Xe share an anion. All the bonds between cations and anions together form isolated groups and chains.

A calculation below may use another cell or other axes, or relax the structure again.

## Charges and bonding of Zr5Se4Xe12N24Cl12 in polymorph S41

It is one ordered structure, in space group P1.

Bader's analysis divides space at the surfaces across which the electron density has no gradient, so that each nucleus has a basin. The basins were found in the density of all electrons, rebuilt from the projector-augmented waves, with the weights of Yu and Trinkle in critic2. The smooth valence density was then added up in them, since a grid can't resolve the cusps at the nuclei.

The cell has 57 atoms, and these vectors in Å, which fix the axes x, y and z and all fractional coordinates: a₁ = (10.4466, -0.0047, -0.0174); a₂ = (1.1680, 13.2918, 0.0189); a₃ = (3.1538, 2.5657, 13.0742). The density is that of r²SCAN+rVV10 in VASP at 600 eV, on a 2×2×2 mesh of k-points, and is tabulated on a grid of 150×192×200 points.

```
       N       E                     dE             d eps       ncg     rms          rms(c)
DAV:   1    -0.784888682070E+03   -0.78489E+03   -0.12506E+01  4472   0.129E+01    0.386E+00
DAV:   2    -0.784621413287E+03    0.26727E+00   -0.74770E-01  5064   0.289E+00    0.236E+00
DAV:   3    -0.784617333996E+03    0.40793E-02   -0.18024E-01  5520   0.112E+00    0.121E+00
DAV:   4    -0.784616106163E+03    0.12278E-02   -0.34315E-02  5800   0.516E-01    0.289E-01
DAV:   5    -0.784615639975E+03    0.46619E-03   -0.81816E-03  5144   0.211E-01    0.133E-01
DAV:   6    -0.784615342098E+03    0.29788E-03   -0.12734E-03  5168   0.960E-02    0.769E-02
DAV:   7    -0.784614981876E+03    0.36022E-03   -0.41443E-04  4840   0.737E-02    0.188E-02
DAV:   8    -0.784614930487E+03    0.51389E-04   -0.36351E-04  4672   0.386E-02    0.213E-02
DAV:   9    -0.784614904173E+03    0.26314E-04   -0.76314E-05  4144   0.277E-02    0.930E-03
DAV:  10    -0.784614875039E+03    0.29134E-04   -0.43148E-05  3496   0.303E-02    0.673E-03
DAV:  11    -0.784614878992E+03   -0.39529E-05   -0.69394E-05  3416   0.179E-02
   1 F= -.78461488E+03 E0= -.78461488E+03  d E =-.369673E-18
```

This is critic2's table, with the atoms in order of atomic number. Volumes are in bohr³, each of 0.14818 Å³. The last column has the valence electrons in each basin, and the columns cp, ncp and mult, which label the sites, aren't used. Nor are Pop and Lap, the sums of the whole density and its Laplacian, which the cusps spoil.

```
* Integrated atomic properties
# Integrable properties 1 to 4
# Id   cp   ncp   Name  Z   mult     Volume            Pop             Lap          electrons
  1    1    1      N    7   --   1.35513365E+02  6.85763528E+00  1.23922858E+00  4.87929713E+00
  2    2    2      N    7   --   1.41868681E+02  7.00029715E+00  4.45600769E-02  5.00361758E+00
  3    3    3      N    7   --   1.36937887E+02  6.99490531E+00 -1.15720315E-01  4.99380192E+00
  4    4    4      N    7   --   1.46815457E+02  7.00469055E+00  2.19190579E-01  5.03026460E+00
  5    5    5      N    7   --   1.43803708E+02  6.97956999E+00 -9.83640414E-01  4.99585253E+00
  6    6    6      N    7   --   1.48247952E+02  7.00581117E+00 -5.71349127E-01  5.02813945E+00
  7    7    7      N    7   --   1.45881221E+02  6.99418233E+00 -4.84030774E-02  5.00761503E+00
  8    8    8      N    7   --   1.02745250E+02  7.16373520E+00 -3.15726884E-01  5.12275528E+00
  9    9    9      N    7   --   1.58755124E+02  7.07300487E+00 -2.02032480E-01  5.00318082E+00
  10   10   10     N    7   --   1.42728299E+02  6.99229850E+00  1.88949964E-01  5.00938332E+00
  11   11   11     N    7   --   1.42112877E+02  7.00997794E+00  6.34836210E-01  5.02301609E+00
  12   12   12     N    7   --   1.47847185E+02  6.99322323E+00 -3.43884005E-01  5.01436219E+00
  13   13   13     N    7   --   1.46210550E+02  6.99498155E+00 -2.14092370E+00  5.00276362E+00
  14   14   14     N    7   --   1.47700527E+02  7.01980975E+00 -8.85308877E-01  5.00868073E+00
  15   15   15     N    7   --   1.33882683E+02  7.01287690E+00  1.81422795E-01  5.01926357E+00
  16   16   16     N    7   --   1.49273693E+02  6.99718534E+00 -4.43904888E-02  4.99297745E+00
  17   17   17     N    7   --   1.30588760E+02  6.99153331E+00  3.74279479E-02  5.01161507E+00
  18   18   18     N    7   --   1.54179272E+02  7.02900617E+00  2.73140185E-01  4.98479554E+00
  19   19   19     N    7   --   1.47106840E+02  7.01986763E+00  9.08803871E-01  5.02722542E+00
  20   20   20     N    7   --   1.28514276E+02  6.87306503E+00  1.22649179E+00  4.90620085E+00
  21   21   21     N    7   --   1.40946752E+02  7.01793710E+00  8.02307274E-02  5.01950406E+00
  22   22   22     N    7   --   1.51870143E+02  7.06264122E+00 -4.47591471E-01  5.01306146E+00
  23   23   23     N    7   --   1.46900306E+02  6.96233932E+00 -2.84848530E-02  4.98176497E+00
  24   24   24     N    7   --   1.03479929E+02  7.14030910E+00 -3.07698124E-02  5.14425874E+00
  25   25   25     Cl   17  --   2.09687204E+02  1.72523567E+01  3.95534448E-01  7.67829523E+00
  26   26   26     Cl   17  --   2.06843945E+02  1.72212877E+01  3.40396142E-01  7.68144886E+00
  27   27   27     Cl   17  --   2.42471123E+02  1.71939214E+01  1.21757568E+00  7.58180204E+00
  28   28   28     Cl   17  --   2.46589384E+02  1.73931535E+01  5.53237869E-01  7.57135037E+00
  29   29   29     Cl   17  --   2.38083796E+02  1.69606549E+01 -5.81819739E-01  7.57090198E+00
  30   30   30     Cl   17  --   2.57195980E+02  1.74684347E+01  4.38275380E-01  7.58913821E+00
  31   31   31     Cl   17  --   2.60191883E+02  1.80480237E+01  6.02418976E-01  7.58999640E+00
  32   32   32     Cl   17  --   2.13853282E+02  1.70715136E+01 -1.93106903E-01  7.64408509E+00
  33   33   33     Cl   17  --   2.11528595E+02  1.80420363E+01  2.67132950E+00  7.65716789E+00
  34   34   34     Cl   17  --   2.14060427E+02  1.76682408E+01  1.12048455E+00  7.63978655E+00
  35   35   35     Cl   17  --   2.42044026E+02  1.72997053E+01 -7.94719543E-01  7.58481443E+00
  36   36   36     Cl   17  --   2.10968462E+02  1.73678348E+01 -1.91450526E+00  7.66616968E+00
  37   37   37     Se   34  --   2.67446334E+02  3.43295429E+01  2.76915620E-01  6.84760345E+00
  38   38   38     Se   34  --   2.39456023E+02  3.40804629E+01 -6.56536287E-01  6.95986471E+00
  39   39   39     Se   34  --   2.67161208E+02  3.33632781E+01  2.12830938E+00  6.84765711E+00
  40   40   40     Se   34  --   2.39949823E+02  3.65828598E+01 -2.55362180E+00  6.96863337E+00
  41   41   41     Zr   40  --   8.48654556E+01  3.73357530E+01 -5.56049754E-01  9.66526107E+00
  42   42   42     Zr   40  --   8.98057183E+01  8.74555344E+01  3.75731109E+00  9.85883008E+00
  43   43   43     Zr   40  --   8.95962985E+01  3.65635289E+01  7.86640969E-01  9.85591581E+00
  44   44   44     Zr   40  --   8.48560590E+01  3.60755859E+01 -1.96847829E-02  9.66839546E+00
  45   45   45     Zr   40  --   8.84158946E+01  3.71723821E+01  5.90530320E-01  9.85155596E+00
  46   46   46     Xe   54  --   3.90803244E+02  5.37068275E+01 -1.28771528E+00  7.98534984E+00
  47   47   47     Xe   54  --   3.92502072E+02  5.64404551E+01  8.22844453E-01  7.97586731E+00
  48   48   48     Xe   54  --   3.95080585E+02  5.33524445E+01 -3.95201165E+00  7.98395471E+00
  49   49   49     Xe   54  --   3.72169830E+02  5.26541307E+01  4.20082346E-01  7.98929295E+00
  50   50   50     Xe   54  --   3.81658488E+02  5.82579985E+01  2.59156453E+00  7.98396739E+00
  51   51   51     Xe   54  --   3.90029326E+02  5.22028596E+01 -2.48743029E+00  7.97980908E+00
  52   52   52     Xe   54  --   3.92254256E+02  5.19189093E+01  1.58899648E+00  7.98141058E+00
  53   53   53     Xe   54  --   3.82698519E+02  5.48214967E+01 -1.39202021E+00  7.98911694E+00
  54   54   54     Xe   54  --   3.77317201E+02  5.20236616E+01  6.92509770E-01  7.97545136E+00
  55   55   55     Xe   54  --   4.05507617E+02  5.21604104E+01 -3.59357590E-01  7.98074092E+00
  56   56   56     Xe   54  --   3.93900062E+02  5.36196598E+01 -3.29464361E+00  7.98734844E+00
  57   57   57     Xe   54  --   3.99678538E+02  5.28628955E+01  1.72207957E-01  7.98562019E+00
------------------------------------------------------------------------------------------------
  Sum                            1.22525814E+04  1.39415872E+03  2.06160367E-11  3.84000001E+02
```

critic2 took 18.4 s, reading the grids included, with 16 threads (AMD EPYC).

The basins hold 384.000 of the cell's 384 valence electrons, and fill 1815.65 of its 1815.65 Å³. An atom's charge is the valence count that the calculation gives it, less the electrons N in its basin. Its radius is that of a sphere of the basin's volume.

| Site | Atoms | Fractional position | Valence | N | Charge (e) | Volume (Å³) | Radius (Å) |
| --- | --- | --- | --- | --- | --- | --- | --- |
| Zr1 | 1 | 0.514 0.146 0.757 | 12 | 9.665 | +2.335 | 12.58 | 1.44 |
| Zr2 | 1 | 0.780 0.927 0.730 | 12 | 9.859 | +2.141 | 13.31 | 1.47 |
| Zr3 | 1 | 0.124 0.791 0.756 | 12 | 9.856 | +2.144 | 13.28 | 1.47 |
| Zr4 | 1 | 0.391 0.574 0.723 | 12 | 9.668 | +2.332 | 12.57 | 1.44 |
| Zr5 | 1 | 0.452 0.859 0.744 | 12 | 9.852 | +2.148 | 13.10 | 1.46 |
| Se1 | 1 | 0.215 0.884 0.861 | 6 | 6.848 | -0.848 | 39.63 | 2.12 |
| Se2 | 1 | 0.339 0.778 0.621 | 6 | 6.960 | -0.960 | 35.48 | 2.04 |
| Se3 | 1 | 0.689 0.832 0.628 | 6 | 6.848 | -0.848 | 39.59 | 2.11 |
| Se4 | 1 | 0.566 0.943 0.864 | 6 | 6.969 | -0.969 | 35.56 | 2.04 |
| Xe1 | 1 | 0.289 0.931 0.130 | 8 | 7.985 | +0.015 | 57.91 | 2.40 |
| Xe2 | 1 | 0.288 0.260 0.114 | 8 | 7.976 | +0.024 | 58.16 | 2.40 |
| Xe3 | 1 | 0.938 0.156 0.114 | 8 | 7.984 | +0.016 | 58.54 | 2.41 |
| Xe4 | 1 | 0.924 0.839 0.104 | 8 | 7.989 | +0.011 | 55.15 | 2.36 |
| Xe5 | 1 | 0.595 0.693 0.089 | 8 | 7.984 | +0.016 | 56.56 | 2.38 |
| Xe6 | 1 | 0.936 0.614 0.361 | 8 | 7.980 | +0.020 | 57.80 | 2.40 |
| Xe7 | 1 | 0.590 0.485 0.373 | 8 | 7.981 | +0.019 | 58.13 | 2.40 |
| Xe8 | 1 | 0.961 0.931 0.375 | 8 | 7.989 | +0.011 | 56.71 | 2.38 |
| Xe9 | 1 | 0.773 0.503 0.853 | 8 | 7.976 | +0.024 | 55.91 | 2.37 |
| Xe10 | 1 | 0.625 0.158 0.372 | 8 | 7.981 | +0.019 | 60.09 | 2.43 |
| Xe11 | 1 | 0.593 0.832 0.350 | 8 | 7.987 | +0.013 | 58.37 | 2.41 |
| Xe12 | 1 | 0.934 0.479 0.112 | 8 | 7.986 | +0.014 | 59.23 | 2.42 |
| N1 | 1 | 0.928 0.075 0.876 | 5 | 4.879 | +0.121 | 20.08 | 1.69 |
| N2 | 1 | 0.302 0.687 0.338 | 5 | 5.004 | -0.004 | 21.02 | 1.71 |
| N3 | 1 | 0.105 0.175 0.649 | 5 | 4.994 | +0.006 | 20.29 | 1.69 |
| N4 | 1 | 0.910 0.415 0.606 | 5 | 5.030 | -0.030 | 21.76 | 1.73 |
| N5 | 1 | 0.561 0.403 0.133 | 5 | 4.996 | +0.004 | 21.31 | 1.72 |
| N6 | 1 | 0.977 0.215 0.399 | 5 | 5.028 | -0.028 | 21.97 | 1.74 |
| N7 | 1 | 0.069 0.330 0.809 | 5 | 5.008 | -0.008 | 21.62 | 1.73 |
| N8 | 1 | 0.026 0.694 0.644 | 5 | 5.123 | -0.123 | 15.23 | 1.54 |
| N9 | 1 | 0.247 0.433 0.354 | 5 | 5.003 | -0.003 | 23.53 | 1.78 |
| N10 | 1 | 0.583 0.064 0.134 | 5 | 5.009 | -0.009 | 21.15 | 1.72 |
| N11 | 1 | 0.289 0.014 0.435 | 5 | 5.023 | -0.023 | 21.06 | 1.71 |
| N12 | 1 | 0.274 0.570 0.092 | 5 | 5.014 | -0.014 | 21.91 | 1.74 |
| N13 | 1 | 0.231 0.645 0.106 | 5 | 5.003 | -0.003 | 21.67 | 1.73 |
| N14 | 1 | 0.286 0.354 0.353 | 5 | 5.009 | -0.009 | 21.89 | 1.74 |
| N15 | 1 | 0.649 0.035 0.070 | 5 | 5.019 | -0.019 | 19.84 | 1.68 |
| N16 | 1 | 0.270 0.078 0.375 | 5 | 4.993 | +0.007 | 22.12 | 1.74 |
| N17 | 1 | 0.087 0.351 0.878 | 5 | 5.012 | -0.012 | 19.35 | 1.67 |
| N18 | 1 | 0.966 0.298 0.371 | 5 | 4.985 | +0.015 | 22.85 | 1.76 |
| N19 | 1 | 0.626 0.340 0.107 | 5 | 5.027 | -0.027 | 21.80 | 1.73 |
| N20 | 1 | 0.976 0.654 0.603 | 5 | 4.906 | +0.094 | 19.04 | 1.66 |
| N21 | 1 | 0.239 0.708 0.408 | 5 | 5.019 | -0.019 | 20.89 | 1.71 |
| N22 | 1 | 0.173 0.220 0.584 | 5 | 5.013 | -0.013 | 22.50 | 1.75 |
| N23 | 1 | 0.849 0.352 0.605 | 5 | 4.982 | +0.018 | 21.77 | 1.73 |
| N24 | 1 | 0.879 0.030 0.838 | 5 | 5.144 | -0.144 | 15.33 | 1.54 |
| Cl1 | 1 | 0.429 0.037 0.642 | 7 | 7.678 | -0.678 | 31.07 | 1.95 |
| Cl2 | 1 | 0.470 0.679 0.844 | 7 | 7.681 | -0.681 | 30.65 | 1.94 |
| Cl3 | 1 | 0.304 0.145 0.864 | 7 | 7.582 | -0.582 | 35.93 | 2.05 |
| Cl4 | 1 | 0.498 0.288 0.626 | 7 | 7.571 | -0.571 | 36.54 | 2.06 |
| Cl5 | 1 | 0.403 0.430 0.852 | 7 | 7.571 | -0.571 | 35.28 | 2.03 |
| Cl6 | 1 | 0.275 0.512 0.620 | 7 | 7.589 | -0.589 | 38.11 | 2.09 |
| Cl7 | 1 | 0.632 0.213 0.854 | 7 | 7.590 | -0.590 | 38.56 | 2.10 |
| Cl8 | 1 | 0.151 0.612 0.844 | 7 | 7.644 | -0.644 | 31.69 | 1.96 |
| Cl9 | 1 | 0.028 0.938 0.638 | 7 | 7.657 | -0.657 | 31.35 | 1.96 |
| Cl10 | 1 | 0.753 0.104 0.637 | 7 | 7.640 | -0.640 | 31.72 | 1.96 |
| Cl11 | 1 | 0.603 0.574 0.619 | 7 | 7.585 | -0.585 | 35.87 | 2.05 |
| Cl12 | 1 | 0.877 0.782 0.848 | 7 | 7.666 | -0.666 | 31.26 | 1.95 |

For an error bar the charges were found again in r²SCAN with lighter settings: 500 eV, a 1×1×1 mesh, a grid of 128×160×162 points and no rVV10.

```
* Integrated atomic properties
# Integrable properties 1 to 4
# Id   cp   ncp   Name  Z   mult     Volume            Pop             Lap          electrons
  1    1    1      N    7   --   1.35923821E+02  7.05458961E+00 -2.54804282E-01  4.90245066E+00
  2    2    2      N    7   --   1.41758077E+02  7.02106787E+00  2.15941013E+00  4.99509426E+00
  3    3    3      N    7   --   1.36830604E+02  6.97124914E+00 -3.27323085E-01  4.98084295E+00
  4    4    4      N    7   --   1.46474362E+02  6.95994103E+00 -1.56584846E-01  5.00759900E+00
  5    5    5      N    7   --   1.43754647E+02  6.93255212E+00  3.93459135E-01  4.98363223E+00
  6    6    6      N    7   --   1.47667956E+02  6.95761647E+00  3.04709554E+00  4.99079904E+00
  7    7    7      N    7   --   1.45898473E+02  7.07771771E+00  8.32713912E-02  5.00291375E+00
  8    8    8      N    7   --   1.02037445E+02  7.03714828E+00 -2.86219736E-01  5.07008864E+00
  9    9    9      N    7   --   1.59679859E+02  7.00616241E+00 -1.66613547E-01  5.04895144E+00
  10   10   10     N    7   --   1.42549085E+02  6.96194600E+00 -1.48594081E+00  4.99046960E+00
  11   11   11     N    7   --   1.42413211E+02  7.01337597E+00 -1.14987725E+01  5.03578918E+00
  12   12   12     N    7   --   1.47136904E+02  7.06979798E+00 -2.23065447E+00  4.96414383E+00
  13   13   13     N    7   --   1.47029731E+02  7.03914455E+00 -5.70476588E+00  5.05225698E+00
  14   14   14     N    7   --   1.47080962E+02  6.92981077E+00 -3.23696115E-01  4.96295639E+00
  15   15   15     N    7   --   1.34186692E+02  7.00302007E+00 -3.25408867E-01  5.03685292E+00
  16   16   16     N    7   --   1.49007610E+02  6.92008122E+00 -2.49902300E+00  4.97940134E+00
  17   17   17     N    7   --   1.30536609E+02  7.04142145E+00 -3.24556564E-01  5.01583876E+00
  18   18   18     N    7   --   1.54804843E+02  6.99783640E+00  3.80567366E-01  5.02113572E+00
  19   19   19     N    7   --   1.47369602E+02  7.00178000E+00 -3.65498281E-01  5.03875201E+00
  20   20   20     N    7   --   1.27049960E+02  6.77053979E+00  1.19206850E+00  4.80197428E+00
  21   21   21     N    7   --   1.41058801E+02  7.01076880E+00  1.29317072E-01  5.02679762E+00
  22   22   22     N    7   --   1.52080502E+02  7.05111801E+00 -6.80063068E-03  5.02608474E+00
  23   23   23     N    7   --   1.47364281E+02  7.00199152E+00 -1.69811554E-01  5.00397441E+00
  24   24   24     N    7   --   1.03236124E+02  7.09506319E+00 -1.25277469E-01  5.12150658E+00
  25   25   25     Cl   17  --   2.09546507E+02  2.37092754E+01  2.09762238E-01  7.67813346E+00
  26   26   26     Cl   17  --   2.06741281E+02  1.70005172E+01  9.16502165E-01  7.68132418E+00
  27   27   27     Cl   17  --   2.42616134E+02  2.08744067E+01 -1.72111339E+00  7.58254752E+00
  28   28   28     Cl   17  --   2.46378287E+02  1.73246854E+01 -2.79000648E+00  7.57157786E+00
  29   29   29     Cl   17  --   2.37944889E+02  1.72809168E+01  1.58441332E+00  7.57108744E+00
  30   30   30     Cl   17  --   2.57049263E+02  1.71807250E+01  4.38732644E-01  7.58995151E+00
  31   31   31     Cl   17  --   2.60123562E+02  1.74575834E+01 -4.95372676E-01  7.59076743E+00
  32   32   32     Cl   17  --   2.13947152E+02  1.77648355E+01  1.30456596E+00  7.64435680E+00
  33   33   33     Cl   17  --   2.11524033E+02  1.71436023E+01  3.65979170E+00  7.65769294E+00
  34   34   34     Cl   17  --   2.14086729E+02  1.70083838E+01  7.09954784E-01  7.64024441E+00
  35   35   35     Cl   17  --   2.42144706E+02  1.85185919E+01 -2.55720557E+00  7.58541354E+00
  36   36   36     Cl   17  --   2.10948511E+02  1.73093841E+01 -2.97369903E+00  7.66644973E+00
  37   37   37     Se   34  --   2.67242502E+02  3.31918667E+01  3.28795937E+01  6.84763485E+00
  38   38   38     Se   34  --   2.39072335E+02  3.33685768E+01 -1.42178161E+00  6.95659561E+00
  39   39   39     Se   34  --   2.67061155E+02  3.66300119E+01  3.64077595E+00  6.84790740E+00
  40   40   40     Se   34  --   2.39581673E+02  3.43558524E+01 -1.00519843E+00  6.96540527E+00
  41   41   41     Zr   40  --   8.50990638E+01  3.58839538E+01  5.06147190E-02  9.66613484E+00
  42   42   42     Zr   40  --   9.02126205E+01  3.62949376E+01  6.19073567E-02  9.86106481E+00
  43   43   43     Zr   40  --   9.00015038E+01  3.60642564E+01 -9.91678287E-02  9.85773962E+00
  44   44   44     Zr   40  --   8.50927058E+01  5.17279035E+01 -2.52201177E+00  9.66935467E+00
  45   45   45     Zr   40  --   8.88581052E+01  3.60835196E+01  9.68378776E-02  9.85387263E+00
  46   46   46     Xe   54  --   3.90784135E+02  1.28864481E+02 -1.65012096E+01  7.98518460E+00
  47   47   47     Xe   54  --   3.92293268E+02  5.04467438E+01  1.39770883E+01  7.97678759E+00
  48   48   48     Xe   54  --   3.95095844E+02  5.30203032E+01 -4.40797237E-01  7.98386964E+00
  49   49   49     Xe   54  --   3.72021598E+02  5.44705974E+01 -6.47161255E+00  7.98858433E+00
  50   50   50     Xe   54  --   3.81514438E+02  5.23460464E+01  6.48818951E-01  7.98369779E+00
  51   51   51     Xe   54  --   3.89856308E+02  5.17667554E+01 -4.27551334E-01  7.97946213E+00
  52   52   52     Xe   54  --   3.91994699E+02  5.00697434E+01  1.89957277E+00  7.98182592E+00
  53   53   53     Xe   54  --   3.82493917E+02  5.69151830E+01 -7.97424123E+00  7.98849273E+00
  54   54   54     Xe   54  --   3.77254089E+02  5.25066511E+01  9.40098567E-01  7.97587724E+00
  55   55   55     Xe   54  --   4.05369947E+02  5.31331296E+01 -1.48656510E+00  7.98111996E+00
  56   56   56     Xe   54  --   3.93731438E+02  5.35774308E+01  3.70535780E+00  7.98669121E+00
  57   57   57     Xe   54  --   3.99672112E+02  5.13288088E+01  1.02912913E+00  7.98565033E+00
  58    --   --    ??   --  --   2.29671775E+00  1.56948468E-01  5.78314816E-04  1.57186459E-01
------------------------------------------------------------------------------------------------
  Sum                            1.22525814E+04  1.42870235E+03  6.61064606E-12  3.83999993E+02
```

critic2 took 15.6 s, reading the grids included, with 16 threads (AMD EPYC).

Then they were found with those settings in the hybrid HSE06.

```
       N       E                     dE             d eps       ncg     rms          rms(c)
DAV:   1    -0.391479494024E+03   -0.39148E+03   -0.13157E+01   560   0.985E+00    0.745E+00
DAV:   2    -0.391571690002E+03   -0.92196E-01   -0.32078E-01   576   0.168E+00    0.607E+00
DAV:   3    -0.391573374083E+03   -0.16841E-02   -0.39270E-02   624   0.558E-01    0.466E+00
DAV:   4    -0.391576320941E+03   -0.29469E-02   -0.15097E-02   592   0.284E-01    0.352E+00
DAV:   5    -0.391580160242E+03   -0.38393E-02   -0.49013E-03   480   0.177E-01    0.264E+00
DAV:   6    -0.391583030691E+03   -0.28704E-02   -0.26774E-03   400   0.139E-01    0.198E+00
DAV:   7    -0.391585031332E+03   -0.20006E-02   -0.13800E-03   336   0.106E-01    0.148E+00
DAV:   8    -0.391586498326E+03   -0.14670E-02   -0.98219E-04   336   0.112E-01    0.111E+00
DAV:   9    -0.391587721787E+03   -0.12235E-02   -0.83773E-04   336   0.977E-02    0.834E-01
DAV:  10    -0.391588601814E+03   -0.88003E-03   -0.61190E-04   288   0.916E-02    0.627E-01
DAV:  11    -0.391589079689E+03   -0.47787E-03   -0.35472E-04   288   0.717E-02    0.471E-01
DAV:  12    -0.391589540845E+03   -0.46116E-03   -0.32565E-04   288   0.661E-02    0.357E-01
DAV:  13    -0.391589750713E+03   -0.20987E-03   -0.14454E-04   272   0.495E-02    0.268E-01
DAV:  14    -0.391589883254E+03   -0.13254E-03   -0.89674E-05   272   0.422E-02
   1 F= -.39158988E+03 E0= -.39158988E+03  d E =-.228876E-11
```

```
* Integrated atomic properties
# Integrable properties 1 to 4
# Id   cp   ncp   Name  Z   mult     Volume            Pop             Lap          electrons
  1    1    1      N    7   --   1.36090464E+02  7.05081117E+00 -2.48969850E-01  4.89910926E+00
  2    2    2      N    7   --   1.42159776E+02  7.02142203E+00  2.03511766E+00  4.99590445E+00
  3    3    3      N    7   --   1.37012801E+02  6.97269492E+00 -3.25931853E-01  4.98225160E+00
  4    4    4      N    7   --   1.46783027E+02  6.96048258E+00 -1.63899921E-01  5.00817536E+00
  5    5    5      N    7   --   1.44196966E+02  6.93412619E+00  4.18551141E-01  4.98519359E+00
  6    6    6      N    7   --   1.48104770E+02  6.95913180E+00  3.18996802E+00  4.99264755E+00
  7    7    7      N    7   --   1.46145379E+02  7.07867892E+00  8.45528723E-02  5.00377436E+00
  8    8    8      N    7   --   1.02116596E+02  7.03921112E+00 -2.64245721E-01  5.07242454E+00
  9    9    9      N    7   --   1.60014005E+02  7.00231953E+00 -1.58429144E-01  5.04506817E+00
  10   10   10     N    7   --   1.43006244E+02  6.96286247E+00 -1.50761369E+00  4.99184980E+00
  11   11   11     N    7   --   1.42836048E+02  7.01261514E+00 -1.18906208E+01  5.03540602E+00
  12   12   12     N    7   --   1.47581326E+02  7.07181874E+00 -2.51926437E+00  4.96622012E+00
  13   13   13     N    7   --   1.47515412E+02  7.03773741E+00 -7.03881159E+00  5.05107865E+00
  14   14   14     N    7   --   1.47452736E+02  6.93385081E+00 -3.14020607E-01  4.96690273E+00
  15   15   15     N    7   --   1.34540700E+02  7.00165207E+00 -5.92183131E-01  5.03601484E+00
  16   16   16     N    7   --   1.49470590E+02  6.92146772E+00 -1.47801839E+00  4.98112614E+00
  17   17   17     N    7   --   1.30845336E+02  7.04057121E+00 -3.24509004E-01  5.01488115E+00
  18   18   18     N    7   --   1.55264390E+02  6.99687723E+00  3.59932297E-01  5.02047811E+00
  19   19   19     N    7   --   1.47812544E+02  7.00035152E+00 -3.63699576E-01  5.03739349E+00
  20   20   20     N    7   --   1.27263348E+02  6.77098876E+00  1.22994353E+00  4.80284138E+00
  21   21   21     N    7   --   1.41464227E+02  7.01026837E+00  2.35766344E-01  5.02682002E+00
  22   22   22     N    7   --   1.52150736E+02  7.04997939E+00  2.99938524E-02  5.02478211E+00
  23   23   23     N    7   --   1.47635959E+02  7.00171697E+00 -1.73241635E-01  5.00367789E+00
  24   24   24     N    7   --   1.03283518E+02  7.09503758E+00 -1.17048941E-01  5.12175217E+00
  25   25   25     Cl   17  --   2.09279030E+02  2.37168798E+01  3.59515315E-01  7.68509934E+00
  26   26   26     Cl   17  --   2.06560667E+02  1.70081728E+01  1.07794541E+00  7.68835138E+00
  27   27   27     Cl   17  --   2.42797238E+02  2.08870900E+01 -1.64443197E+00  7.59416585E+00
  28   28   28     Cl   17  --   2.46617539E+02  1.73377968E+01 -2.81418523E+00  7.58333336E+00
  29   29   29     Cl   17  --   2.38187987E+02  1.72940428E+01  1.76763495E+00  7.58288672E+00
  30   30   30     Cl   17  --   2.57131698E+02  1.71930151E+01  1.49873605E-01  7.60113387E+00
  31   31   31     Cl   17  --   2.60356158E+02  1.74699333E+01 -4.87936130E-01  7.60208689E+00
  32   32   32     Cl   17  --   2.13840464E+02  1.77725623E+01  1.23265560E+00  7.65173276E+00
  33   33   33     Cl   17  --   2.11277298E+02  1.71504246E+01  3.66829215E+00  7.66472336E+00
  34   34   34     Cl   17  --   2.13922929E+02  1.70161144E+01  5.71601087E-01  7.64766144E+00
  35   35   35     Cl   17  --   2.42416267E+02  1.85312141E+01 -2.38969662E+00  7.59710052E+00
  36   36   36     Cl   17  --   2.10916106E+02  1.73159629E+01 -2.91363060E+00  7.67331389E+00
  37   37   37     Se   34  --   2.67587326E+02  3.32052815E+01  3.23371829E+01  6.86075978E+00
  38   38   38     Se   34  --   2.39198092E+02  3.33822858E+01 -1.28246435E+00  6.96981820E+00
  39   39   39     Se   34  --   2.67500512E+02  3.66433066E+01  3.70095119E+00  6.86095577E+00
  40   40   40     Se   34  --   2.39816619E+02  3.43693569E+01 -1.03056117E+00  6.97842203E+00
  41   41   41     Zr   40  --   8.46520180E+01  3.58452741E+01  5.78421034E-02  9.62755780E+00
  42   42   42     Zr   40  --   8.99341813E+01  3.62627957E+01  4.64656068E-02  9.82890630E+00
  43   43   43     Zr   40  --   8.97233356E+01  3.60318748E+01 -9.09036195E-02  9.82558563E+00
  44   44   44     Zr   40  --   8.46465329E+01  5.16889865E+01 -2.15756900E+00  9.63067778E+00
  45   45   45     Zr   40  --   8.85951989E+01  3.60510811E+01 -7.61137535E-02  9.82169641E+00
  46   46   46     Xe   54  --   3.90209013E+02  1.28864847E+02 -1.55108148E+01  7.98684762E+00
  47   47   47     Xe   54  --   3.91273073E+02  5.04468672E+01  1.39572234E+01  7.97596519E+00
  48   48   48     Xe   54  --   3.94514398E+02  5.30202364E+01 -5.29071242E-01  7.98471450E+00
  49   49   49     Xe   54  --   3.71685799E+02  5.44710763E+01 -6.29032568E+00  7.99065365E+00
  50   50   50     Xe   54  --   3.81092810E+02  5.23467232E+01  5.81161123E-01  7.98499638E+00
  51   51   51     Xe   54  --   3.89143208E+02  5.17668026E+01 -2.81484851E-01  7.98043562E+00
  52   52   52     Xe   54  --   3.91251097E+02  5.00703235E+01  1.86071742E+00  7.98164413E+00
  53   53   53     Xe   54  --   3.81980515E+02  5.69155444E+01 -8.04807523E+00  7.99028191E+00
  54   54   54     Xe   54  --   3.76306969E+02  5.25074923E+01  7.35044004E-01  7.97612714E+00
  55   55   55     Xe   54  --   4.04669899E+02  5.31336830E+01 -1.51069504E+00  7.98146072E+00
  56   56   56     Xe   54  --   3.93312858E+02  5.35784078E+01  3.82750344E+00  7.98885486E+00
  57   57   57     Xe   54  --   3.99219666E+02  5.13289528E+01  1.02027188E+00  7.98616061E+00
  58    --   --    ??   --  --   2.21798750E+00  1.49867295E-01  2.76065576E-03  1.50107924E-01
------------------------------------------------------------------------------------------------
  Sum                            1.22525814E+04  1.42870095E+03  1.98519556E-11  3.83999993E+02
```

The error bar is the root of the sum of the squares of the two changes in each element's mean. It covers the settings and the choice between these two functionals, and not the choice of how to divide space.

| Element | First run (e) | Lighter settings (e) | HSE06 (e) | ± |
| --- | --- | --- | --- | --- |
| Zr | +2.220 | +2.218 | +2.253 | 0.035 |
| Se | -0.906 | -0.904 | -0.917 | 0.013 |
| Xe | +0.017 | +0.017 | +0.016 | 0.001 |
| N | -0.009 | -0.003 | -0.003 | 0.007 |
| Cl | -0.621 | -0.622 | -0.631 | 0.009 |

Hirshfeld's rule divides space otherwise. It shares the density at each point among the atoms in proportion to their free, neutral densities, and usually gives smaller charges. Here it was applied to the smooth valence density of the first run.

```
* Integrated atomic properties
# Integrable properties 1 to 4
# Id   cp   ncp   Name  Z   mult     Volume            Pop             Lap          electrons
  1    1    1      N    7   --   1.40191851E+02  6.92024292E+00  2.27889108E-02  4.94189731E+00
  2    2    2      N    7   --   1.47179623E+02  7.01096467E+00  3.62854189E-03  5.01414591E+00
  3    3    3      N    7   --   1.37547277E+02  7.00734403E+00 -2.58987672E-02  5.00626249E+00
  4    4    4      N    7   --   1.49782087E+02  6.98639167E+00  7.63842046E-04  5.01183705E+00
  5    5    5      N    7   --   1.47851096E+02  7.00371977E+00 -7.60024511E-03  5.01985581E+00
  6    6    6      N    7   --   1.51357047E+02  6.99108738E+00  6.97244426E-03  5.01329996E+00
  7    7    7      N    7   --   1.45373035E+02  6.99919415E+00 -1.24203256E-02  5.01257063E+00
  8    8    8      N    7   --   9.72028337E+01  7.00285091E+00 -4.76707525E-01  4.96220337E+00
  9    9    9      N    7   --   1.59436721E+02  7.08262863E+00 -1.32981515E-02  5.01274218E+00
  10   10   10     N    7   --   1.46985259E+02  7.00155985E+00  8.93982846E-04  5.01846981E+00
  11   11   11     N    7   --   1.43795912E+02  7.00271008E+00 -3.95318579E-02  5.01563848E+00
  12   12   12     N    7   --   1.51547949E+02  6.98955349E+00 -1.07255478E-03  5.01057543E+00
  13   13   13     N    7   --   1.48942374E+02  7.01215178E+00 -1.32848805E-02  5.01984713E+00
  14   14   14     N    7   --   1.53530816E+02  7.02179460E+00  1.67111247E-02  5.01057273E+00
  15   15   15     N    7   --   1.36054232E+02  7.01532087E+00 -4.27502666E-02  5.02156065E+00
  16   16   16     N    7   --   1.54069081E+02  7.01230574E+00  9.70300705E-03  5.00801610E+00
  17   17   17     N    7   --   1.36170703E+02  6.99759889E+00 -1.18402643E-02  5.01755047E+00
  18   18   18     N    7   --   1.58268218E+02  7.05538898E+00 -9.13496754E-03  5.01116715E+00
  19   19   19     N    7   --   1.52312714E+02  7.01533711E+00  5.01816467E-04  5.02251217E+00
  20   20   20     N    7   --   1.33228783E+02  6.90871190E+00  1.93924979E-02  4.94174144E+00
  21   21   21     N    7   --   1.41613655E+02  7.01691167E+00 -4.00463184E-02  5.01836147E+00
  22   22   22     N    7   --   1.51177860E+02  7.04711675E+00 -1.10460069E-02  4.99749375E+00
  23   23   23     N    7   --   1.48088594E+02  6.98613048E+00 -2.00111042E-02  5.00557622E+00
  24   24   24     N    7   --   9.77779546E+01  6.95618679E+00 -4.60120933E-01  4.96040300E+00
  25   25   25     Cl   17  --   1.70168801E+02  1.66792621E+01 -1.20106178E+00  7.11084094E+00
  26   26   26     Cl   17  --   1.68545569E+02  1.66492540E+01 -1.20176276E+00  7.11500670E+00
  27   27   27     Cl   17  --   2.02786763E+02  1.67691818E+01 -8.47589643E-01  7.16138205E+00
  28   28   28     Cl   17  --   2.06603291E+02  1.69790963E+01 -8.26059409E-01  7.16168323E+00
  29   29   29     Cl   17  --   2.00358634E+02  1.65461485E+01 -8.19358825E-01  7.16078823E+00
  30   30   30     Cl   17  --   2.15167340E+02  1.70470816E+01 -8.28804879E-01  7.17208449E+00
  31   31   31     Cl   17  --   2.17659671E+02  1.76287934E+01 -8.33033632E-01  7.17507223E+00
  32   32   32     Cl   17  --   1.76484907E+02  1.65240923E+01 -1.12085038E+00  7.10238428E+00
  33   33   33     Cl   17  --   1.71067473E+02  1.74761539E+01 -1.18989359E+00  7.09710221E+00
  34   34   34     Cl   17  --   1.77449042E+02  1.71194886E+01 -1.13301368E+00  7.09682462E+00
  35   35   35     Cl   17  --   2.03275669E+02  1.68760115E+01 -8.49808171E-01  7.16538808E+00
  36   36   36     Cl   17  --   1.71923870E+02  1.68030978E+01 -1.18721843E+00  7.10718510E+00
  37   37   37     Se   34  --   2.24698571E+02  3.36792488E+01 -7.94878514E-01  6.22991421E+00
  38   38   38     Se   34  --   1.99452347E+02  3.32838103E+01 -9.79901629E-01  6.19944763E+00
  39   39   39     Se   34  --   2.26113304E+02  3.27148626E+01 -8.02136653E-01  6.23185053E+00
  40   40   40     Se   34  --   1.98834648E+02  3.57848901E+01 -1.00738578E+00  6.20653971E+00
  41   41   41     Zr   40  --   2.38019666E+02  3.92439033E+01  3.70695599E+00  1.15468616E+01
  42   42   42     Zr   40  --   2.19246466E+02  8.92306051E+01  3.34009475E+00  1.15888655E+01
  43   43   43     Zr   40  --   2.20673088E+02  3.83398068E+01  3.30028546E+00  1.15872872E+01
  44   44   44     Zr   40  --   2.34517059E+02  3.79856093E+01  3.68164852E+00  1.15514251E+01
  45   45   45     Zr   40  --   2.06369976E+02  3.89645646E+01  2.87469580E+00  1.15869533E+01
  46   46   46     Xe   54  --   3.80922974E+02  5.36817925E+01 -4.09642861E-02  7.96062519E+00
  47   47   47     Xe   54  --   3.84682313E+02  5.64254584E+01  1.83395824E-02  7.96122863E+00
  48   48   48     Xe   54  --   3.88355290E+02  5.33405914E+01  6.46444520E-03  7.97232074E+00
  49   49   49     Xe   54  --   3.65223955E+02  5.26333704E+01 -3.47635853E-02  7.96889426E+00
  50   50   50     Xe   54  --   3.74591171E+02  5.82388591E+01 -2.00720437E-02  7.96515324E+00
  51   51   51     Xe   54  --   3.83600046E+02  5.21903184E+01  1.33811712E-02  7.96753529E+00
  52   52   52     Xe   54  --   3.85228793E+02  5.19055395E+01  5.23313505E-03  7.96836727E+00
  53   53   53     Xe   54  --   3.73711720E+02  5.47974657E+01 -4.08409298E-02  7.96547096E+00
  54   54   54     Xe   54  --   3.65965287E+02  5.19930357E+01 -2.34952775E-02  7.94550827E+00
  55   55   55     Xe   54  --   3.94942876E+02  5.21403974E+01 -1.22429181E-02  7.96106208E+00
  56   56   56     Xe   54  --   3.83766143E+02  5.35935587E+01 -4.94858963E-02  7.96154155E+00
  57   57   57     Xe   54  --   3.92688998E+02  5.28501719E+01  9.31835317E-04  7.97310588E+00
------------------------------------------------------------------------------------------------
  Sum                            1.22525814E+04  1.39415872E+03 -6.99990468E-10  3.84000001E+02
```

critic2 took 19.6 s, reading the grids included, with 16 threads (AMD EPYC).

| Element | Valence | Mean N | Hirshfeld charge (e) | Bader charge (e) |
| --- | --- | --- | --- | --- |
| Zr | 12 | 11.572 | +0.428 | +2.220 |
| Se | 6 | 6.217 | -0.217 | -0.906 |
| Xe | 8 | 7.964 | +0.036 | +0.017 |
| N | 5 | 5.003 | -0.003 | -0.009 |
| Cl | 7 | 7.135 | -0.135 | -0.621 |

The nominal charges are oxidation states that were assumed with the composition, and not calculated, so they need not be this structure's. Against them the mean Bader charges are Zr +2.22 for +4 (55%), Se -0.91 for +4 (the opposite sign), Xe +0.02 for +4 (0%), N -0.01 for -3 (0%) and Cl -0.62 for -1 (62%).

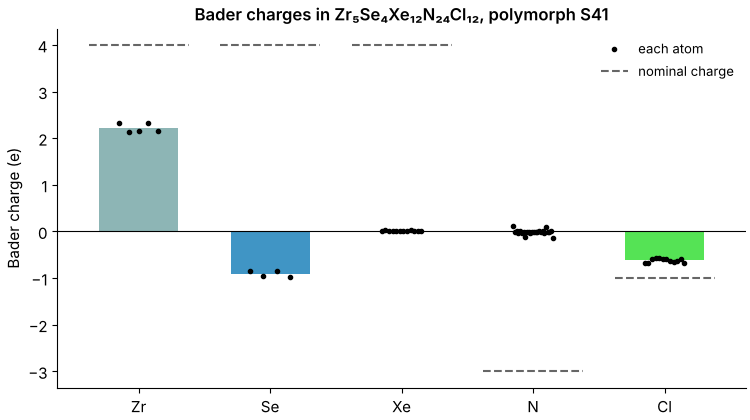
The Bader charge of each atom (dots) and each element's mean (bars), with the assumed nominal charges (dashed).

Neighbours are pairs with no third atom in the sphere that they span, and within 1.2 times either atom's nearest distance, with each distance scaled by the two covalent radii. A contact with under a fifth of the density of the densest one between the same elements is left out, as is one whose line dips twice. Along each pair's straight line the density of all electrons was interpolated, and its least value found. That lies close to the bond critical point of an unbent bond. It is low where closed shells touch, and higher where electrons are shared. Its place divides the distance into two radii.

| Pair | Distance (Å) | In the cell | Least density (e/Å³) | First radius (Å) | Second radius (Å) |
| --- | --- | --- | --- | --- | --- |
| N1–N24 | 1.096 | 1 | 4.788 | 0.54 | 0.56 |
| N2–N21 | 1.097 | 1 | 4.813 | 0.55 | 0.55 |
| N11–N16 | 1.097 | 1 | 4.817 | 0.55 | 0.55 |
| N14–N9 | 1.097 | 1 | 4.817 | 0.55 | 0.55 |
| N17–N7 | 1.097 | 1 | 4.816 | 0.55 | 0.55 |
| N18–N6 | 1.097 | 1 | 4.816 | 0.55 | 0.55 |
| N19–N5 | 1.097 | 1 | 4.815 | 0.55 | 0.55 |
| N20–N8 | 1.097 | 1 | 4.785 | 0.54 | 0.56 |
| N22–N3 | 1.097 | 1 | 4.817 | 0.55 | 0.55 |
| N23–N4 | 1.097 | 1 | 4.816 | 0.55 | 0.55 |
| N10–N15 | 1.098 | 1 | 4.812 | 0.55 | 0.55 |
| N12–N13 | 1.098 | 1 | 4.814 | 0.55 | 0.55 |
| Zr1–Cl3 | 2.341 | 1 | 0.631 | 1.12 | 1.22 |
| Zr4–Cl11 | 2.341 | 1 | 0.631 | 1.12 | 1.22 |
| Zr1–Cl4 | 2.342 | 1 | 0.635 | 1.12 | 1.22 |
| Zr4–Cl5 | 2.342 | 1 | 0.635 | 1.12 | 1.22 |
| Zr1–Cl7 | 2.355 | 1 | 0.613 | 1.13 | 1.22 |
| Zr4–Cl6 | 2.356 | 1 | 0.613 | 1.13 | 1.23 |
| Zr2–Cl10 | 2.457 | 1 | 0.491 | 1.18 | 1.28 |
| Zr3–Cl8 | 2.457 | 1 | 0.490 | 1.18 | 1.28 |
| Zr5–Cl2 | 2.518 | 1 | 0.431 | 1.21 | 1.31 |
| Zr5–Cl1 | 2.522 | 1 | 0.427 | 1.21 | 1.31 |
| Zr3–Cl9 | 2.552 | 1 | 0.393 | 1.22 | 1.33 |
| Zr2–Cl12 | 2.553 | 1 | 0.391 | 1.23 | 1.33 |
| Zr3–Cl12 | 2.604 | 1 | 0.355 | 1.25 | 1.35 |
| Zr2–Cl9 | 2.607 | 1 | 0.352 | 1.25 | 1.36 |
| Zr1–Cl1 | 2.675 | 1 | 0.301 | 1.28 | 1.39 |
| Zr4–Cl2 | 2.680 | 1 | 0.297 | 1.29 | 1.39 |
| Zr1–Cl10 | 2.735 | 1 | 0.262 | 1.29 | 1.45 |
| Zr4–Cl8 | 2.746 | 1 | 0.255 | 1.29 | 1.46 |
| Zr2–Se3 | 2.456 | 1 | 0.609 | 1.18 | 1.28 |
| Zr3–Se1 | 2.457 | 1 | 0.606 | 1.18 | 1.28 |
| Zr2–Se4 | 2.576 | 1 | 0.493 | 1.24 | 1.34 |
| Zr3–Se2 | 2.578 | 1 | 0.491 | 1.24 | 1.34 |
| Zr5–Se1 | 2.658 | 1 | 0.412 | 1.28 | 1.38 |
| Zr5–Se3 | 2.661 | 1 | 0.409 | 1.28 | 1.38 |
| Zr5–Se2 | 2.697 | 1 | 0.391 | 1.27 | 1.43 |
| Zr5–Se4 | 2.697 | 1 | 0.391 | 1.27 | 1.43 |
| Zr4–Se2 | 2.850 | 1 | 0.283 | 1.34 | 1.51 |
| Zr1–Se4 | 2.869 | 1 | 0.271 | 1.35 | 1.52 |
| Zr3–Zr5 | 3.578 | 1 | 0.158 | 1.97 | 1.61 |
| Zr2–Zr5 | 3.581 | 1 | 0.157 | 1.97 | 1.61 |
| Se1–Xe4 | 3.949 | 1 | 0.042 | 1.94 | 2.01 |
| Se3–Xe8 | 4.011 | 1 | 0.038 | 1.97 | 2.05 |
| Se2–Xe11 | 4.012 | 1 | 0.036 | 1.93 | 2.09 |
| Se4–Xe1 | 4.087 | 1 | 0.032 | 1.96 | 2.13 |
| Se4–Xe5 | 4.091 | 1 | 0.032 | 1.96 | 2.13 |
| Se1–Xe1 | 4.124 | 1 | 0.030 | 2.02 | 2.10 |
| Se3–Xe11 | 4.159 | 1 | 0.028 | 2.04 | 2.12 |
| Xe6–N20 | 3.577 | 1 | 0.040 | 2.00 | 1.57 |
| Xe1–N10 | 3.695 | 1 | 0.032 | 2.07 | 1.63 |
| Xe9–N7 | 3.695 | 1 | 0.034 | 2.07 | 1.63 |
| Xe9–N4 | 3.739 | 1 | 0.028 | 2.09 | 1.65 |
| Xe9–N17 | 3.739 | 1 | 0.033 | 2.09 | 1.65 |
| Xe9–N19 | 3.767 | 1 | 0.028 | 2.11 | 1.66 |
| Xe11–N2 | 3.782 | 1 | 0.027 | 2.12 | 1.66 |
| Xe9–Cl2 | 3.784 | 1 | 0.044 | 2.01 | 1.78 |
| Xe2–Cl5 | 3.824 | 1 | 0.039 | 2.03 | 1.80 |
| Xe7–Cl11 | 3.829 | 1 | 0.040 | 2.03 | 1.80 |
| Xe8–Cl9 | 3.848 | 1 | 0.040 | 2.04 | 1.81 |
| Xe7–Cl4 | 3.871 | 1 | 0.035 | 2.05 | 1.82 |
| Xe10–Cl1 | 3.885 | 1 | 0.036 | 2.06 | 1.83 |
| Xe4–Cl12 | 3.886 | 1 | 0.037 | 2.06 | 1.83 |
| Xe5–Cl2 | 3.921 | 1 | 0.033 | 2.08 | 1.84 |
| Xe9–Cl11 | 3.929 | 1 | 0.035 | 2.04 | 1.89 |
| Xe5–Cl12 | 3.936 | 1 | 0.032 | 2.09 | 1.85 |
| Xe9–Cl12 | 3.949 | 1 | 0.033 | 2.09 | 1.86 |
| Xe12–Cl8 | 3.998 | 1 | 0.028 | 2.12 | 1.88 |
| Xe2–Cl3 | 4.002 | 1 | 0.029 | 2.12 | 1.88 |
| Xe10–Cl10 | 4.052 | 1 | 0.026 | 2.15 | 1.90 |
| Xe9–Cl5 | 4.076 | 1 | 0.027 | 2.12 | 1.96 |
| Xe10–Cl4 | 4.108 | 1 | 0.025 | 2.14 | 1.97 |
| Xe1–Cl3 | 4.112 | 1 | 0.024 | 2.18 | 1.93 |
| Xe7–Cl6 | 4.199 | 1 | 0.021 | 2.18 | 2.02 |
| Xe9–Cl7 | 4.252 | 1 | 0.018 | 2.25 | 2.00 |
| Xe9–Cl8 | 4.286 | 1 | 0.018 | 2.27 | 2.01 |
| Xe2–Xe3 | 4.017 | 1 | 0.044 | 2.01 | 2.01 |
| Xe6–Xe7 | 4.093 | 1 | 0.038 | 2.05 | 2.05 |
| Xe4–Xe6 | 4.141 | 1 | 0.035 | 2.07 | 2.07 |
| Xe4–Xe5 | 4.158 | 1 | 0.034 | 2.08 | 2.08 |
| Xe12–Xe6 | 4.177 | 1 | 0.033 | 2.09 | 2.09 |
| Xe3–Xe8 | 4.195 | 1 | 0.032 | 2.10 | 2.10 |
| Xe12–Xe9 | 4.204 | 1 | 0.032 | 2.10 | 2.10 |
| Xe1–Xe8 | 4.205 | 1 | 0.032 | 2.10 | 2.10 |
| Xe1–Xe4 | 4.219 | 1 | 0.031 | 2.11 | 2.11 |
| Xe10–Xe3 | 4.225 | 1 | 0.031 | 2.11 | 2.11 |
| Xe11–Xe4 | 4.225 | 1 | 0.030 | 2.11 | 2.11 |
| Xe4–Xe8 | 4.245 | 1 | 0.029 | 2.12 | 2.12 |
| Xe5–Xe7 | 4.266 | 1 | 0.028 | 2.13 | 2.13 |
| Xe3–Xe4 | 4.278 | 1 | 0.028 | 2.14 | 2.14 |
| Xe11–Xe8 | 4.288 | 1 | 0.027 | 2.14 | 2.14 |
| Xe12–Xe3 | 4.306 | 1 | 0.026 | 2.15 | 2.15 |
| Xe6–Xe8 | 4.307 | 1 | 0.027 | 2.15 | 2.15 |
| Xe1–Xe2 | 4.337 | 1 | 0.025 | 2.17 | 2.17 |
| Xe1–Xe5 | 4.338 | 1 | 0.025 | 2.17 | 2.17 |
| Xe11–Xe5 | 4.340 | 1 | 0.025 | 2.17 | 2.17 |
| Xe10–Xe7 | 4.353 | 1 | 0.024 | 2.18 | 2.18 |
| Xe12–Xe5 | 4.372 | 1 | 0.024 | 2.19 | 2.19 |
| Xe11–Xe6 | 4.427 | 1 | 0.021 | 2.21 | 2.21 |
| Xe10–Xe8 | 4.430 | 1 | 0.021 | 2.21 | 2.21 |
| Xe12–Xe7 | 4.447 | 1 | 0.021 | 2.22 | 2.22 |
| Xe10–Xe11 | 4.470 | 1 | 0.020 | 2.23 | 2.23 |
| Xe5–Xe9 | 4.500 | 1 | 0.019 | 2.25 | 2.25 |
| Xe12–Xe2 | 4.518 | 1 | 0.018 | 2.26 | 2.26 |
| Xe1–Xe3 | 4.542 | 1 | 0.017 | 2.27 | 2.27 |
| Xe11–Xe7 | 4.573 | 1 | 0.017 | 2.29 | 2.29 |

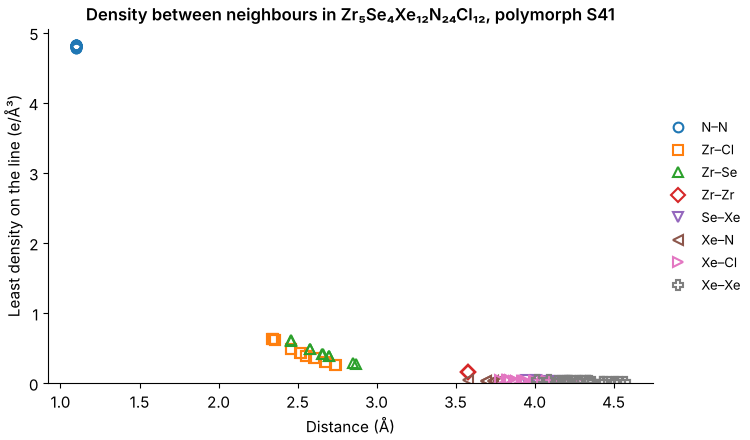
The least electron density on the straight line between each pair of neighbours, against their distance.

This is the density in e/Å³ along the densest contact of each pair of elements, against the share of the way from the first atom to the second.

| Share | N–N, 1.10 Å | Zr–Cl, 2.34 Å | Zr–Se, 2.46 Å | Zr–Zr, 3.58 Å | Se–Xe, 3.95 Å | Xe–N, 3.58 Å | Xe–Cl, 3.78 Å | Xe–Xe, 4.02 Å |
| --- | --- | --- | --- | --- | --- | --- | --- | --- |
| 0.15 | 23.8 | 20.1 | 16 | 4.86 | 2.53 | 8.3 | 6.32 | 4.72 |
| 0.20 | 9.45 | 6.59 | 5.81 | 2.23 | 0.99 | 2.2 | 1.79 | 1.47 |
| 0.25 | 6.06 | 4.01 | 3.54 | 0.878 | 0.53 | 1.07 | 0.909 | 0.761 |
| 0.30 | 5.25 | 2.45 | 2.1 | 0.371 | 0.278 | 0.613 | 0.503 | 0.401 |
| 0.35 | 5.03 | 1.44 | 1.23 | 0.218 | 0.143 | 0.34 | 0.266 | 0.203 |
| 0.40 | 4.92 | 0.894 | 0.796 | 0.176 | 0.0759 | 0.183 | 0.138 | 0.102 |
| 0.45 | 4.84 | 0.669 | 0.633 | 0.164 | 0.0471 | 0.098 | 0.0739 | 0.0569 |
| 0.50 | 4.82 | 0.642 | 0.613 | 0.16 | 0.0427 | 0.0556 | 0.0474 | 0.0439 |
| 0.55 | 4.84 | 0.74 | 0.677 | 0.158 | 0.0608 | 0.04 | 0.0463 | 0.0561 |
| 0.60 | 4.92 | 0.941 | 0.806 | 0.164 | 0.112 | 0.0463 | 0.0726 | 0.101 |
| 0.65 | 5.03 | 1.24 | 0.998 | 0.206 | 0.219 | 0.0843 | 0.144 | 0.2 |
| 0.70 | 5.25 | 1.62 | 1.32 | 0.364 | 0.428 | 0.185 | 0.306 | 0.398 |
| 0.75 | 6.05 | 1.99 | 2.22 | 0.882 | 0.8 | 0.423 | 0.642 | 0.759 |
| 0.80 | 9.46 | 2.59 | 6.09 | 2.25 | 1.55 | 0.983 | 1.24 | 1.47 |
| 0.85 | 23.8 | 7.22 | 23.9 | 4.86 | 5.13 | 2.13 | 1.96 | 4.72 |

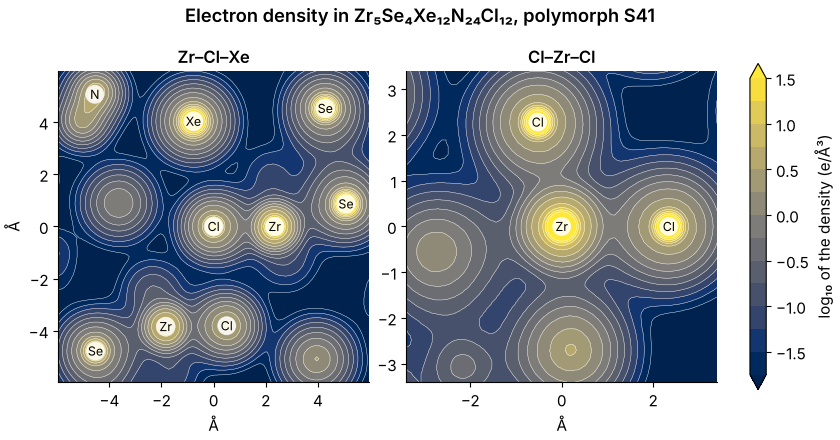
The density of all electrons in planes through Zr–Cl–Xe and Cl–Zr–Cl, with contours a quarter of a decade apart. Atoms within 0.35 Å of a plane are labelled.

The electron localisation function, ELF, is near 1 where electrons pair, 0.5 in a uniform gas, and near 0 between closed shells. It was found from the smooth valence orbitals on a grid of 64×80×84 points, so it is only qualitative near a nucleus, and means nothing inside the cores. These are its values along the same lines.

| Share | N–N | Zr–Cl | Zr–Se | Zr–Zr | Se–Xe | Xe–N | Xe–Cl | Xe–Xe |
| --- | --- | --- | --- | --- | --- | --- | --- | --- |
| 0.25 | 0.51 | 0.85 | 0.83 | 0.48 | 0.87 | 0.90 | 0.90 | 0.90 |
| 0.30 | 0.66 | 0.80 | 0.74 | 0.14 | 0.82 | 0.89 | 0.88 | 0.86 |
| 0.35 | 0.77 | 0.61 | 0.53 | 0.09 | 0.67 | 0.85 | 0.82 | 0.77 |
| 0.40 | 0.83 | 0.37 | 0.36 | 0.14 | 0.28 | 0.77 | 0.64 | 0.45 |
| 0.45 | 0.86 | 0.28 | 0.36 | 0.23 | 0.05 | 0.49 | 0.23 | 0.09 |
| 0.50 | 0.87 | 0.38 | 0.51 | 0.26 | 0.03 | 0.12 | 0.04 | 0.03 |
| 0.55 | 0.86 | 0.60 | 0.68 | 0.22 | 0.14 | 0.02 | 0.03 | 0.08 |
| 0.60 | 0.83 | 0.77 | 0.79 | 0.13 | 0.53 | 0.02 | 0.16 | 0.44 |
| 0.65 | 0.77 | 0.83 | 0.82 | 0.09 | 0.78 | 0.33 | 0.58 | 0.76 |
| 0.70 | 0.66 | 0.84 | 0.81 | 0.17 | 0.87 | 0.81 | 0.81 | 0.86 |
| 0.75 | 0.50 | 0.80 | 0.77 | 0.52 | 0.90 | 0.94 | 0.88 | 0.90 |

| Pair | Mean ELF where the density is least |
| --- | --- |
| N–N | 0.87 |
| Zr–Cl | 0.25 |
| Zr–Se | 0.38 |
| Zr–Zr | 0.22 |
| Se–Xe | 0.02 |
| Xe–N | 0.01 |
| Xe–Cl | 0.02 |
| Xe–Xe | 0.02 |

Its maxima above 0.6 that lie over 0.45 Å from every nucleus mark bonding pairs, lone pairs, or the closed outer shell of an anion or a cation. One this close to a heavy atom can lie inside its core. In a void with almost no density the function is unreliable. Those over 0.5 Å beyond the nearest atom's covalent radius aren't listed. This is the highest beside each site.

| Nearest site | ELF | Fractional position | Distance (Å) | Next nearest | Its distance (Å) |
| --- | --- | --- | --- | --- | --- |
| N20 | 0.97 | 0.938 0.625 0.583 | 0.71 | N8 | 1.80 |
| N1 | 0.97 | 0.953 0.100 0.905 | 0.67 | N24 | 1.76 |
| N6 | 0.97 | 0.984 0.162 0.417 | 0.70 | N18 | 1.80 |
| N14 | 0.97 | 0.312 0.300 0.357 | 0.74 | N9 | 1.84 |
| N2 | 0.97 | 0.344 0.675 0.298 | 0.66 | N21 | 1.76 |
| N18 | 0.97 | 0.953 0.350 0.357 | 0.69 | N6 | 1.78 |
| N3 | 0.97 | 0.062 0.150 0.690 | 0.68 | N22 | 1.78 |
| N4 | 0.97 | 0.953 0.450 0.607 | 0.68 | N23 | 1.78 |
| N22 | 0.97 | 0.219 0.250 0.548 | 0.70 | N3 | 1.79 |
| N12 | 0.97 | 0.297 0.525 0.083 | 0.65 | N13 | 1.74 |
| N23 | 0.97 | 0.812 0.312 0.607 | 0.67 | N4 | 1.77 |
| N7 | 0.97 | 0.062 0.312 0.762 | 0.75 | N17 | 1.84 |
| N19 | 0.97 | 0.672 0.300 0.095 | 0.70 | N5 | 1.80 |
| N5 | 0.97 | 0.516 0.438 0.155 | 0.70 | N19 | 1.79 |
| N16 | 0.97 | 0.266 0.125 0.333 | 0.76 | N11 | 1.85 |
| N9 | 0.97 | 0.219 0.488 0.357 | 0.77 | N14 | 1.86 |
| N17 | 0.97 | 0.094 0.362 0.929 | 0.76 | N7 | 1.86 |
| N21 | 0.97 | 0.203 0.725 0.452 | 0.71 | N2 | 1.81 |
| N11 | 0.97 | 0.297 0.975 0.476 | 0.70 | N16 | 1.79 |
| N13 | 0.97 | 0.203 0.688 0.119 | 0.66 | N12 | 1.75 |
| N10 | 0.97 | 0.547 0.088 0.179 | 0.75 | N15 | 1.84 |
| N15 | 0.97 | 0.688 0.012 0.036 | 0.66 | N10 | 1.75 |
| N24 | 0.96 | 0.844 0.000 0.821 | 0.68 | N1 | 1.77 |
| N8 | 0.96 | 0.062 0.712 0.667 | 0.63 | N20 | 1.72 |
| Se4 | 0.92 | 0.547 0.938 0.929 | 0.85 | N15 | 2.98 |
| Se2 | 0.92 | 0.359 0.775 0.560 | 0.83 | N21 | 2.98 |
| Se3 | 0.91 | 0.703 0.812 0.571 | 0.85 | Zr2 | 3.18 |
| Se1 | 0.91 | 0.203 0.925 0.905 | 0.88 | Cl3 | 3.10 |
| Cl9 | 0.91 | 0.062 0.988 0.607 | 0.78 | N3 | 2.78 |
| Cl10 | 0.91 | 0.797 0.150 0.631 | 0.78 | N23 | 2.73 |
| Cl1 | 0.90 | 0.359 0.062 0.631 | 0.81 | N22 | 2.81 |
| Cl8 | 0.90 | 0.094 0.575 0.845 | 0.80 | Zr3 | 2.90 |
| Cl2 | 0.90 | 0.438 0.662 0.905 | 0.82 | N12 | 2.83 |
| Cl12 | 0.90 | 0.844 0.738 0.893 | 0.79 | Zr2 | 3.14 |
| Xe4 | 0.90 | 0.000 0.838 0.131 | 0.95 | Xe1 | 3.36 |
| Xe7 | 0.90 | 0.625 0.450 0.429 | 0.94 | Cl4 | 3.19 |
| Xe9 | 0.90 | 0.703 0.500 0.821 | 0.94 | Cl11 | 3.13 |
| Xe2 | 0.90 | 0.250 0.300 0.060 | 0.97 | Cl5 | 3.16 |
| Xe5 | 0.90 | 0.516 0.662 0.131 | 0.96 | N12 | 3.10 |
| Xe10 | 0.90 | 0.547 0.175 0.417 | 0.95 | Cl1 | 3.27 |
| Xe6 | 0.90 | 0.906 0.550 0.405 | 0.96 | N4 | 2.97 |
| Xe8 | 0.90 | 0.016 0.988 0.345 | 0.95 | N16 | 3.16 |
| Xe3 | 0.90 | 0.016 0.138 0.071 | 0.93 | N1 | 3.29 |
| Xe1 | 0.90 | 0.234 0.988 0.107 | 0.94 | Cl3 | 3.50 |
| Xe12 | 0.90 | 0.969 0.462 0.048 | 0.94 | N17 | 2.99 |
| Xe11 | 0.90 | 0.578 0.762 0.381 | 0.94 | N2 | 3.34 |
| Zr4 | 0.90 | 0.422 0.588 0.750 | 0.61 | Cl2 | 2.10 |
| Zr2 | 0.90 | 0.797 0.950 0.762 | 0.64 | N24 | 2.00 |
| Zr3 | 0.90 | 0.094 0.775 0.726 | 0.65 | N8 | 1.98 |
| Zr1 | 0.90 | 0.562 0.150 0.726 | 0.58 | Cl10 | 2.19 |
| Cl4 | 0.90 | 0.484 0.288 0.571 | 0.79 | Zr1 | 2.89 |
| Cl5 | 0.90 | 0.422 0.425 0.905 | 0.78 | Zr4 | 2.91 |
| Cl11 | 0.90 | 0.625 0.588 0.560 | 0.78 | Zr4 | 2.90 |
| Cl3 | 0.89 | 0.281 0.112 0.917 | 0.76 | Zr1 | 2.87 |
| Cl6 | 0.89 | 0.297 0.525 0.560 | 0.79 | Zr4 | 2.85 |

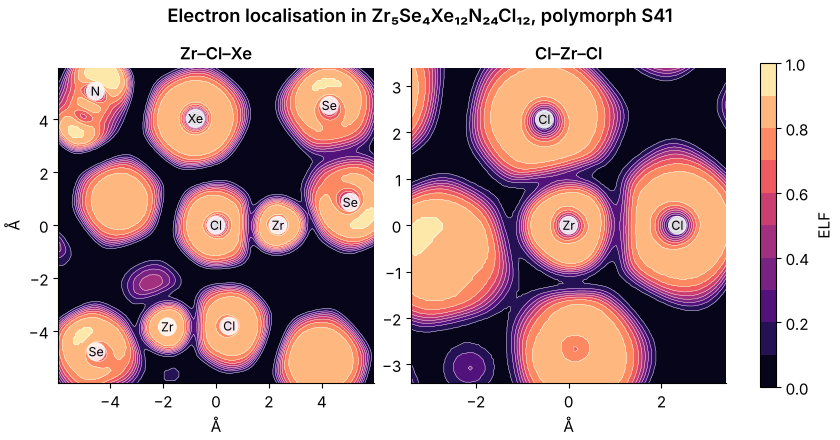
The electron localisation function of the valence electrons in planes through Zr–Cl–Xe and Cl–Zr–Cl. Atoms within 0.35 Å of a plane are labelled, and values inside their cores mean nothing. Any specks or ragged edges where the density is low are numerical noise.

VASP averages an electron's electrostatic energy in the smooth density over a small sphere round each nucleus. Between atoms of one element, a lower energy tends to bind the core electrons more tightly. It isn't a core level, which also feels exchange and correlation, and the true shape of the atom's own shells inside its sphere. So calculated core levels can split by more or less. These are VASP's values in eV, with the atoms in order of atomic number.

```
 average (electrostatic) potential at core
       1-129.7133       2-128.6090       3-128.6366       4-128.5065       5-128.4585
       6-128.6353       7-128.4125       8-129.9281       9-128.4393      10-128.5858
      11-128.6282      12-128.4920      13-128.4934      14-128.4410      15-128.5966
      16-128.6211      17-128.4147      18-128.6312      19-128.4607      20-129.7380
      21-128.6185      22-128.6210      23-128.4990      24-129.8938      25-154.3302
      26-154.3339      27-153.7377      28-153.6284      29-153.6109      30-153.6725
      31-153.6661      32-154.5700      33-154.8799      34-154.5698      35-153.7465
      36-154.8887      37 -62.0804      38 -62.3745      39 -62.0892      40 -62.3951
      41-115.6482      42-115.6723      43-115.6724      44-115.6315      45-115.7463
      46 -61.2058      47 -60.9123      48 -61.1469      49 -61.3005      50 -61.2153
      51 -61.1302      52 -61.0028      53 -61.3122      54 -61.1739      55 -61.1224
      56 -61.2612      57 -61.1486
```

| Site | Energy at the core (eV) | Below the element's mean (eV) | Madelung potential of the Bader charges (V) | Of the nominal charges (V) |
| --- | --- | --- | --- | --- |
| Zr1 | -115.648 | -0.03 | -14.96 | -22.95 |
| Zr2 | -115.672 | 0.00 | -11.78 | +7.27 |
| Zr3 | -115.672 | 0.00 | -11.81 | +6.00 |
| Zr4 | -115.632 | -0.04 | -14.96 | -15.64 |
| Zr5 | -115.746 | +0.07 | -11.51 | +40.12 |
| Se1 | -62.080 | -0.15 | +11.16 | +20.37 |
| Se2 | -62.374 | +0.14 | +13.15 | +13.90 |
| Se3 | -62.089 | -0.15 | +11.20 | +25.95 |
| Se4 | -62.395 | +0.16 | +13.20 | +23.35 |
| Xe1 | -61.206 | +0.04 | -1.20 | -1.64 |
| Xe2 | -60.912 | -0.25 | -1.69 | -41.08 |
| Xe3 | -61.147 | -0.01 | -1.25 | -22.92 |
| Xe4 | -61.300 | +0.14 | -0.70 | +9.17 |
| Xe5 | -61.215 | +0.05 | -1.01 | +1.18 |
| Xe6 | -61.130 | -0.03 | -1.24 | -24.63 |
| Xe7 | -61.003 | -0.16 | -1.61 | -30.53 |
| Xe8 | -61.312 | +0.15 | -0.74 | -5.73 |
| Xe9 | -61.174 | +0.01 | -1.04 | -30.85 |
| Xe10 | -61.122 | -0.04 | -1.20 | -29.69 |
| Xe11 | -61.261 | +0.10 | -1.11 | +4.59 |
| Xe12 | -61.149 | -0.01 | -1.23 | -21.35 |
| N1 | -129.713 | +0.96 | -1.46 | -17.31 |
| N2 | -128.609 | -0.14 | -1.22 | -11.43 |
| N3 | -128.637 | -0.12 | -0.87 | -57.51 |
| N4 | -128.506 | -0.25 | -1.00 | -53.10 |
| N5 | -128.458 | -0.29 | -1.63 | -20.30 |
| N6 | -128.635 | -0.12 | -0.92 | -40.86 |
| N7 | -128.412 | -0.34 | -1.29 | -45.84 |
| N8 | -129.928 | +1.18 | +4.24 | +0.17 |
| N9 | -128.439 | -0.31 | -1.53 | -52.20 |
| N10 | -128.586 | -0.17 | -1.23 | -3.16 |
| N11 | -128.628 | -0.12 | -0.79 | -16.57 |
| N12 | -128.492 | -0.26 | -1.00 | -12.41 |
| N13 | -128.493 | -0.26 | -0.97 | -0.71 |
| N14 | -128.441 | -0.31 | -1.45 | -54.24 |
| N15 | -128.597 | -0.16 | -0.92 | +0.94 |
| N16 | -128.621 | -0.13 | -1.34 | -27.46 |
| N17 | -128.415 | -0.34 | -1.32 | -29.94 |
| N18 | -128.631 | -0.12 | -1.57 | -42.21 |
| N19 | -128.461 | -0.29 | -1.27 | -19.59 |
| N20 | -129.738 | +0.98 | -1.12 | -11.60 |
| N21 | -128.619 | -0.13 | -0.85 | -12.52 |
| N22 | -128.621 | -0.13 | -1.02 | -63.52 |
| N23 | -128.499 | -0.25 | -1.61 | -52.31 |
| N24 | -129.894 | +1.14 | +4.48 | -5.18 |
| Cl1 | -154.330 | +0.19 | +9.86 | +29.89 |
| Cl2 | -154.334 | +0.20 | +9.91 | +49.42 |
| Cl3 | -153.738 | -0.40 | +6.38 | +9.83 |
| Cl4 | -153.628 | -0.51 | +6.15 | -9.59 |
| Cl5 | -153.611 | -0.53 | +6.13 | +0.77 |
| Cl6 | -153.673 | -0.46 | +6.35 | -14.50 |
| Cl7 | -153.666 | -0.47 | +6.41 | -6.51 |
| Cl8 | -154.570 | +0.43 | +9.31 | +22.02 |
| Cl9 | -154.880 | +0.74 | +9.75 | +14.18 |
| Cl10 | -154.570 | +0.43 | +9.36 | +7.33 |
| Cl11 | -153.746 | -0.39 | +6.41 | +21.13 |
| Cl12 | -154.889 | +0.75 | +9.88 | +42.71 |

The Madelung potentials are Ewald sums over point charges at the other nuclei. A higher one binds electrons more tightly, but it leaves out the atom's own charge and the shapes of its neighbours, so it need not follow small shifts. Their energy, E = ½ Σ qV, is -2.21 eV per atom with the Bader charges and 12.28 with the nominal ones.

## Compression and biaxial strain of Zr5Se4Xe12N24Cl12, polymorph S41

The elastic constants hold for small strains. These calculations go further, to see how the crystal stiffens under pressure, which of its bonds give way, and what it would cost to hold it to a substrate. They also follow its gap.

### The set-up

The settings and the unstrained structure are those of the elastic constants: VASP with plane waves up to 600 eV and r²SCAN+rVV10, in a cell of 57 atoms with a 2×2×2 k-mesh. There is no spin polarisation or spin–orbit coupling. Normal stresses first have the finite basis's offset taken off, which the strained cells put at 0.108 GPa, with tension positive, times the unstrained volume over the cell's own. The unstrained cell keeps a stress of 0.018 0.026 0.026 0.009 0.001 0.006 GPa, with tension positive and in the order xx, yy, zz, yz, xz, xy. All pressures, stresses and energies here are counted from the unstrained cell's. A gap is the least over the k-mesh and the two k-points at which an earlier k-mesh had its band edges, so an edge that moved elsewhere, or to another k-point that was equivalent before the strain, would be missed. The k-points are in the calculated cell's reciprocal vectors. A relaxation starts from a guess in the open learned potential PET-OMat, as far as that stays near the start, and DFT takes it to forces under 10 meV/Å, or 20 after eight points. One that doesn't get there may end by repeating its best geometry. For each point the listings have VASP's last cycle, its energy in eV and its stress, and then the largest force. The stress is in kbar, in the order xx, yy, zz, xy, yz, zx, and is positive in compression, so a tenth of the mean of the first three is a pressure in GPa. The unstrained cell's last point was:

```
DAV:  14    -0.784630410779E+03   -0.17171E-08    0.16768E-10  2400   0.605E-05
   1 F= -.78463041E+03 E0= -.78463041E+03  d E =-.596714E-20
  in kB      -1.25723    -1.34536    -1.34170    -0.05958    -0.08866    -0.00582
```

The last point's cell, and its atoms' positions in Å and forces in eV/Å, follow. The atoms are in the order 24 N, 12 Cl, 4 Se, 5 Zr and 12 Xe.

```
  volume of cell :     1809.44
      direct lattice vectors                 reciprocal lattice vectors
    10.484048600 -0.043073900  0.016400400     0.095383223 -0.008113197 -0.021451238
     1.111204700 13.199100200 -0.051121100     0.000333750  0.075678131 -0.014590833
     3.151627000  2.505282600 13.066215000    -0.000118417  0.000306271  0.076503097

 POSITION                                       TOTAL-FORCE (eV/Angst)
 -----------------------------------------------------------------------------------
     12.62203      3.16141     11.43763         0.000223      0.000054     -0.000608
      4.90360      9.86838      4.39072        -0.000021     -0.000486     -0.000083
      3.48185      3.94141      8.52261         0.000483      0.001553      0.000651
     12.07850      6.83048      7.87126        -0.000398     -0.000020      0.001765
      6.83984      5.54631      1.57937        -0.000070      0.001189     -0.001078
     11.95990      3.80177      5.45065        -0.000076      0.000940     -0.001054
      3.59870      6.36129     10.66610         0.000164     -0.000415      0.000474
      3.08507     10.74647      8.38553        -0.000047     -0.000303      0.000466
      3.93008      6.55119      4.83643        -0.001024     -0.002085      0.002086
      6.54457      1.17108      1.73012        -0.000497      0.000439      0.000395
      4.42996      1.23340      5.69194        -0.000911     -0.000829     -0.000662
      3.83412      7.75046      1.27531         0.000603      0.000954      0.004739
      3.39773      8.75753      1.28183        -0.000826     -0.001096     -0.005145
      4.48950      5.62426      4.65720         0.001367      0.001771     -0.002293
      7.08332      0.67563      0.91211        -0.000180     -0.000170     -0.000734
      4.16231      1.97972      4.93308         0.000940      0.001185      0.000575
      4.07445      6.84245     11.53016        -0.000445      0.000633     -0.000630
     11.53492      4.47221      4.69272         0.000136     -0.000613      0.001020
      7.25395      4.57105      1.29331        -0.000259     -0.001232      0.000985
     12.85432     10.03842      7.90265        -0.000504      0.000981     -0.000517
      4.50375     10.36877      5.28191         0.000717      0.000317      0.000238
      4.03179      4.41638      7.70044        -0.000477     -0.001615     -0.001062
     11.19289      6.19128      7.76269         0.000167      0.000015     -0.001372
     11.91697      2.47947     10.94782        -0.000154      0.000390     -0.000070
      6.61893      2.08619      8.37401        -0.000229     -0.000012      0.000060
      8.32898     11.06199     10.99758         0.000028     -0.000123     -0.000088
      6.13709      4.10842     11.26478        -0.000350      0.000015      0.000125
      7.57429      5.36311      8.14479        -0.000174      0.000067     -0.000091
      7.35891      7.79685     11.14593         0.000136     -0.000155     -0.000105
      5.37794      8.25487      8.11262        -0.000142     -0.000249      0.000179
      9.61510      4.97598     11.12775        -0.000123      0.000397     -0.000234
      4.90894     10.20948     10.99893        -0.000042     -0.000132      0.000063
      3.36323     13.97017      8.28127        -0.000083     -0.000249      0.000411
     10.05273      2.93400      8.31550         0.001115      0.000471      0.001145
      8.86726      9.05640      8.06935         0.000227     -0.000165      0.000257
     12.74856     12.42008     11.04603         0.000121     -0.000090     -0.000324
      5.96226     13.85135     11.17670         0.000026     -0.000046     -0.000085
      6.38708     11.78514      8.07967         0.000108     -0.000199      0.000317
     10.14221     12.49560      8.17668         0.000213      0.000124      0.000350
      9.72081     14.61586     11.23474        -0.000078     -0.000302      0.000072
      7.99170      3.83263      9.86428        -0.000040      0.000099      0.000222
     11.52796     14.03520      9.49464        -0.000159     -0.000035     -0.000072
      4.57463     12.34254      9.82495         0.000109     -0.000215      0.000197
      6.98862      9.35088      9.43349        -0.000036     -0.000315      0.000240
      8.05090     13.18309      9.67492         0.000091      0.000146      0.000172
      4.46243     12.60545      1.66733         0.000570      0.000041      0.000184
      3.61477      3.74188      1.55149         0.000131     -0.000352     -0.000218
     10.32659      2.32746      1.47301        -0.000404      0.000621     -0.000561
     10.93280     11.30487      1.33573         0.000173     -0.001075     -0.000508
      7.26379      9.37410      1.11734         0.000319     -0.000035     -0.000382
     11.50056      9.03154      4.75727        -0.000302     -0.000193     -0.000319
      7.76959      7.32812      4.77757         0.000060      0.000492      0.000516
     12.28136     13.26715      4.85428         0.000048      0.000117      0.000638
     11.34876      8.74087     11.07360         0.000336     -0.000317     -0.000285
      7.89263      3.03584      4.82908        -0.000433      0.000322     -0.000284
      8.19465     11.86278      4.54500         0.000052     -0.000882      0.000788
     10.62301      6.62604      1.45022        -0.000178      0.000670     -0.000463
 -----------------------------------------------------------------------------------
    total drift:                                0.002207      0.002063      0.019636
```

The levels, in eV, are:

```
on the mesh  k = 0.5000 0.0000 0.5000  highest filled -1.6526  lowest empty 0.4793
on the mesh  k = 0.5000 0.0000 0.0000  highest filled -1.6687  lowest empty 0.4793
at an edge   k = 0.3333 0.0000 0.5000  highest filled -1.6675  lowest empty 0.5061
at an edge   k = 0.3333 0.0000 0.0000  highest filled -1.6754  lowest empty 0.5058
```

The gap is 0.4793 − (-1.6526) = 2.1319 eV.

### As a strained film

The (0 0 1) planes are the lattice's most widely spaced, with the normal (0.00, 0.00, 1.00), and are the one orientation tried for a film. That plane is stretched or squeezed equally in all directions, as a substrate would hold it, with a positive misfit for a stretch, while the atoms, the thickness and the tilt of the cell's third axis relax. The cell is bulk crystal, with no surface or interface.

At a misfit of -2.0% the points were:

```
point 1
DAV:  12    -0.784130973675E+03   -0.37077E-06   -0.70678E-06  3296   0.711E-03
   1 F= -.78413097E+03 E0= -.78413097E+03  d E =-.490833E-12
  in kB      19.40712    24.04181    12.91904    -0.47119     2.18365     1.31106
  largest force 3752.5 meV/Å
point 2
DAV:  13    -0.784535083656E+03   -0.14454E-05   -0.91063E-06  3032   0.923E-03
   1 F= -.78453508E+03 E0= -.78453508E+03  d E =-.142365E-28
  in kB       4.19946     3.96441    -0.43134    -0.99019     0.30183     0.24102
  largest force 505.6 meV/Å
point 3
DAV:  10    -0.784539351753E+03    0.12977E-07   -0.12850E-06  2360   0.550E-03
   1 F= -.78453935E+03 E0= -.78453935E+03  d E =-.281060E-24
  in kB       3.31810     2.15909    -1.49001    -0.85631    -0.11565     0.03843
  largest force 42.3 meV/Å
point 4
DAV:   9    -0.784542507390E+03    0.52220E-06   -0.49562E-06  2672   0.729E-03
   1 F= -.78454251E+03 E0= -.78454251E+03  d E =-.118973E-22
  in kB       3.14617     1.87998    -1.48883    -0.86524    -0.16692    -0.00234
  largest force 80.7 meV/Å
point 5
DAV:   8    -0.784543216914E+03    0.21436E-05   -0.20211E-05  4368   0.103E-02
   1 F= -.78454322E+03 E0= -.78454322E+03  d E =-.298856E-22
  in kB       3.23836     2.15245    -1.30101    -0.89410    -0.08711     0.02899
  largest force 21.5 meV/Å
point 6
DAV:   8    -0.784543624970E+03   -0.23179E-06   -0.65200E-06  2704   0.831E-03
   1 F= -.78454362E+03 E0= -.78454362E+03  d E =-.181069E-21
  in kB       3.23752     2.20798    -1.26935    -0.88752    -0.07213     0.04725
  largest force 18.8 meV/Å
point 7
DAV:   9    -0.784544188342E+03    0.44779E-06   -0.14364E-06  2544   0.471E-03
   1 F= -.78454419E+03 E0= -.78454419E+03  d E =-.199379E-20
  in kB       3.18928     2.13727    -1.32801    -0.87791    -0.10014     0.05726
  largest force 21.1 meV/Å
point 8
DAV:   8    -0.784544521475E+03    0.34854E-06   -0.36367E-06  2352   0.713E-03
   1 F= -.78454452E+03 E0= -.78454452E+03  d E =-.313500E-20
  in kB       3.13540     2.04785    -1.39720    -0.88194    -0.10921     0.03162
  largest force 27.7 meV/Å
point 9
DAV:   8    -0.784544903006E+03    0.10969E-06   -0.23578E-05  4488   0.144E-02
   1 F= -.78454490E+03 E0= -.78454490E+03  d E =-.791490E-20
  in kB       2.99489     1.88636    -1.51386    -0.91300    -0.14841    -0.01879
  largest force 62.3 meV/Å
point 10
DAV:   7    -0.784545098280E+03    0.24533E-05   -0.24627E-05  4152   0.111E-02
   1 F= -.78454510E+03 E0= -.78454510E+03  d E =-.117879E-19
  in kB       3.11475     1.99662    -1.41955    -0.89666    -0.09937     0.01200
  largest force 22.0 meV/Å
point 11
DAV:   8    -0.784545399394E+03   -0.77843E-06   -0.70767E-06  2984   0.830E-03
   1 F= -.78454540E+03 E0= -.78454540E+03  d E =-.236963E-19
  in kB       3.21132     2.08588    -1.32025    -0.87300    -0.04583     0.03890
  largest force 51.2 meV/Å
point 12
DAV:   7    -0.784545529204E+03    0.26029E-05   -0.22017E-05  4280   0.101E-02
   1 F= -.78454553E+03 E0= -.78454553E+03  d E =-.336077E-19
  in kB       3.13226     2.00830    -1.36969    -0.90385    -0.08065     0.01226
  largest force 14.9 meV/Å
```

The last point's cell, positions and forces are:

```
  volume of cell :     1758.33
      direct lattice vectors                 reciprocal lattice vectors
    10.274338590 -0.042137369  0.034814155     0.097368482 -0.008225634 -0.021352215
     1.088930104 12.935248801 -0.017476085     0.000366361  0.077257556 -0.014611616
     3.111903977  2.487835881 13.232226033    -0.000255694  0.000123677  0.075609954

 POSITION                                       TOTAL-FORCE (eV/Angst)
 -----------------------------------------------------------------------------------
     12.46096      3.14012     11.61410         0.001140      0.004442      0.001091
      4.81870      9.72481      4.49639         0.001105     -0.001472     -0.001837
      3.41075      3.93635      8.61300         0.000382      0.002301      0.000168
     11.90966      6.75055      8.03159        -0.011073     -0.007431      0.006416
      6.68316      5.47990      1.71566         0.005703     -0.008488      0.001877
     11.70770      3.82251      5.53175         0.002449     -0.001665     -0.000559
      3.49922      6.22452     10.84496        -0.000800     -0.002794     -0.002466
      2.98827     10.50152      8.53165         0.005965      0.009927      0.006137
      3.90585      6.38163      4.89690         0.001920     -0.001391      0.004087
      6.40522      1.14260      1.77197         0.000492      0.001155     -0.000296
      4.36027      1.22818      5.77167         0.002446      0.000665      0.001345
      3.76656      7.56758      1.25333         0.002000     -0.001487      0.002212
      3.32053      8.57038      1.24521        -0.001974      0.001476     -0.003373
      4.46211      5.45748      4.69513        -0.002344      0.000996     -0.003931
      6.89362      0.65813      0.91657        -0.000920      0.000426     -0.000083
      4.09272      1.95816      4.99702        -0.002821     -0.000924     -0.001398
      3.95840      6.66920     11.73704         0.000739      0.003245      0.002552
     11.27771      4.48537      4.77000        -0.000987      0.000168      0.000857
      7.08298      4.50807      1.39907        -0.004800      0.008870     -0.003506
     12.52542      9.85362      8.02626        -0.005550     -0.011245     -0.006919
      4.44979     10.18480      5.42208        -0.001132      0.001473      0.001811
      3.94707      4.39150      7.77085        -0.000787     -0.001808     -0.000242
     11.00454      6.14980      7.87476         0.011206      0.007895     -0.005901
     11.75942      2.49146     11.07642        -0.001721     -0.003440     -0.001235
      6.46491      2.11011      8.51069        -0.000579     -0.000320      0.000227
      8.21629     10.82145     11.14254         0.000647     -0.001257     -0.000302
      6.00765      4.07756     11.43504         0.000194      0.000661     -0.001138
      7.43375      5.34497      8.27339        -0.001278     -0.000386     -0.000190
      7.23466      7.58453     11.31296        -0.001061     -0.000323      0.001733
      5.25210      8.04990      8.25133         0.000402     -0.000745     -0.000108
      9.49852      4.94340     11.27376        -0.000302      0.001237     -0.000482
      4.80856      9.93529     11.16261         0.001067      0.000077      0.000302
      3.35860     13.70694      8.40187        -0.000444      0.000791      0.001103
      9.89940      2.98199      8.42598        -0.000712     -0.000103      0.000425
      8.77065      8.83309      8.21382         0.001636     -0.001229      0.001827
     12.47534     12.18683     11.22151         0.001038      0.000242     -0.000605
      5.84562     13.57086     11.36197         0.000866     -0.000782      0.000264
      6.27772     11.52872      8.22203        -0.000707     -0.000541     -0.000145
      9.97193     12.28839      8.28600         0.000502      0.000334     -0.000809
      9.56031     14.36823     11.39610         0.000164      0.000314     -0.001106
      7.84869      3.83411     10.01204        -0.000082     -0.000189     -0.000461
     11.34420     13.82182      9.62379         0.000110      0.000899      0.000956
      4.48178     12.05903      9.99220        -0.000104      0.002164     -0.000048
      6.88603      9.11353      9.57232        -0.001238      0.000040     -0.000365
      7.90986     12.93959      9.82491         0.000137     -0.000877      0.000331
      4.33799     12.35148      1.69507         0.001335     -0.000044      0.000163
      3.51581      3.67282      1.59263         0.000667      0.000907     -0.000336
     10.07235      2.27444      1.55090        -0.000422      0.000747     -0.000616
     10.69861     11.05478      1.38525        -0.000812     -0.000685      0.000004
      7.08980      9.20630      1.15722         0.000043     -0.000921      0.000657
     11.34176      8.82833      4.81964         0.000181     -0.001756      0.000479
      7.64101      7.23456      4.87864        -0.000773      0.001474      0.000228
     12.07552     13.01758      4.96864         0.000122     -0.000377     -0.000240
     11.14335      8.55682     11.30772        -0.000012     -0.000971      0.000824
      7.74517      3.00068      4.95597        -0.000306      0.000197      0.000143
      8.06033     11.63842      4.65102        -0.001374     -0.000287      0.000056
     10.39783      6.51011      1.50238         0.000455      0.000814      0.000423
 -----------------------------------------------------------------------------------
    total drift:                                0.006479     -0.005149     -0.010827
```

The levels, in eV, are:

```
on the mesh  k = 0.5000 0.0000 0.5000  highest filled -1.4862  lowest empty 0.6170
at an edge   k = 0.3333 0.0000 0.5000  highest filled -1.5020  lowest empty 0.6472
at an edge   k = 0.3333 0.0000 0.0000  highest filled -1.5109  lowest empty 0.6471
```

The gap is 0.6170 − (-1.4862) = 2.1032 eV.

At a misfit of +2.0% the points were:

```
point 1
DAV:  12    -0.784178062224E+03    0.32487E-08   -0.62127E-06  3200   0.714E-03
   1 F= -.78417806E+03 E0= -.78417806E+03  d E =-.199092E-30
  in kB     -18.40738   -22.43906   -13.03039     0.27516    -1.87720    -1.04270
  largest force 3182.3 meV/Å
point 2
DAV:  10    -0.784556540723E+03   -0.18806E-05   -0.20366E-05  4704   0.146E-02
   1 F= -.78455654E+03 E0= -.78455654E+03  d E =-.769062E-13
  in kB      -4.43351    -3.25072    -1.03306     0.48578    -0.13324    -0.04260
  largest force 212.5 meV/Å
point 3
DAV:   9    -0.784559944857E+03    0.52236E-06   -0.26755E-06  2576   0.710E-03
   1 F= -.78455994E+03 E0= -.78455994E+03  d E =-.599010E-11
  in kB      -4.82698    -3.49562    -1.33544     0.53202    -0.09186     0.02353
  largest force 141.0 meV/Å
point 4
DAV:   9    -0.784561350732E+03   -0.20984E-05   -0.15507E-06  2264   0.541E-03
   1 F= -.78456135E+03 E0= -.78456135E+03  d E =-.354636E-11
  in kB      -4.91876    -3.70743    -1.45398     0.58185    -0.09987    -0.02373
  largest force 40.2 meV/Å
point 5
DAV:   8    -0.784562008922E+03   -0.14656E-05   -0.10837E-05  3264   0.107E-02
   1 F= -.78456201E+03 E0= -.78456201E+03  d E =-.228658E-11
  in kB      -4.84264    -3.69027    -1.40578     0.51474    -0.13784    -0.04434
  largest force 69.4 meV/Å
point 6
DAV:   6    -0.784562607765E+03    0.16651E-05   -0.21594E-05  5024   0.168E-02
   1 F= -.78456261E+03 E0= -.78456261E+03  d E =-.206376E-11
  in kB      -4.70870    -3.57050    -1.27845     0.56943    -0.10893    -0.02413
  largest force 54.6 meV/Å
point 7
DAV:  10    -0.784523748715E+03    0.97738E-06   -0.94686E-06  3656   0.101E-02
   1 F= -.78452375E+03 E0= -.78452375E+03  d E =-.559438E-12
  in kB      -4.89766    -5.33926    -1.71197     1.64461    -0.15294     0.28316
  largest force 1189.6 meV/Å
point 8
DAV:  11    -0.784562623883E+03   -0.56248E-06   -0.11324E-05  4152   0.884E-03
   1 F= -.78456262E+03 E0= -.78456262E+03  d E =-.144371E-11
  in kB      -4.49454    -3.16949    -1.10076     0.59004    -0.03185     0.01661
  largest force 108.4 meV/Å
point 9
DAV:   6    -0.784563319818E+03    0.23281E-05   -0.90225E-06  3576   0.120E-02
   1 F= -.78456332E+03 E0= -.78456332E+03  d E =-.137020E-11
  in kB      -4.64128    -3.46169    -1.21029     0.60926    -0.05605     0.01347
  largest force 55.9 meV/Å
point 10
DAV:   9    -0.784553893347E+03   -0.73360E-06   -0.42905E-06  3040   0.717E-03
   1 F= -.78455389E+03 E0= -.78455389E+03  d E =-.164966E-11
  in kB      -5.74137    -5.80860    -2.19313     0.87427    -0.05254    -0.10765
  largest force 926.7 meV/Å
point 11
DAV:   9    -0.784563523732E+03    0.60223E-07   -0.25974E-06  2944   0.621E-03
   1 F= -.78456352E+03 E0= -.78456352E+03  d E =-.142125E-11
  in kB      -4.83830    -3.65173    -1.39974     0.53287    -0.13616    -0.00762
  largest force 62.9 meV/Å
point 12
DAV:   6    -0.784563706187E+03    0.13578E-05   -0.73888E-06  3512   0.104E-02
   1 F= -.78456371E+03 E0= -.78456371E+03  d E =-.141767E-11
  in kB      -4.75489    -3.66110    -1.31571     0.58572    -0.05011    -0.01181
  largest force 69.5 meV/Å
point 13
DAV:   8    -0.784560242970E+03   -0.26046E-05   -0.14646E-05  3672   0.134E-02
   1 F= -.78456024E+03 E0= -.78456024E+03  d E =-.130367E-11
  in kB      -4.63686    -4.49250    -1.23559     1.11465     0.45662    -0.08778
  largest force 769.2 meV/Å
point 14
DAV:  12    -0.784563708494E+03    0.31989E-07   -0.50081E-06  3168   0.654E-03
   1 F= -.78456371E+03 E0= -.78456371E+03  d E =-.341418E-43
  in kB      -4.77446    -3.67850    -1.34264     0.58432    -0.05920    -0.01751
  largest force 68.7 meV/Å
point 15
DAV:   8    -0.784563881117E+03   -0.17740E-06   -0.41136E-06  2576   0.628E-03
   1 F= -.78456388E+03 E0= -.78456388E+03  d E =-.140136E-12
  in kB      -4.73249    -3.52094    -1.31203     0.56227    -0.07997    -0.01306
  largest force 9.1 meV/Å
```

The last point's cell, positions and forces are:

```
  volume of cell :     1861.72
      direct lattice vectors                 reciprocal lattice vectors
    10.693732270 -0.043942856  0.014868781     0.093510032 -0.007994639 -0.021693150
     1.133463198 13.462988254 -0.075671158     0.000325093  0.074168201 -0.014614501
     3.212916617  2.531100410 12.916736359    -0.000105737  0.000443708  0.077358291

 POSITION                                       TOTAL-FORCE (eV/Angst)
 -----------------------------------------------------------------------------------
     12.79164      3.17020     11.30890        -0.000502     -0.001232      0.000706
      5.00743     10.01181      4.31107        -0.000977     -0.000738      0.001875
      3.56816      3.93646      8.45670        -0.000694      0.000148     -0.000159
     12.26658      6.91371      7.76077        -0.001058      0.000390     -0.001509
      6.97375      5.63979      1.47520         0.001972     -0.002594     -0.002510
     12.21025      3.82017      5.39022        -0.000533      0.000387     -0.000277
      3.70825      6.48588     10.50015        -0.000367     -0.000661      0.000667
      3.20381     11.00390      8.25345        -0.001501     -0.000801     -0.001622
      3.97555      6.68009      4.80242        -0.001203     -0.003585      0.001305
      6.66456      1.18309      1.72191        -0.001074     -0.000362      0.001584
      4.50890      1.23610      5.59744        -0.004174      0.001433     -0.007177
      3.90291      7.92298      1.31641        -0.001333      0.005900      0.006797
      3.46545      8.92732      1.24832         0.001675     -0.005054     -0.005412
      4.57486      5.78142      4.60860         0.000717      0.003934     -0.000878
      7.24921      0.67883      0.94173         0.000419      0.000463     -0.001413
      4.25434      2.03757      4.89218         0.004045     -0.000193      0.006921
      4.18964      7.01953     11.32953         0.000241      0.000656     -0.001551
     11.79109      4.50158      4.63889         0.000198     -0.001172     -0.000211
      7.39597      4.65102      1.25476        -0.001641      0.001846      0.002181
     13.20115     10.25858      7.79340         0.000321      0.000155      0.000155
      4.59173     10.55892      5.16679         0.000139      0.000579     -0.001771
      4.12653      4.39492      7.63085         0.001028     -0.000658     -0.000381
     11.40718      6.23404      7.69618         0.001335     -0.000714      0.001093
     12.08693      2.46779     10.84837        -0.000486      0.001068     -0.001710
      6.79096      2.07175      8.25424        -0.000969      0.000345     -0.000762
      8.45595     11.31774     10.87668        -0.000163      0.000014     -0.000159
      6.28718      4.12552     11.12352        -0.000427     -0.000150      0.000491
      7.74457      5.37433      8.03798        -0.000420      0.000824     -0.000206
      7.49657      8.03539     11.00938         0.000001     -0.000655      0.000031
      5.51269      8.48541      7.99909        -0.000376     -0.000198     -0.000122
      9.75745      4.99079     11.01628         0.000369      0.000625     -0.000464
      5.02548     10.49763     10.85968         0.000019      0.000038     -0.000109
      3.39158     14.24088      8.17514         0.000653     -0.000040     -0.000625
     10.22727      2.89476      8.22324         0.003822      0.000158      0.004152
      8.98266      9.30823      7.94381        -0.001567      0.000856      0.003432
     13.03057     12.66113     10.89601         0.000344     -0.000926     -0.000541
      6.09383     14.14014     11.01169         0.000464     -0.000365      0.000176
      6.51343     12.05312      7.95880         0.000081     -0.000359     -0.000469
     10.32700     12.71846      8.08633         0.000371      0.000107     -0.000972
      9.90075     14.86352     11.09873         0.000354     -0.000490      0.000608
      8.15533      3.82838      9.74508         0.000694      0.000128      0.001316
     11.73136     14.25778      9.38587         0.000483     -0.000488     -0.000321
      4.68194     12.63474      9.67925         0.001126      0.000479      0.001554
      7.10988      9.60509      9.31491        -0.000116      0.000004      0.001612
      8.20742     13.43710      9.54619         0.000504      0.000168      0.000158
      4.56792     12.84815      1.64931         0.000610      0.000851     -0.000039
      3.70140      3.79775      1.51262         0.000022     -0.000582      0.000295
     10.56080      2.38842      1.41302        -0.000265     -0.000253      0.000106
     11.16393     11.55117      1.30494         0.000323     -0.000402     -0.000503
      7.43330      9.55284      1.09897        -0.000315     -0.000008     -0.003631
     11.68751      9.23131      4.71519         0.000610     -0.000785     -0.001467
      7.92795      7.42765      4.70921        -0.001642     -0.001506     -0.000011
     12.49984     13.53368      4.76920        -0.000367      0.000804      0.000638
     11.56709      8.94955     10.88080        -0.000291      0.001294     -0.000314
      8.06083      3.07357      4.73478         0.000184     -0.000352     -0.002797
      8.36162     12.08038      4.46938         0.000000      0.000897      0.001067
     10.83682      6.74797      1.41329        -0.000661      0.000773      0.001173
 -----------------------------------------------------------------------------------
    total drift:                                0.012200     -0.002811      0.026520
```

The levels, in eV, are:

```
on the mesh  k = 0.5000 0.0000 0.5000  highest filled -1.8023  lowest empty 0.3532
on the mesh  k = 0.5000 0.0000 0.0000  highest filled -1.8179  lowest empty 0.3531
at an edge   k = 0.3333 0.0000 0.5000  highest filled -1.8160  lowest empty 0.3773
at an edge   k = 0.3333 0.0000 0.0000  highest filled -1.8236  lowest empty 0.3769
```

The gap is 0.3531 − (-1.8023) = 2.1554 eV.

The stress that the unstrained cell keeps does work on any strain, which would favour one sign. So the strain energy is the energy less V₀ σ₀:ε, where ε is the whole strain of the relaxed cell. Together, the points are:

| misfit (%) | energy (meV/atom) | strain energy (meV/atom) | mean tension in the plane (GPa) | strain along the normal (%) | space group | gap (eV) |
| --- | --- | --- | --- | --- | --- | --- |
| -2.0 | 1.49 | 1.59 | -0.390 | 1.18 | P1 | 2.103 |
| 0.0 | 0.00 | 0.00 | 0.000 | 0.00 | P1 | 2.132 |
| 2.0 | 1.17 | 1.06 | 0.286 | -1.11 | P1 | 2.155 |

A strain can split a band edge or change which band it is, so the gap's slope is given for each side, from the unstrained point and the nearest other. For each 1% by which the misfit rises it is +14 meV when squeezed and +12 meV when stretched.

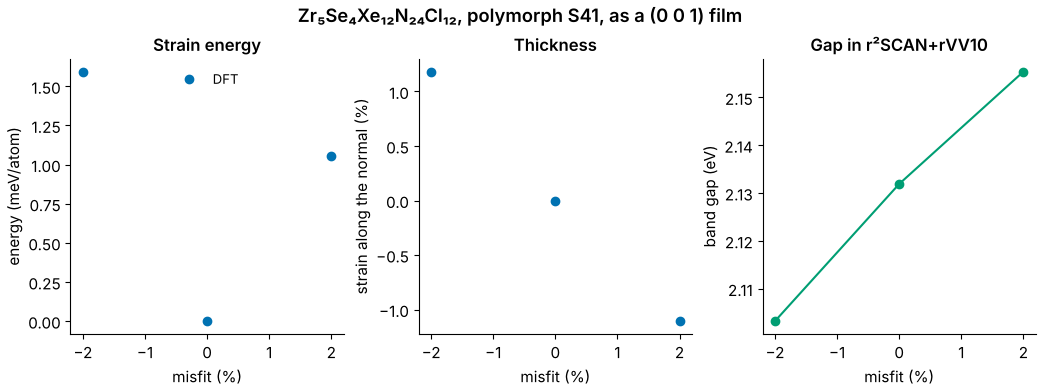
The strain energy of polymorph S41 when its (0 0 1) plane is stretched or squeezed equally in all directions (left), and its strain along the normal (middle) and its gap in DFT (right).

No elastic tensor was obtained for this structure, so its mechanical stability is untested.

Too few pressures are left for a fit.

### Runs that are left out

The relaxation at 0.5 GPa is left out, since its atoms were still moving when it stopped, with a force of 635 meV/Å. Its last point was:

```
DAV:   9    -0.784457568833E+03   -0.48036E-06   -0.96578E-07  2448   0.434E-03
   1 F= -.78445757E+03 E0= -.78445757E+03  d E =-.113328E-15
  in kB       3.44459     3.41685     2.66485    -0.02160    -0.24720    -0.13699
```

The last point's cell, positions and forces are:

```
  volume of cell :     1692.12
      direct lattice vectors                 reciprocal lattice vectors
    10.335022552 -0.094976835 -0.055965328     0.096571401 -0.007776449 -0.021331209
     1.029337204 12.853969248 -0.025957115     0.000632060  0.077715737 -0.015167347
     3.004723892  2.455683716 12.707854239     0.000426591  0.000124495  0.078566568

 POSITION                                       TOTAL-FORCE (eV/Angst)
 -----------------------------------------------------------------------------------
     12.39304      3.19693     11.08146         0.008058      0.005971      0.005882
      4.79974      9.53114      4.21673         0.015195     -0.016982     -0.023679
      3.34280      3.97458      8.39811         0.027324      0.025804     -0.067864
     11.60318      6.44929      7.68612        -0.122347     -0.055401     -0.083470
      6.71839      5.29756      1.37819        -0.003411      0.000710      0.000875
      1.53648      3.54841      5.33656        -0.015679      0.047374     -0.069073
      3.45108      6.41126     10.33698         0.213169      0.076243      0.590143
      2.81495     10.48984      8.10754         0.009615      0.012246      0.009810
      3.81612      6.34446      4.87013         0.031350     -0.046028     -0.015938
      6.48261      1.08165      1.68599         0.187254     -0.143415     -0.272949
      4.23179      1.41581      5.56806         0.002538      0.011371     -0.026010
      3.65859      7.59714      1.68294         0.000198      0.018970     -0.015335
      3.35831      8.42645      1.02931        -0.000906     -0.019962      0.013862
      4.40170      5.45487      4.60443        -0.029212      0.048433      0.015251
      7.05534      0.61528      0.87070        -0.191658      0.143858      0.276203
      4.46014      1.57090      4.50551        -0.002947     -0.012410      0.024261
      3.85696      6.59331     11.34489        -0.215104     -0.081459     -0.591561
     11.53754      4.11743      4.47222         0.014660     -0.044970      0.069700
      7.21088      4.32242      1.27328         0.004165     -0.001500      0.000010
     12.44474      9.67298      7.62293        -0.012403     -0.012175     -0.008859
      4.34531     10.00605      5.09552        -0.015865      0.013629      0.024247
      3.88245      4.36422      7.52545        -0.027204     -0.024267      0.069421
     10.76099      6.06196      7.09631         0.121662      0.058051      0.086275
     11.68302      2.48660     10.64211        -0.006482     -0.013159     -0.004233
      6.39849      2.14925      8.08697        -0.000864      0.001581      0.000224
      8.05682     10.76679     10.67150         0.001048     -0.001650     -0.000203
      5.90375      4.07671     11.02152         0.000287     -0.001417     -0.000642
      7.36266      5.36108      7.88756        -0.001677      0.001347     -0.001158
      7.07675      7.56643     10.84454         0.001989     -0.002303      0.000581
      5.09392      8.00265      7.77692        -0.003294     -0.002164      0.000225
      9.39432      4.95702     10.90861         0.003013      0.000518     -0.003626
      4.64243      9.90778     10.68266         0.004304      0.000383      0.003331
      3.16054     13.74698      8.04891         0.001183     -0.000223     -0.001686
      9.83640      3.01780      8.05418        -0.001378      0.001657     -0.000180
      8.59657      8.81897      7.73229         0.001408      0.004237     -0.002981
     12.37322     12.07021     10.71540        -0.000354      0.002267     -0.002097
      5.70742     13.54208     10.90755        -0.000949     -0.001745     -0.000049
      6.09929     11.51308      7.76513         0.000992      0.000266     -0.000551
      9.83072     12.23914      7.83888        -0.000855     -0.001448     -0.000088
      9.41948     14.28494     10.96427         0.001009     -0.002733      0.001482
      7.76437      3.84442      9.62390         0.000394     -0.004477      0.001812
     11.21117     13.74483      9.19827         0.004302      0.002708      0.000583
      4.31514     12.05595      9.54615        -0.000364      0.000769     -0.003040
      6.71381      9.08560      9.09637        -0.001554      0.004051      0.000268
      7.76286     12.88771      9.36995        -0.000472      0.004497      0.000592
      4.37296     12.20228      1.63435        -0.001684      0.004951      0.001883
      3.57813      3.66169      1.58876         0.002008     -0.002627     -0.002419
     10.26244      2.11792      1.44078        -0.003963      0.004055      0.003437
     10.74524     10.88761      1.25620         0.000156     -0.010264     -0.000926
      7.10930      9.05624      1.03633        -0.001572     -0.000068     -0.001692
     11.29795      8.64439      4.53600        -0.000704     -0.002627     -0.006378
      7.60359      7.03928      4.52207         0.001683      0.000327      0.000619
     12.11051     12.71196      4.68378         0.006365     -0.002522      0.001908
     11.01829      8.48565     10.70212        -0.001944      0.001987      0.001454
      7.89692      2.86967      4.68295        -0.004308      0.003002     -0.002703
      8.01518     11.44893      4.36536         0.002281     -0.000429      0.003091
     10.43674      6.31412      1.34999         0.001542      0.007162      0.001954
 -----------------------------------------------------------------------------------
    total drift:                               -0.005292      0.014732      0.007623
```

The relaxation at 1 GPa is left out, since its atoms were still moving when it stopped, with a force of 535 meV/Å. Its last point was:

```
DAV:  10    -0.784112949814E+03    0.67048E-07   -0.14498E-06  2520   0.560E-03
   1 F= -.78411295E+03 E0= -.78411295E+03  d E =-.250650E-23
  in kB       8.17892     8.25232     7.72325    -0.31223     0.00787    -0.20058
```

The last point's cell, positions and forces are:

```
  volume of cell :     1609.69
      direct lattice vectors                 reciprocal lattice vectors
    10.242587375 -0.107254181  0.022081135     0.097596979 -0.007979396 -0.022707747
     1.000990820 12.656012194 -0.145045394     0.000856735  0.078776847 -0.014765557
     3.069136082  2.288363801 12.386902788    -0.000163946  0.000936668  0.080598012

 POSITION                                       TOTAL-FORCE (eV/Angst)
 -----------------------------------------------------------------------------------
     12.61704      2.91004     10.70895        -0.039179     -0.043152     -0.021741
      4.75722      9.41827      4.14312        -0.013690      0.006484      0.022299
      3.42309      3.68924      7.82329         0.237140      0.106379     -0.251870
     11.97588      6.25069      7.35833        -0.097063     -0.037448     -0.004857
      6.23967      5.42544      1.37415         0.003246     -0.000283      0.003067
     11.58762      3.85032      5.01378        -0.032136      0.042625     -0.044549
      3.45275      5.92007      9.98916         0.257502      0.200085      0.420797
      2.96024     10.01213      7.89204         0.013109      0.011001      0.001109
      3.66794      6.34933      4.67288        -0.107005      0.128672      0.047977
      6.13472      1.22067      1.68763        -0.022898      0.021673      0.006277
      4.38026      0.99903      5.33319        -0.124830      0.228066     -0.201663
      3.60597      7.51287      1.59817         0.007484     -0.020507      0.016887
      3.25742      8.38851      1.03593        -0.009844      0.023517     -0.016486
      4.35160      5.54216      4.38470         0.107217     -0.129659     -0.047857
      6.77159      0.65571      0.99474         0.016405     -0.025586     -0.009907
      3.99261      1.80846      4.69781         0.119922     -0.227840      0.199118
      3.96978      6.34906     10.86133        -0.256787     -0.199917     -0.424889
     10.89068      4.48909      4.45528         0.030444     -0.041072      0.047505
      6.79196      4.48398      1.25929        -0.006386     -0.001556      0.000488
     12.43707      9.22099      7.52918        -0.016448     -0.014434      0.003123
      4.26321      9.97735      4.94836         0.010983     -0.013140     -0.016804
      4.15954      4.03145      7.08199        -0.239418     -0.102400      0.253591
     10.95089      5.86600      7.44441         0.095503      0.034643      0.004875
     11.82378      2.26066     10.31856         0.047024      0.037850      0.025287
      6.51978      1.86529      7.87639         0.000921     -0.000591     -0.000984
      8.14486     10.36240     10.45812         0.000412      0.000709      0.000427
      6.04620      3.82675     10.77932         0.000320     -0.003225      0.007453
      7.48357      5.07996      7.62871         0.003880      0.000710     -0.002244
      7.20430      7.17084     10.68085         0.000905      0.000265      0.003237
      5.19600      7.58895      7.57945         0.000885      0.001872     -0.002078
      9.58443      4.67354     10.60308        -0.000548     -0.001930      0.001205
      4.77106      9.49535     10.46892        -0.002118      0.003070      0.001847
      3.33010     13.21086      7.64212        -0.004830     -0.001932      0.001303
      9.92074      2.71212      7.75200        -0.004157      0.001074     -0.001413
      8.74357      8.38968      7.58094        -0.001836      0.001083      0.000022
     12.40642     11.66579     10.45649        -0.000543      0.002070      0.002426
      5.80666     13.13187     10.58894        -0.002757     -0.000823      0.000620
      6.23751     11.02179      7.50670        -0.002957      0.001891     -0.000627
      9.91273     11.72657      7.56250        -0.002771      0.002429      0.001869
      9.53091     13.86589     10.63450        -0.003683      0.002845     -0.001932
      7.89845      3.58247      9.37208         0.010462      0.002600     -0.008659
     11.28884     13.29219      8.85111         0.008220      0.001784     -0.004895
      4.44233     11.59465      9.25764         0.004453      0.013321     -0.003557
      6.83348      8.65053      8.90157         0.004836      0.000930      0.000150
      7.86478     12.44043      9.08936         0.007075     -0.007012     -0.002139
      4.24165     11.99118      1.58826        -0.001162      0.014603     -0.002384
      3.21677      3.60849      1.65782         0.002646     -0.015435     -0.002408
      9.76713      2.34317      1.23486        -0.003230      0.002761      0.002360
     10.58473     10.86060      1.18487         0.002166      0.013006      0.000868
      7.02072      8.97592      1.02700         0.003297      0.003092      0.008221
     11.14762      8.72779      4.49857         0.003296      0.008097     -0.003924
      7.53646      6.98480      4.40830        -0.000786      0.007533     -0.000032
     11.81494     12.99506      4.40528        -0.001764     -0.015980      0.001352
     11.07795      8.13606     10.54095         0.000445     -0.007028     -0.003409
      7.51441      2.94426      4.48768         0.000312      0.004952      0.001127
      7.93429     11.38919      4.16888         0.003683     -0.009796      0.001849
     10.28616      6.39207      1.38250        -0.005369     -0.010947     -0.007424
 -----------------------------------------------------------------------------------
    total drift:                               -0.015796      0.028254     -0.000602
```

The relaxation at 2 GPa is left out, since its atoms were still moving when it stopped, with a force of 360 meV/Å. Its last point was:

```
DAV:   9    -0.783153826867E+03   -0.56324E-06   -0.16076E-06  2488   0.588E-03
   1 F= -.78315383E+03 E0= -.78315383E+03  d E =-.988698E-21
  in kB      18.61964    18.97150    18.32417    -0.41874    -0.31714    -0.01796
```

The last point's cell, positions and forces are:

```
  volume of cell :     1504.38
      direct lattice vectors                 reciprocal lattice vectors
    10.055728083 -0.144680291 -0.059174847     0.099204435 -0.007567475 -0.022514915
     0.939843928 12.394684580 -0.024862571     0.001065089  0.080566910 -0.015989821
     2.910916556  2.350265483 12.036032872     0.000489936  0.000129220  0.082940130

 POSITION                                       TOTAL-FORCE (eV/Angst)
 -----------------------------------------------------------------------------------
     12.43555      2.93710     10.34415         0.173546      0.120178      0.076804
      4.71532      9.07890      4.14272        -0.085399      0.066973      0.050312
      3.11106      3.81067      7.55641        -0.068082     -0.034062      0.031680
     11.61992      6.19473      7.04758        -0.167289     -0.042016     -0.002792
      6.02277      5.28171      1.27279        -0.165505      0.240933      0.009221
     11.29941      3.75922      4.76695         0.232215     -0.225820      0.142016
      3.26776      5.90268      9.70590         0.126302      0.093831      0.212767
      2.73337      9.94455      7.66987        -0.044977     -0.077063     -0.043337
      3.60241      6.10776      4.54923        -0.029092      0.032460      0.011499
      5.97168      1.20970      1.68497        -0.039963      0.042165      0.027647
      4.40382      1.02185      5.00183        -0.087884      0.068129     -0.058582
      3.49249      7.28317      1.63680         0.076756     -0.213677      0.127396
      3.19232      8.17052      1.06808        -0.078357      0.216281     -0.128747
      4.33628      5.33463      4.28973         0.031245     -0.029741     -0.014274
      6.61758      0.58820      1.05180         0.028294     -0.036577     -0.025137
      3.79279      1.89206      4.72691         0.086890     -0.069445      0.055699
      3.79656      6.28368     10.59096        -0.124371     -0.098191     -0.215863
     10.60033      4.47836      4.32654        -0.235120      0.232035     -0.141936
      6.65141      4.38464      1.25001         0.155612     -0.239732     -0.008680
     12.01930      9.10324      7.25553         0.044415      0.077461      0.043436
      4.13275      9.75083      4.78719         0.084755     -0.069325     -0.050506
      4.00542      4.07590      6.98003         0.070780      0.032200     -0.037337
     10.56840      5.89343      7.14902         0.174351      0.037675      0.008483
     11.59394      2.32944      9.99475        -0.168768     -0.119542     -0.080050
      6.25718      1.98149      7.65019         0.000676      0.001770     -0.000506
      7.89387     10.17030     10.21643         0.000987     -0.001756     -0.000279
      5.81485      3.81713     10.58985         0.003408      0.001369     -0.003196
      7.21812      5.13800      7.41432         0.001723     -0.000325     -0.001675
      6.97744      7.04228     10.40543         0.000248     -0.001059     -0.000910
      4.91202      7.50395      7.29470         0.002488     -0.003140     -0.002305
      9.39009      4.67567     10.38493         0.002060     -0.001251      0.000517
      4.54876      9.30402     10.21580         0.000838     -0.000865      0.001204
      3.18827     13.13526      7.51076        -0.001251      0.000039      0.001470
      9.65180      2.85074      7.47582         0.002049      0.000112      0.002300
      8.48934      8.34977      7.26931        -0.000108      0.000113      0.000769
     12.03587     11.46001     10.20924         0.001881     -0.001945     -0.000425
      5.58589     12.91422     10.45747         0.001710     -0.003527     -0.000257
      5.98631     10.90115      7.28716        -0.001683     -0.001879      0.000351
      9.61343     11.61853      7.32997         0.000497     -0.000992      0.000878
      9.25733     13.67075     10.47229         0.002451     -0.000136     -0.002000
      7.65714      3.65060      9.15979        -0.004382      0.000470      0.002373
     10.98321     13.16054      8.64628         0.003796     -0.000688      0.000655
      4.22253     11.43306      9.07566         0.000803      0.004022      0.009252
      6.58564      8.51087      8.61367         0.003515     -0.002585      0.000640
      7.60581     12.26930      8.90548         0.001853      0.000408      0.003566
      4.14782     11.68201      1.69198        -0.003038      0.000210      0.002331
      3.12331      3.45219      1.69504        -0.006357      0.000420      0.000724
      9.52924      2.27019      1.14106        -0.002249      0.002666     -0.008447
     10.33733     10.65006      1.15952         0.002193     -0.004893     -0.002669
      6.86454      8.72408      1.04191         0.002273      0.000314      0.001873
     10.98724      8.45187      4.26558         0.001943      0.005102     -0.001201
      7.45079      6.74252      4.24358        -0.003321     -0.005930      0.001913
     11.57979     12.65142      4.29456        -0.002839      0.002459     -0.002361
     10.76033      8.01237     10.18890         0.002533     -0.002849     -0.001483
      7.41540      2.80799      4.37302        -0.004164      0.002682      0.001788
      7.78777     10.99683      4.10311         0.001285      0.002556      0.000525
     10.07725      6.17456      1.27350        -0.002170      0.003980      0.004866
 -----------------------------------------------------------------------------------
    total drift:                               -0.030588      0.015590     -0.002501
```

### How far to trust it

These runs follow this polymorph alone, in its own cell and symmetry, so they would miss most transitions. These gaps are those of r²SCAN+rVV10, which are usually too small, so their changes mean more than their sizes.

These runs' unstrained cell had stopped short of its minimum: a later relaxation ended slightly lower, with some atoms well away from their places here. So the values may be off by more than their error bars or ranges, most of all for the softest strains.

## Optical properties of Zr5Se4Xe12N24Cl12 in polymorph S41

It is one ordered structure, in space group P1.

#### Set-up

The cell has 57 atoms, and these vectors in Å, which fix the axes x, y and z and all fractional coordinates: a₁ = (10.4466, -0.0047, -0.0174); a₂ = (1.1680, 13.2918, 0.0189); a₃ = (3.1538, 2.5657, 13.0742). The ground state is that of r²SCAN+rVV10 in VASP, at 600 eV on a 2×2×2 mesh, with 384 valence electrons.

```
       N       E                     dE             d eps       ncg     rms          rms(c)
DAV:   1    -0.784938624230E+03   -0.78494E+03   -0.12448E+01  4755   0.124E+01    0.395E+00
DAV:   2    -0.784620116198E+03    0.31851E+00   -0.80376E-01  5460   0.282E+00    0.235E+00
DAV:   3    -0.784618154285E+03    0.19619E-02   -0.17471E-01  5640   0.104E+00    0.125E+00
DAV:   4    -0.784616242308E+03    0.19120E-02   -0.34813E-02  6030   0.501E-01    0.289E-01
DAV:   5    -0.784615688834E+03    0.55347E-03   -0.85178E-03  5685   0.216E-01    0.134E-01
DAV:   6    -0.784615368036E+03    0.32080E-03   -0.12249E-03  5490   0.941E-02    0.782E-02
DAV:   7    -0.784614990700E+03    0.37734E-03   -0.40857E-04  5310   0.734E-02    0.190E-02
DAV:   8    -0.784614931760E+03    0.58940E-04   -0.33441E-04  4995   0.378E-02    0.207E-02
DAV:   9    -0.784614901935E+03    0.29825E-04   -0.81762E-05  4695   0.278E-02    0.926E-03
DAV:  10    -0.784614875281E+03    0.26654E-04   -0.41067E-05  3885   0.277E-02    0.630E-03
DAV:  11    -0.784614879562E+03   -0.42812E-05   -0.63329E-05  3465   0.165E-02
   1 F= -.78461488E+03 E0= -.78461488E+03  d E =-.865298E-27
```

Its density was then held while many empty bands were found on other meshes. ε₂ is the sum of the squared dipoles of all the vertical transitions at each energy, integrated by tetrahedra, and ε₁ follows from it by the Kramers–Kronig relation. This treats electrons and holes as independent, so it has no excitons, no local fields and no transitions that need a phonon. These are the optical run's main settings.

```
ENCUT = 600
NBANDS = 684
ISMEAR = -5
SIGMA = 0.03
METAGGA = R2SCAN
LUSE_VDW = True
BPARAM = 11.95
CPARAM = 0.0093
ICHARG = 11
LOPTICS = True
OMEGAMAX = 120
NEDOS = 12001
CSHIFT = 1e-06
```

#### Convergence

On the 2×2×2 mesh VASP's real part begins with the static tensor:

```
  frequency dependent      REAL DIELECTRIC FUNCTION (independent particle, no local field effects) density-density
     E(ev)        X           Y           Z          XY          YZ          ZX
    0.000000    3.244764    3.034576    2.984861    0.091495    0.083760   -0.032790
```

On the 3×2×2 mesh VASP's real part begins with the static tensor:

```
  frequency dependent      REAL DIELECTRIC FUNCTION (independent particle, no local field effects) density-density
     E(ev)        X           Y           Z          XY          YZ          ZX
    0.000000    3.315064    3.091748    3.046289    0.108511    0.092603   -0.018353
```

| Mesh | Distinct points | Bands | Complete to (eV) | Least direct gap (eV) | ε₁(0) along x | Along y | Along z | Mean |
| --- | --- | --- | --- | --- | --- | --- | --- | --- |
| 2×2×2 | 8 | 720 | 25.17 | 2.123 | 3.245 | 3.035 | 2.985 | 3.088 |
| 3×2×2 | 8 | 720 | 25.15 | 2.166 | 3.315 | 3.092 | 3.046 | 3.151 |

A run is complete up to its top band's lowest level, measured from the valence top. VASP rounds the number of bands up to suit its processors, so two meshes can have unlike numbers. The finer mesh is the one used from here on. As a check, the static limit was also summed directly from the dipoles at the mesh's points, as ε = 1 + (8π e²/V) Σ w r²/ΔE, where r² is the squared dipole as a mean over x, y and z, with e² = 14.400 eV Å, V = 1815.65 Å³ and w each point's weight with its spins. That gives 3.078, against 3.151 from VASP. Up to 23 eV, where both runs are complete, this sum is 3.031 on the coarser mesh and 3.029 on the finer. The table shows how this sum and the oscillator strengths build up with the transitions' energy.

| Up to (eV) | ε₁(0) so far | Electrons' worth of strength |
| --- | --- | --- |
| 3 | 1.115 | 1.09 |
| 4 | 1.280 | 3.78 |
| 5 | 1.467 | 8.90 |
| 6 | 1.633 | 15.54 |
| 7 | 1.780 | 23.59 |
| 8 | 1.886 | 31.47 |
| 9 | 1.996 | 41.88 |
| 10 | 2.166 | 62.36 |
| 12 | 2.564 | 123.73 |
| 14 | 2.795 | 174.27 |
| 16 | 2.903 | 205.81 |
| 18 | 2.962 | 228.11 |
| 20 | 2.998 | 245.10 |
| 22 | 3.021 | 258.46 |
| 24 | 3.036 | 268.81 |
| 26 | 3.048 | 278.32 |
| 28 | 3.055 | 285.54 |
| 30 | 3.060 | 290.23 |
| all | 3.078 | 317.84 |

A complete set of bands would give about the cell's 384 electrons, so 66 are missing, all in transitions above 25.15 eV. One electron's strength at the energy ΔE adds (4π e² ħ²/mV)/ΔE² = 0.76 eV²/ΔE² to the static permittivity. So the permittivity here is too low, by at most 66 × 0.76/25.15² = 0.08, and by less as far as those transitions lie higher.

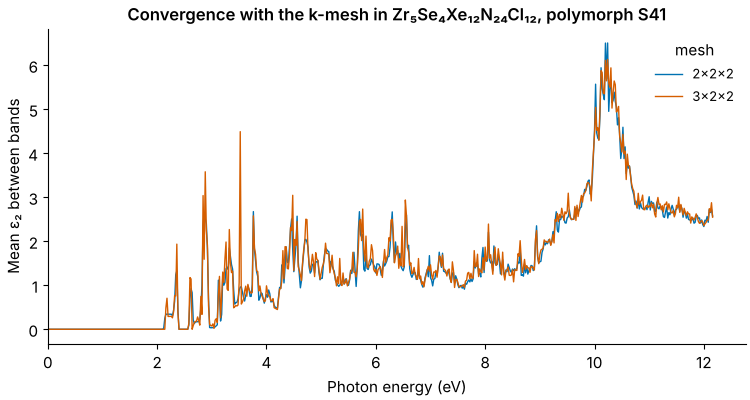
The mean ε₂ of transitions between bands on each k-mesh, as calculated, with no shift and no further smoothing.

#### The gap

The band edges were sought on the finer mesh and in a further run at the held density, at Γ and at the band edges' own points. These are VASP's levels in eV round the gap, where the edges and the least direct gap lie.

```
 k-point     1 :       0.3333    0.0000    0.5000
  band No.  band energies     occupation
    191      -1.8293      2.00000
    192      -1.6859      2.00000
    193       0.4800      0.00000
    194       0.9285      0.00000
```

So r²SCAN+rVV10 has the valence top at (0.333, 0, 0.5) and the conduction bottom at (0.333, 0, 0.5), and its gap is 0.4800 − (-1.6859) = 2.166 eV. The least direct gap is 2.166 eV, at (0.333, 0, 0.5).

A semilocal functional tends to make gaps too narrow, so the levels were calculated again in the hybrid HSE06. A gap needs fewer k-points than a spectrum does. It was run at 500 eV on a 2×1×1 mesh, with the band edges' own points added at no weight where the mesh lacks them. r²SCAN was run first with the same settings and no rVV10, to give the starting orbitals and a gap to compare with.

```
 k-point     3 :       0.3333    0.0000    0.5000
  band No.  band energies     occupation
    191      -1.8203      2.00000
    192      -1.6776      2.00000
    193       0.4935      0.00000
    194       0.9420      0.00000
 k-point     2 :       0.5000    0.0000    0.0000
  band No.  band energies     occupation
    191      -1.8278      2.00000
    192      -1.6799      2.00000
    193       0.4664      0.00000
    194       0.9880      0.00000
```

Its gap is 0.4664 − (-1.6776) = 2.144 eV, and its least direct gap among these few points 2.146 eV. The hybrid then took these settings and cycles.

```
ENCUT = 500
NBANDS = 216
GGA = PE
LHFCALC = True
HFSCREEN = 0.20787
PRECFOCK = Fast
```

```
       N       E                     dE             d eps       ncg     rms          rms(c)
DAV:   1    -0.391400105224E+03   -0.39140E+03   -0.13177E+01  2048   0.102E+01    0.745E+00
DAV:   2    -0.391495383914E+03   -0.95279E-01   -0.34665E-01  2232   0.180E+00    0.605E+00
DAV:   3    -0.391497088931E+03   -0.17050E-02   -0.41402E-02  2272   0.597E-01    0.466E+00
DAV:   4    -0.391499735921E+03   -0.26470E-02   -0.15195E-02  2136   0.302E-01    0.353E+00
DAV:   5    -0.391503489388E+03   -0.37535E-02   -0.51340E-03  1656   0.193E-01    0.265E+00
DAV:   6    -0.391506301424E+03   -0.28120E-02   -0.25617E-03  1280   0.153E-01    0.199E+00
DAV:   7    -0.391508262829E+03   -0.19614E-02   -0.17341E-03  1120   0.133E-01    0.148E+00
DAV:   8    -0.391509715323E+03   -0.14525E-02   -0.11421E-03  1144   0.133E-01    0.111E+00
DAV:   9    -0.391510947454E+03   -0.12321E-02   -0.96898E-04  1088   0.118E-01    0.836E-01
DAV:  10    -0.391511827551E+03   -0.88010E-03   -0.70432E-04  1064   0.110E-01    0.628E-01
DAV:  11    -0.391512306194E+03   -0.47864E-03   -0.42545E-04  1064   0.867E-02
   1 F= -.39151231E+03 E0= -.39151231E+03  d E =-.106995E-11
```

These are its levels at every point that was run.

```
 k-point     1 :       0.0000    0.0000    0.0000
  band No.  band energies     occupation
    191      -2.1363      2.00000
    192      -2.0576      2.00000
    193       0.7977      0.00000
    194       1.1563      0.00000
 k-point     2 :       0.5000    0.0000    0.0000
  band No.  band energies     occupation
    191      -2.2058      2.00000
    192      -2.0234      2.00000
    193       0.6881      0.00000
    194       1.2717      0.00000
 k-point     3 :       0.3333    0.0000    0.5000
  band No.  band energies     occupation
    191      -2.1889      2.00000
    192      -2.0219      2.00000
    193       0.7155      0.00000
    194       1.2225      0.00000
 k-point     4 :       0.3333    0.0000    0.0000
  band No.  band energies     occupation
    191      -2.1902      2.00000
    192      -2.0308      2.00000
    193       0.7157      0.00000
    194       1.2230      0.00000
```

The valence top lies at (0.333, 0, 0.5) and the conduction bottom at (0.5, 0, 0), so the gap is 0.6881 − (-2.0219) = 2.710 eV. Among these points the least direct gap is 2.712 eV, at (0.5, 0, 0). At the same settings the hybrid thus changes the gap by +0.566 eV. Those settings, with no rVV10, a lower cutoff and fewer points, take the gap from r²SCAN+rVV10's 2.166 to 2.144 eV, which no error bar here covers. Against the gap of the spectrum's own bands, HSE06's lies 2.7100 − 2.1659 = 0.5441 eV higher. Moving all their empty levels up by that puts their least direct gap at 2.166 + 0.544 = 2.71 eV.

For an error bar both were run again on a 1×1×1 mesh. First r²SCAN, then HSE06:

```
 k-point     2 :       0.3333    0.0000    0.5000
  band No.  band energies     occupation
    191      -1.8208      2.00000
    192      -1.6804      2.00000
    193       0.4899      0.00000
    194       0.9404      0.00000
```

```
 k-point     2 :       0.3333    0.0000    0.5000
  band No.  band energies     occupation
    191      -2.1911      2.00000
    192      -2.0224      2.00000
    193       0.7070      0.00000
    194       1.2225      0.00000
```

Here the gaps are 0.4899 − (-1.6804) = 2.170 eV and 0.7070 − (-2.0224) = 2.729 eV, so the hybrid's change is +0.559 eV. HSE06's gaps on the two meshes differ by |2.7100 − 2.7294| = 0.0194 eV.

Heavy atoms' orbitals make up part of the band edges, so r²SCAN was also run with spinors and spin–orbit coupling, self-consistently on a 1×1×1 mesh with the band edges' own points added. Without the coupling it gave edges that are already printed above. These are the edges with it, where each level holds one electron.

```
 k-point     2 :       0.3333    0.0000    0.5000
  band No.  band energies     occupation
    381      -1.8091      1.00000
    382      -1.8068      1.00000
    383      -1.6419      1.00000
    384      -1.6405      1.00000
    385       0.4932      0.00000
    386       0.4934      0.00000
    387       0.9433      0.00000
    388       0.9437      0.00000
 k-point     3 :       0.3333    0.0000    0.0000
  band No.  band energies     occupation
    381      -1.8063      1.00000
    382      -1.8043      1.00000
    383      -1.6523      1.00000
    384      -1.6499      1.00000
    385       0.4931      0.00000
    386       0.4934      0.00000
    387       0.9437      0.00000
    388       0.9442      0.00000
```

The gap goes from 0.4899 − (-1.6804) = 2.170 eV to 0.4931 − (-1.6405) = 2.134 eV, a change of -0.037 eV. Added to HSE06's gap, that gives 2.67 eV. The spectrum below leaves the coupling out.

#### Which transitions are allowed

A transition's oscillator strength along an axis is f = ΔE |r|² / (ħ²/2m), with r the dipole between its two states, read from VASP's file WAVEDER. It is added up over degenerate levels, for one spin. ħ²/2m is 3.810 eV Å². Here and below, physical constants are CODATA's. V1 is the highest filled band and C1 the lowest empty one. Here a transition counts as allowed if f reaches 0.05 along some axis, as forbidden if it stays under 0.001, and as weak in between. These are the lowest at the points of the further run, among those from at most the 11 highest filled bands to at most the 7 lowest empty ones, with r²SCAN+rVV10's own energies.

At (0.333, 0, 0.5):

| ΔE (eV) | From | To | r² along x, y, z (Å²) | f along x | f along y | f along z | Kind |
| --- | --- | --- | --- | --- | --- | --- | --- |
| 2.166 | V1 (Se p 75%) | C1 (Zr d 73% and Se p 12%) | 0.0038, 0.0809, 0.1728 | 0.0022 | 0.0460 | 0.0983 | allowed |
| 2.309 | V2 (Se p 65%, Cl p 18% and Zr d 12%) | C1 (Zr d 73% and Se p 12%) | 0.0242, 0.0204, 0.0168 | 0.0147 | 0.0124 | 0.0102 | weak |
| 2.355 | V3 (Se p 73% and Cl p 12%) | C1 (Zr d 73% and Se p 12%) | 0.0546, 0.0965, 0.1099 | 0.0338 | 0.0596 | 0.0679 | allowed |
| 2.614 | V1 (Se p 75%) | C2 (Zr d 85%) | 0.1621, 0.0471, 0.0101 | 0.1112 | 0.0323 | 0.0069 | allowed |
| 2.758 | V2 (Se p 65%, Cl p 18% and Zr d 12%) | C2 (Zr d 85%) | 0.0756, 0.0003, 0.0005 | 0.0547 | 0.0002 | 0.0004 | allowed |
| 2.803 | V3 (Se p 73% and Cl p 12%) | C2 (Zr d 85%) | 0.1003, 0.0005, 0.0072 | 0.0738 | 0.0004 | 0.0053 | allowed |
| 2.814 | V4 (Se p 52%, Cl p 23% and Xe p 13%) | C1 (Zr d 73% and Se p 12%) | 0.0570, 0.0056, 0.0040 | 0.0421 | 0.0041 | 0.0029 | weak |
| 2.845 | V5 (Se p 57%, Cl p 14% and Zr d 12%) | C1 (Zr d 73% and Se p 12%) | 0.7977, 0.0316, 0.0070 | 0.5956 | 0.0236 | 0.0052 | allowed |
| 2.876 | V1 (Se p 75%) | C3 (Zr d 79%) | 0.0194, 0.0210, 0.0001 | 0.0147 | 0.0159 | 0.0001 | weak |
| 2.884 | V6 (Se p 44%, Cl p 31% and Xe p 12%) | C1 (Zr d 73% and Se p 12%) | 0.2763, 0.0088, 0.0056 | 0.2092 | 0.0067 | 0.0043 | allowed |
| 2.914 | V7 (Se p 51%, Cl p 18%, Zr d 13% and Xe p 12%) | C1 (Zr d 73% and Se p 12%) | 0.1325, 0.0145, 0.0007 | 0.1014 | 0.0111 | 0.0005 | allowed |
| 3.020 | V2 (Se p 65%, Cl p 18% and Zr d 12%) | C3 (Zr d 79%) | 0.0003, 0.0001, 0.0063 | 0.0002 | 0.0001 | 0.0050 | weak |

At (0.333, 0, 0):

| ΔE (eV) | From | To | r² along x, y, z (Å²) | f along x | f along y | f along z | Kind |
| --- | --- | --- | --- | --- | --- | --- | --- |
| 2.175 | V1 (Se p 77%) | C1 (Zr d 73% and Se p 12%) | 0.0033, 0.0709, 0.1501 | 0.0019 | 0.0405 | 0.0857 | allowed |
| 2.307 | V2 (Se p 64%, Cl p 19% and Zr d 12%) | C1 (Zr d 73% and Se p 12%) | 0.0340, 0.0145, 0.0106 | 0.0206 | 0.0088 | 0.0064 | weak |
| 2.354 | V3 (Se p 74% and Cl p 11%) | C1 (Zr d 73% and Se p 12%) | 0.0450, 0.1099, 0.1261 | 0.0278 | 0.0679 | 0.0779 | allowed |
| 2.624 | V1 (Se p 77%) | C2 (Zr d 85%) | 0.1850, 0.0495, 0.0117 | 0.1274 | 0.0341 | 0.0080 | allowed |
| 2.756 | V2 (Se p 64%, Cl p 19% and Zr d 12%) | C2 (Zr d 85%) | 0.0396, 0.0000, 0.0004 | 0.0287 | 0.0000 | 0.0003 | weak |
| 2.801 | V4 (Se p 46%, Cl p 26% and Xe p 20%) | C1 (Zr d 73% and Se p 12%) | 0.0131, 0.0042, 0.0020 | 0.0096 | 0.0031 | 0.0015 | weak |
| 2.803 | V3 (Se p 74% and Cl p 11%) | C2 (Zr d 85%) | 0.1149, 0.0007, 0.0064 | 0.0846 | 0.0005 | 0.0047 | allowed |
| 2.843 | V5 (Se p 55%, Cl p 16% and Zr d 11%) | C1 (Zr d 73% and Se p 12%) | 0.7857, 0.0352, 0.0085 | 0.5864 | 0.0262 | 0.0063 | allowed |
| 2.882 | V6 (Se p 49%, Cl p 24% and Xe p 12%) | C1 (Zr d 73% and Se p 12%) | 0.4485, 0.0182, 0.0078 | 0.3392 | 0.0138 | 0.0059 | allowed |
| 2.886 | V1 (Se p 77%) | C3 (Zr d 79%) | 0.0178, 0.0207, 0.0003 | 0.0135 | 0.0157 | 0.0002 | weak |
| 2.904 | V7 (Se p 51%, Cl p 17%, Xe p 14% and Zr d 13%) | C1 (Zr d 73% and Se p 12%) | 0.0059, 0.0014, 0.0012 | 0.0045 | 0.0011 | 0.0009 | weak |
| 3.018 | V2 (Se p 64%, Cl p 19% and Zr d 12%) | C3 (Zr d 79%) | 0.0033, 0.0000, 0.0054 | 0.0026 | 0.0000 | 0.0043 | weak |

At Γ:

| ΔE (eV) | From | To | r² along x, y, z (Å²) | f along x | f along y | f along z | Kind |
| --- | --- | --- | --- | --- | --- | --- | --- |
| 2.278 | V1 (Se p 74%) | C1 (Zr d 76% and Se p 11%) | 0.0628, 0.0502, 0.1768 | 0.0376 | 0.0301 | 0.1057 | allowed |
| 2.355 | V2 (Se p 75% and Cl p 12%) | C1 (Zr d 76% and Se p 11%) | 0.1627, 0.1392, 0.1452 | 0.1005 | 0.0860 | 0.0897 | allowed |
| 2.385 | V3 (Se p 64%, Cl p 20% and Zr d 12%) | C1 (Zr d 76% and Se p 11%) | 0.0003, 0.0000, 0.0000 | 0.0002 | 0.0000 | 0.0000 | forbidden |
| 2.584 | V1 (Se p 74%) | C2 (Zr d 86%) | 0.1510, 0.0485, 0.0043 | 0.1024 | 0.0329 | 0.0029 | allowed |
| 2.661 | V2 (Se p 75% and Cl p 12%) | C2 (Zr d 86%) | 0.1245, 0.0038, 0.0012 | 0.0869 | 0.0026 | 0.0009 | allowed |
| 2.691 | V3 (Se p 64%, Cl p 20% and Zr d 12%) | C2 (Zr d 86%) | 0.0000, 0.0000, 0.0000 | 0.0000 | 0.0000 | 0.0000 | forbidden |
| 2.895 | V4 (Se p 43%, Cl p 25% and Xe p 24%) | C1 (Zr d 76% and Se p 11%) | 0.0450, 0.0214, 0.0017 | 0.0342 | 0.0162 | 0.0013 | weak |
| 2.925 | V5 (Se p 57%, Zr d 13% and Cl p 10%) | C1 (Zr d 76% and Se p 11%) | 1.0323, 0.0342, 0.0129 | 0.7926 | 0.0263 | 0.0099 | allowed |
| 2.938 | V6 (Se p 46%, Cl p 29% and Xe p 14%) | C1 (Zr d 76% and Se p 11%) | 0.0026, 0.0012, 0.0006 | 0.0020 | 0.0009 | 0.0004 | weak |
| 3.032 | V7 (Se p 46%, Cl p 20%, Zr d 15% and Xe p 15%) | C1 (Zr d 76% and Se p 11%) | 0.0082, 0.0008, 0.0001 | 0.0066 | 0.0006 | 0.0001 | weak |
| 3.090 | V1 (Se p 74%) | C3 (Zr d 82%) | 0.0000, 0.0003, 0.0000 | 0.0000 | 0.0003 | 0.0000 | forbidden |
| 3.122 | V1 (Se p 74%) | C4 (Zr d 74% and Se p 13%) | 0.0105, 0.0964, 0.0322 | 0.0086 | 0.0790 | 0.0264 | allowed |

The lowest transition, at (0.333, 0, 0.5), goes from Se p 75% to Zr d 73% and Se p 12%. It is allowed, with f = 0.098 along z.

#### The spectrum

These are rows of VASP's imaginary part, every 0.1 eV and then every 0.5, on the 3×2×2 mesh, from just under the gap, before any shift.

```
  frequency dependent IMAGINARY DIELECTRIC FUNCTION (independent particle, no local field effects) density-density
     E(ev)      X         Y         Z        XY        YZ        ZX
    1.900000    0.000000    0.000000    0.000000    0.000000    0.000000    0.000000
    2.000000    0.000000    0.000000    0.000000    0.000000    0.000000    0.000000
    2.100000    0.000000    0.000000    0.000000    0.000000    0.000000    0.000000
    2.200000    0.105524    0.217447    0.551625   -0.031269    0.343318   -0.080257
    2.300000    0.032484    0.024636    0.077313   -0.017694    0.043144   -0.036830
    2.400000    0.000000    0.000000    0.000000    0.000000    0.000000    0.000000
    2.500000    0.000000    0.000000    0.000000    0.000000    0.000000    0.000000
    2.600000    2.353582    0.798548    0.118085    1.363721   -0.301234   -0.520651
    2.700000    0.504117    0.020328    0.011043   -0.071146    0.001974   -0.002702
    2.800000    3.538699    0.029500    0.222711   -0.315790   -0.078999    0.883778
    2.900000    5.699201    0.312001    0.089656    1.229165   -0.148912   -0.678388
    3.000000    0.184141    0.035843    0.003203    0.068699   -0.004911   -0.018445
    3.100000    0.332004    0.036650    0.178674   -0.007210    0.055742   -0.078303
    3.200000    2.151823    0.696627    0.383749    1.086844    0.390633    0.445563
    3.300000    1.401316    0.202497    0.367872    0.263090    0.062695   -0.353383
    3.400000    0.962832    0.297840    0.207027    0.191605    0.212921    0.063494
    3.500000    1.698563    2.017887    0.615137    1.276152    0.845495    0.768531
    3.600000    1.139896    0.640135    0.446536   -0.476586    0.039430   -0.402397
    3.700000    0.905749    0.397073    0.803750   -0.125459    0.071438   -0.474109
    3.800000    0.926511    3.275769    1.841881    0.237171    1.481077    0.057236
    3.900000    0.583628    1.071868    0.609717   -0.233246    0.297961   -0.250862
    4.000000    0.858465    1.936374    0.872730   -0.393315   -0.148989   -0.276373
    4.100000    0.512893    0.904590    0.725038    0.057250   -0.000938    0.095480
    4.200000    0.263075    0.616759    0.323861   -0.075604   -0.031691   -0.045950
    4.300000    1.677629    2.343597    2.504787   -0.267494   -0.782486    0.907802
    4.400000    1.130529    2.399595    1.591263    0.351841   -0.711197   -0.338705
    4.500000    1.247028    1.236189    1.136678   -0.246463   -0.440147    0.285420
    4.600000    1.562228    0.728061    0.995840   -0.122858    0.000267   -0.136271
    4.700000    1.708146    1.295237    3.153613    0.222232   -0.243448   -0.341574
    4.800000    1.424347    0.943319    1.691117   -0.072668   -0.039930    0.269137
    4.900000    3.175872    0.998491    1.667536    0.237155    0.206741   -0.002758
    5.000000    1.290800    0.881653    1.289031   -0.039610    0.192816   -0.027927
    5.100000    1.168153    1.121243    1.527805    0.008941    0.235781   -0.311813
    5.200000    2.238915    1.395706    1.496781    0.035193   -0.036067    0.007368
    5.300000    1.459060    1.038644    1.477226    0.354349    0.182702    0.279721
    5.400000    1.823565    1.129366    1.277234    0.057739   -0.060241    0.219863
    5.500000    0.886313    1.064757    1.196307   -0.059776   -0.075346   -0.128995
    5.600000    1.245330    1.062358    0.934249   -0.320574    0.536963   -0.335857
    5.700000    1.962928    4.251969    2.367409   -0.908313    1.814635   -0.610651
    5.800000    1.632783    1.271349    1.173978    0.603955    0.208785   -0.252144
    5.900000    1.573107    1.364791    1.750839    0.092392    0.043044    0.048628
    6.000000    1.423000    1.667858    1.254886    0.478672    0.201146    0.007812
    6.100000    1.414128    1.297009    1.188159    0.004282   -0.134196   -0.144134
    6.200000    1.103460    2.248166    1.646453   -0.040535   -0.418077   -0.124812
    6.300000    4.326070    1.960329    1.550572   -0.917997   -0.041570    0.152214
    6.400000    1.800955    2.373710    2.082156   -0.318677   -0.118992   -0.172874
    6.500000    1.316179    1.535619    1.652620   -0.278641    0.220945   -0.008631
    6.600000    0.982096    2.634056    2.087601   -0.280927   -0.445537   -0.021961
    6.700000    1.037745    1.650375    1.403377    0.058352   -0.193914   -0.123035
    6.800000    0.880595    1.560765    1.030162   -0.247821    0.018034   -0.006395
    6.900000    0.956943    1.056028    1.004195   -0.016298    0.058834   -0.038560
    7.000000    1.444672    1.450669    2.356982   -0.303616    0.254592   -0.065706
    7.100000    1.024457    1.386844    1.418729    0.121819    0.349018    0.170052
    7.200000    1.128370    1.818503    1.739108   -0.192930    0.411608   -0.346655
    7.300000    1.413960    1.220388    1.475442    0.045356    0.466388   -0.321895
    7.400000    1.515357    1.434353    1.302084   -0.629206    0.043384    0.139342
    7.500000    1.067832    1.042921    1.240760    0.204280    0.289906    0.113826
    7.600000    1.186454    0.870594    1.002223    0.053040   -0.063973    0.098179
    7.700000    1.378969    1.222384    1.204547   -0.024267    0.096810    0.063723
    7.800000    2.763237    2.295294    1.947420   -0.151804   -0.089561    0.610286
    7.900000    1.579148    1.283580    1.833889   -0.194659    0.013913    0.004127
    8.000000    3.334620    1.023104    1.620946    0.226385    0.060699   -1.025220
    8.100000    1.926744    1.550493    1.751372   -0.232722   -0.282196   -0.380116
    8.200000    0.920440    1.376699    1.670004   -0.169958   -0.332437    0.103354
    8.300000    0.722571    0.990346    1.070937   -0.127035   -0.280450   -0.017238
    8.400000    1.062408    1.376082    1.349794    0.036261   -0.074716    0.253830
    8.500000    0.863060    1.886954    1.804067   -0.072063   -0.697491   -0.096278
    8.600000    1.035640    2.263002    2.194295   -0.183820   -1.088913    0.234592
    8.700000    0.828233    1.510531    1.313102   -0.019996   -0.274648    0.013250
    8.800000    1.327997    1.573832    1.245327   -0.007258   -0.205218   -0.068789
    8.900000    1.127823    1.607435    1.333047   -0.158686   -0.008604   -0.039268
    9.000000    1.376189    2.293368    1.421682   -0.130483    0.056156   -0.072056
    9.100000    1.837154    1.941908    2.133250    0.096680   -0.125130    0.089744
    9.200000    1.879860    1.835209    2.148468   -0.160619   -0.012906   -0.040802
    9.300000    2.650731    2.241846    2.124206    0.425428    0.370447    0.286080
    9.400000    2.679249    2.962853    3.091789   -0.048091   -0.150042    0.063209
    9.500000    2.554655    2.798484    3.076195   -0.321124    0.353728    0.060238
    9.600000    2.743790    2.452749    2.598116   -0.153309   -0.099096   -0.229104
    9.700000    2.472537    2.533678    2.339283    0.159593    0.089451    0.091646
    9.800000    3.067832    2.729144    2.961417    0.047000    0.277758   -0.007914
    9.900000    2.851511    5.195893    2.888642   -0.561753    0.207771   -0.091732
   10.000000    3.732007    5.092614    4.053578   -0.309670    0.339293    0.055678
   10.100000    3.592173    7.371161    4.615541   -1.381966    0.009289   -0.203081
   10.200000    4.657044    8.721634    5.470462    0.590440   -0.418870   -0.576539
   10.300000    5.315300    7.201074    7.735853   -0.310201    2.650158   -0.979576
   10.400000    4.037145    6.037275    4.733775   -0.010908    0.777874    0.058332
   10.500000    3.329769    4.398332    3.974027   -0.362202   -0.058278    0.036321
   10.600000    3.592270    5.224482    4.379665   -0.209694   -1.223475    0.296911
   10.700000    3.004344    3.078146    3.279056   -0.172992    0.010122   -0.013030
   10.800000    3.117705    3.243822    3.247835    0.153262   -0.192499   -0.189246
   10.900000    2.990567    2.820205    2.710896    0.245540   -0.048076    0.198901
   11.000000    2.864160    2.546541    2.832540   -0.016780    0.038996    0.064208
   11.100000    2.653302    3.019392    2.603564    0.204812    0.030182    0.068555
   11.200000    3.043412    2.576081    2.785094    0.146280    0.112054   -0.085651
   11.300000    2.640344    2.883567    2.853077    0.017956   -0.192491    0.133581
   11.400000    2.597343    2.581512    2.630533    0.044915   -0.243703    0.121327
   11.500000    2.719530    3.013537    2.682613    0.164980   -0.019231    0.016059
   11.600000    2.505701    2.769837    2.811662    0.122531   -0.010686    0.095558
   11.700000    2.367347    2.568151    2.767252   -0.034489   -0.057019   -0.037781
   11.800000    2.462123    2.633494    2.447626    0.104840    0.054614    0.231939
   11.900000    2.268097    2.418472    2.487373   -0.005134   -0.039975    0.001011
   12.000000    2.227491    2.527332    2.367196   -0.064127    0.197383   -0.104869
   12.100000    2.734876    3.121854    2.708648   -0.030631   -0.026500   -0.045869
   12.500000    7.669369    3.406292    4.604689    0.323181    0.346823   -0.736690
   13.000000    1.889647    2.207162    1.955879   -0.126144   -0.067690    0.053800
   13.500000    1.860772    1.834816    1.624821   -0.021391   -0.025500    0.105554
   14.000000    1.729020    1.670814    1.657849    0.036798    0.020939    0.050770
   14.500000    1.531072    1.369135    1.400940   -0.028017    0.001094   -0.001496
   15.000000    1.287583    1.274155    1.257446   -0.038290   -0.022998   -0.043590
   15.500000    1.091462    1.023709    1.084487   -0.040025    0.032020    0.018974
   16.000000    0.845288    0.918817    0.930634    0.002625    0.047411   -0.001022
   16.500000    0.836563    0.859863    0.847428   -0.018933    0.058881    0.019891
   17.000000    0.765645    0.853107    0.767236   -0.027843    0.032125    0.018776
   17.500000    0.675530    0.750647    0.695759    0.013268    0.021618   -0.009232
   18.000000    0.619874    0.611482    0.619716   -0.007891    0.046201   -0.029074
   18.500000    0.561148    0.521210    0.601079   -0.015219    0.017732   -0.057752
   19.000000    0.536519    0.529249    0.547718    0.006083    0.008148    0.011724
   19.500000    0.473500    0.461006    0.509584    0.011904    0.000609    0.004694
   20.000000    0.419081    0.443889    0.449800    0.029074   -0.000727   -0.013333
   20.500000    0.409306    0.433286    0.455095    0.024800   -0.020599    0.001794
   21.000000    0.354676    0.367084    0.368397    0.022810    0.004200    0.001565
   21.500000    0.343383    0.341206    0.357911    0.002117    0.022985    0.012595
   22.000000    0.310295    0.315241    0.315933    0.014088    0.014769    0.001926
   22.500000    0.293975    0.288586    0.294948   -0.006765   -0.002614   -0.003824
   23.000000    0.272298    0.268222    0.268386   -0.009940   -0.007725    0.005253
   23.500000    0.251954    0.261110    0.263219   -0.002589   -0.002017    0.002543
   24.000000    0.234885    0.254632    0.231426   -0.003388    0.002515    0.001933
```

Every transition under 30 eV was moved up by the 0.544 eV that brings the gap to HSE06's, with its dipole kept, and ε₁ was found again. That takes the mean static permittivity from 3.15 to 3.00, with principal values from 2.83 to 3.17.

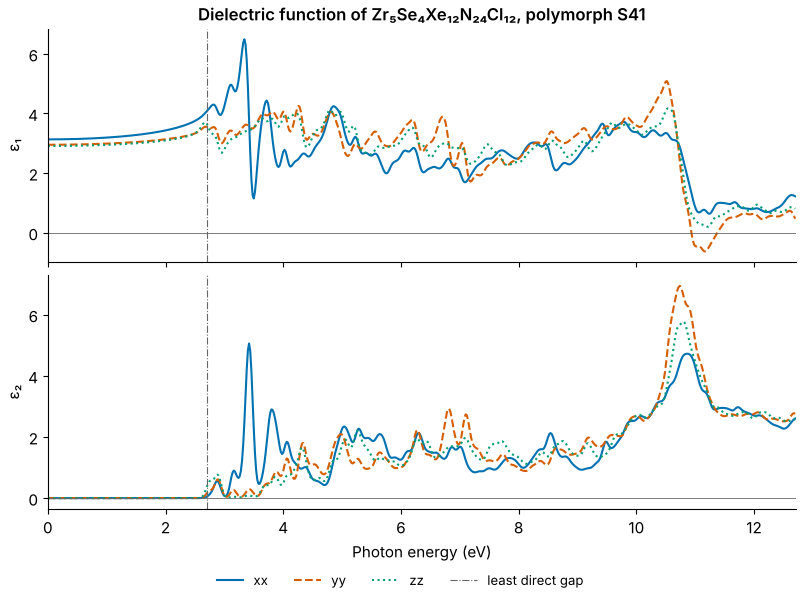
The real (top) and imaginary (bottom) diagonal parts of the dielectric tensor from independent transitions in r²SCAN+rVV10, moved up by 0.54 eV to HSE06's gap, smoothed by 0.05 eV.

The table gives the tensor that results, in the axes above, each value as a mean over 0.02 eV. The complex index is n + ik = √ε, the absorption coefficient is α = 4πk/λ, and the reflectance face on is |(√ε − 1)/(√ε + 1)|². In the table n, k and α are those of the mean of the tensor's diagonal, and R is the mean over its three principal polarisations.

| Energy (eV) | ε₁ xx | ε₁ yy | ε₁ zz | ε₁ xy | ε₁ xz | ε₁ yz | ε₂ xx | ε₂ yy | ε₂ zz | ε₂ xy | ε₂ xz | ε₂ yz | n | k | α (1/µm) | R (%) |
| --- | --- | --- | --- | --- | --- | --- | --- | --- | --- | --- | --- | --- | --- | --- | --- | --- |
| 0.0 | 3.13 | 2.95 | 2.91 | 0.09 | -0.02 | 0.08 | 0.00 | 0.00 | 0.00 | 0.00 | 0.00 | 0.00 | 1.731 | 0.000 | 0.00 | 7.2 |
| 0.5 | 3.15 | 2.96 | 2.92 | 0.09 | -0.02 | 0.08 | 0.00 | 0.00 | 0.00 | 0.00 | 0.00 | 0.00 | 1.734 | 0.000 | 0.00 | 7.2 |
| 1.0 | 3.19 | 2.99 | 2.95 | 0.10 | -0.02 | 0.09 | 0.00 | 0.00 | 0.00 | 0.00 | 0.00 | 0.00 | 1.744 | 0.000 | 0.00 | 7.3 |
| 1.5 | 3.28 | 3.04 | 3.00 | 0.11 | -0.02 | 0.10 | 0.00 | 0.00 | 0.00 | 0.00 | 0.00 | 0.00 | 1.763 | 0.000 | 0.00 | 7.6 |
| 1.8 | 3.36 | 3.09 | 3.05 | 0.12 | -0.02 | 0.11 | 0.00 | 0.00 | 0.00 | 0.00 | 0.00 | 0.00 | 1.780 | 0.000 | 0.00 | 7.9 |
| 1.9 | 3.39 | 3.11 | 3.07 | 0.13 | -0.02 | 0.12 | 0.00 | 0.00 | 0.00 | 0.00 | 0.00 | 0.00 | 1.787 | 0.000 | 0.00 | 8.0 |
| 2.0 | 3.43 | 3.13 | 3.10 | 0.14 | -0.03 | 0.12 | 0.00 | 0.00 | 0.00 | 0.00 | 0.00 | 0.00 | 1.794 | 0.000 | 0.00 | 8.1 |
| 2.1 | 3.48 | 3.16 | 3.12 | 0.14 | -0.03 | 0.13 | 0.00 | 0.00 | 0.00 | 0.00 | 0.00 | 0.00 | 1.804 | 0.000 | 0.00 | 8.2 |
| 2.2 | 3.53 | 3.19 | 3.16 | 0.15 | -0.03 | 0.15 | 0.00 | 0.00 | 0.00 | 0.00 | 0.00 | 0.00 | 1.814 | 0.000 | 0.00 | 8.4 |
| 2.3 | 3.59 | 3.22 | 3.20 | 0.16 | -0.03 | 0.16 | 0.00 | 0.00 | 0.00 | 0.00 | 0.00 | 0.00 | 1.826 | 0.000 | 0.00 | 8.5 |
| 2.4 | 3.66 | 3.27 | 3.25 | 0.17 | -0.03 | 0.19 | 0.00 | 0.00 | 0.00 | 0.00 | 0.00 | 0.00 | 1.842 | 0.000 | 0.00 | 8.8 |
| 2.5 | 3.75 | 3.33 | 3.33 | 0.19 | -0.04 | 0.23 | 0.00 | 0.00 | 0.00 | 0.00 | 0.00 | 0.00 | 1.862 | 0.000 | 0.00 | 9.1 |
| 2.6 | 3.87 | 3.43 | 3.48 | 0.21 | -0.04 | 0.32 | 0.00 | 0.00 | 0.00 | 0.00 | 0.00 | 0.00 | 1.895 | 0.000 | 0.00 | 9.5 |
| 2.7 | 4.09 | 3.79 | 4.21 | 0.27 | -0.03 | 0.79 | 0.00 | 0.00 | 0.00 | 0.00 | 0.00 | 0.00 | 2.007 | 0.000 | 0.00 | 11.1 |
| 2.8 | 4.30 | 3.49 | 3.24 | 0.35 | 0.02 | 0.20 | 0.17 | 0.18 | 0.53 | -0.09 | -0.18 | 0.31 | 1.919 | 0.076 | 2.17 | 10.0 |
| 2.9 | 3.78 | 3.20 | 2.97 | -0.35 | -0.73 | -0.13 | 1.19 | 1.75 | 2.14 | -0.51 | -0.59 | 1.94 | 1.877 | 0.451 | 13.26 | 12.5 |
| 3.0 | 4.24 | 3.15 | 2.87 | 0.37 | -0.09 | -0.28 | 0.00 | 0.00 | 0.00 | 0.00 | 0.00 | 0.00 | 1.849 | 0.000 | 0.00 | 8.8 |
| 3.1 | 5.21 | 3.54 | 3.14 | 0.71 | -0.25 | -0.19 | 0.00 | 0.00 | 0.00 | 0.00 | 0.00 | 0.00 | 1.991 | 0.000 | 0.00 | 10.7 |
| 3.2 | 4.40 | 3.14 | 3.19 | -0.17 | 0.09 | 0.10 | 0.18 | 0.01 | 0.00 | -0.04 | -0.02 | 0.00 | 1.891 | 0.017 | 0.56 | 9.4 |
| 3.3 | 5.65 | 3.49 | 3.35 | 0.52 | -0.10 | 0.03 | 0.64 | 0.01 | 0.02 | -0.01 | 0.01 | -0.01 | 2.041 | 0.054 | 1.82 | 11.5 |
| 3.4 | 6.13 | 3.71 | 3.45 | 0.74 | -0.41 | 0.06 | 5.32 | 0.27 | 0.07 | 1.16 | -0.58 | -0.13 | 2.150 | 0.439 | 15.13 | 15.0 |
| 3.5 | 0.08 | 3.45 | 3.50 | -0.68 | 0.46 | 0.30 | 0.52 | 0.06 | 0.01 | 0.14 | -0.06 | -0.01 | 1.532 | 0.064 | 2.28 | 14.5 |
| 3.6 | 3.47 | 3.84 | 3.77 | -0.10 | 0.16 | 0.39 | 0.43 | 0.02 | 0.05 | 0.01 | 0.11 | 0.00 | 1.923 | 0.043 | 1.59 | 10.0 |
| 3.7 | 4.44 | 3.66 | 3.34 | 1.04 | 0.69 | -0.10 | 0.76 | 0.28 | 0.32 | -0.04 | -0.09 | 0.27 | 1.955 | 0.116 | 4.37 | 10.5 |
| 3.8 | 2.80 | 4.14 | 3.81 | 0.34 | 0.24 | 0.29 | 4.79 | 0.47 | 0.45 | 0.47 | -0.68 | 0.07 | 1.954 | 0.487 | 18.76 | 15.3 |
| 3.9 | 2.00 | 3.65 | 3.30 | -0.16 | 0.46 | -0.03 | 2.30 | 1.07 | 0.64 | 1.16 | 0.48 | 0.60 | 1.768 | 0.377 | 14.92 | 10.8 |
| 4.0 | 2.86 | 4.22 | 3.92 | 0.00 | 0.39 | 0.24 | 0.91 | 0.45 | 0.23 | 0.24 | 0.17 | 0.17 | 1.920 | 0.138 | 5.61 | 10.2 |
| 4.1 | 1.59 | 2.83 | 3.50 | -1.60 | -1.35 | -0.81 | 0.89 | 0.65 | 0.30 | -0.34 | -0.14 | 0.23 | 1.635 | 0.187 | 7.78 | 17.9 |
| 4.2 | 2.56 | 3.75 | 3.98 | -0.21 | -0.27 | 0.10 | 1.37 | 0.42 | 1.11 | -0.20 | -0.81 | 0.00 | 1.870 | 0.258 | 10.98 | 10.1 |
| 4.3 | 2.60 | 4.94 | 4.38 | 0.22 | 0.51 | 0.65 | 0.92 | 2.73 | 3.02 | 0.51 | 0.44 | 2.01 | 2.064 | 0.538 | 23.45 | 14.2 |
| 4.4 | 2.46 | 2.88 | 2.77 | -0.57 | 0.28 | -0.65 | 1.06 | 0.84 | 0.98 | 0.35 | -0.42 | -0.30 | 1.670 | 0.287 | 12.82 | 7.7 |
| 4.5 | 2.70 | 3.39 | 3.25 | -0.31 | 0.24 | -0.56 | 0.55 | 0.96 | 0.42 | -0.02 | -0.12 | -0.17 | 1.774 | 0.181 | 8.26 | 8.1 |
| 4.6 | 2.99 | 3.13 | 3.47 | -0.14 | 0.25 | -0.27 | 0.60 | 0.92 | 0.73 | 0.10 | 0.17 | 0.08 | 1.800 | 0.208 | 9.72 | 8.7 |
| 4.7 | 3.35 | 3.58 | 3.59 | 0.00 | 0.12 | -0.32 | 0.34 | 0.67 | 0.43 | -0.15 | -0.07 | 0.01 | 1.877 | 0.127 | 6.07 | 9.5 |
| 4.8 | 4.14 | 4.08 | 4.27 | 0.09 | 0.39 | -0.35 | 0.60 | 1.10 | 1.07 | -0.13 | 0.16 | -0.38 | 2.054 | 0.225 | 10.94 | 12.4 |
| 4.9 | 4.02 | 3.60 | 3.67 | 0.38 | 0.09 | -0.04 | 2.06 | 2.29 | 1.27 | 0.62 | 0.46 | -0.05 | 1.995 | 0.469 | 23.30 | 13.2 |
| 5.0 | 3.96 | 3.17 | 4.42 | -0.33 | 0.23 | -0.29 | 2.31 | 2.44 | 2.04 | 0.95 | 0.71 | -0.37 | 2.039 | 0.555 | 28.11 | 15.1 |
| 5.1 | 2.95 | 2.46 | 3.16 | -0.18 | -0.18 | 0.32 | 2.64 | 1.99 | 2.39 | -0.44 | -0.37 | 0.10 | 1.809 | 0.646 | 33.41 | 12.8 |
| 5.2 | 3.36 | 3.17 | 4.13 | 0.17 | 0.04 | 0.05 | 1.49 | 1.04 | 1.74 | 0.19 | -0.31 | 0.07 | 1.921 | 0.371 | 19.55 | 11.3 |
| 5.3 | 2.10 | 2.55 | 2.45 | -0.68 | -0.08 | 0.13 | 2.49 | 1.25 | 2.06 | 0.51 | 0.20 | -0.23 | 1.646 | 0.587 | 31.52 | 11.4 |
| 5.4 | 2.48 | 3.01 | 2.58 | -0.23 | -0.36 | 0.26 | 2.10 | 0.93 | 1.67 | 0.15 | 0.63 | 0.21 | 1.705 | 0.459 | 25.14 | 10.2 |
| 5.5 | 2.30 | 3.12 | 2.48 | -0.14 | -0.37 | -0.11 | 1.89 | 0.95 | 1.34 | 0.03 | 0.14 | 0.23 | 1.676 | 0.416 | 23.20 | 9.1 |
| 5.6 | 2.90 | 3.42 | 3.11 | -0.23 | -0.33 | -0.01 | 2.04 | 1.67 | 1.05 | 0.11 | 0.12 | -0.23 | 1.825 | 0.434 | 24.64 | 10.9 |
| 5.7 | 2.04 | 2.84 | 2.75 | -0.09 | 0.01 | -0.08 | 2.01 | 1.18 | 0.91 | 0.15 | 0.12 | 0.01 | 1.648 | 0.416 | 24.01 | 8.8 |
| 5.8 | 2.04 | 2.78 | 2.75 | -0.09 | 0.04 | 0.22 | 1.18 | 1.23 | 1.14 | -0.13 | -0.04 | -0.10 | 1.629 | 0.364 | 21.37 | 7.6 |
| 5.9 | 2.14 | 3.04 | 2.72 | -0.36 | -0.43 | -0.01 | 1.31 | 0.93 | 1.24 | 0.06 | 0.14 | 0.02 | 1.660 | 0.349 | 20.86 | 8.1 |
| 6.0 | 2.54 | 3.26 | 3.13 | -0.07 | -0.34 | 0.31 | 1.20 | 1.10 | 1.06 | -0.03 | 0.05 | 0.00 | 1.754 | 0.319 | 19.43 | 8.8 |
| 6.1 | 2.69 | 3.88 | 3.55 | -0.30 | -0.39 | 0.71 | 1.66 | 1.24 | 1.08 | -0.41 | -0.34 | 0.54 | 1.871 | 0.355 | 21.94 | 10.5 |
| 6.2 | 3.01 | 4.01 | 3.91 | 0.11 | -0.16 | 0.30 | 1.45 | 1.28 | 1.32 | 0.12 | -0.22 | 0.55 | 1.940 | 0.348 | 21.85 | 11.5 |
| 6.3 | 2.47 | 2.81 | 2.76 | 0.32 | 0.02 | -0.73 | 2.59 | 3.04 | 2.13 | 0.42 | -0.52 | 0.69 | 1.790 | 0.722 | 46.11 | 14.4 |
| 6.4 | 2.03 | 2.73 | 2.95 | -0.34 | 0.06 | -0.30 | 1.23 | 1.40 | 1.58 | 0.10 | 0.01 | 0.23 | 1.658 | 0.423 | 27.41 | 8.6 |
| 6.5 | 2.11 | 2.96 | 1.97 | 0.02 | 0.11 | -0.28 | 1.48 | 1.44 | 1.43 | 0.29 | -0.05 | 0.01 | 1.597 | 0.453 | 29.87 | 8.2 |
| 6.6 | 2.28 | 3.33 | 2.86 | -0.41 | 0.07 | -0.63 | 1.75 | 1.15 | 1.24 | 0.21 | 0.09 | 0.04 | 1.728 | 0.400 | 26.74 | 9.6 |
| 6.7 | 2.24 | 3.94 | 3.03 | -0.25 | 0.09 | -0.63 | 1.38 | 2.11 | 1.76 | -0.09 | -0.05 | -0.81 | 1.818 | 0.481 | 32.68 | 10.8 |
| 6.8 | 2.53 | 3.54 | 3.22 | -0.56 | 0.04 | -0.24 | 0.99 | 3.18 | 1.90 | -0.21 | -0.01 | -0.92 | 1.844 | 0.548 | 37.77 | 11.9 |
| 6.9 | 2.09 | 2.17 | 3.01 | 0.06 | -0.09 | 0.23 | 1.36 | 1.89 | 1.65 | -0.41 | -0.05 | 0.05 | 1.635 | 0.500 | 34.95 | 9.3 |
| 7.0 | 2.78 | 2.67 | 2.93 | 0.04 | -0.28 | -0.15 | 1.47 | 1.41 | 1.54 | -0.11 | -0.03 | 0.11 | 1.725 | 0.428 | 30.36 | 9.3 |
| 7.1 | 1.59 | 2.16 | 2.45 | -0.12 | 0.10 | 0.26 | 1.17 | 4.28 | 2.55 | -0.28 | 0.21 | -1.45 | 1.648 | 0.808 | 58.14 | 13.4 |
| 7.2 | 1.95 | 1.62 | 2.34 | -0.01 | -0.01 | 0.44 | 0.81 | 1.54 | 1.58 | -0.12 | -0.06 | -0.03 | 1.473 | 0.446 | 32.52 | 7.1 |
| 7.3 | 2.41 | 2.12 | 2.58 | -0.11 | -0.02 | 0.32 | 0.74 | 1.61 | 1.10 | -0.19 | 0.03 | -0.07 | 1.581 | 0.363 | 26.87 | 7.2 |
| 7.4 | 2.40 | 1.96 | 2.73 | 0.02 | 0.04 | 0.21 | 0.77 | 1.18 | 1.25 | -0.11 | -0.09 | 0.03 | 1.576 | 0.340 | 25.47 | 6.7 |
| 7.5 | 2.43 | 2.34 | 2.99 | -0.06 | -0.02 | 0.14 | 0.97 | 1.33 | 1.93 | -0.30 | 0.19 | -0.04 | 1.663 | 0.425 | 32.33 | 8.6 |
| 7.6 | 2.64 | 2.48 | 2.72 | 0.07 | 0.02 | 0.18 | 0.85 | 1.18 | 1.77 | -0.12 | 0.22 | 0.02 | 1.662 | 0.382 | 29.39 | 8.2 |
| 7.7 | 2.75 | 2.75 | 2.67 | -0.04 | -0.44 | 0.52 | 1.13 | 1.38 | 2.34 | -0.20 | -0.36 | 0.52 | 1.716 | 0.472 | 36.81 | 9.6 |
| 7.8 | 2.57 | 2.14 | 2.29 | 0.04 | 0.00 | -0.11 | 1.28 | 1.09 | 1.71 | -0.22 | -0.48 | 0.43 | 1.586 | 0.429 | 33.92 | 8.0 |
| 7.9 | 2.36 | 2.39 | 2.30 | -0.04 | 0.14 | -0.18 | 1.08 | 1.13 | 1.38 | 0.13 | -0.02 | 0.34 | 1.579 | 0.379 | 30.33 | 7.3 |
| 8.0 | 2.49 | 2.47 | 2.47 | 0.21 | 0.20 | -0.25 | 1.03 | 0.86 | 1.37 | 0.06 | -0.04 | 0.20 | 1.610 | 0.338 | 27.37 | 7.1 |
| 8.1 | 2.83 | 2.69 | 2.49 | 0.04 | 0.14 | -0.34 | 0.98 | 0.81 | 1.12 | 0.10 | 0.03 | 0.04 | 1.660 | 0.293 | 24.09 | 7.3 |
| 8.2 | 3.06 | 3.13 | 2.73 | -0.14 | 0.01 | -0.29 | 1.19 | 0.93 | 1.21 | 0.06 | 0.02 | -0.03 | 1.754 | 0.316 | 26.26 | 8.7 |
| 8.3 | 3.02 | 3.01 | 2.88 | 0.07 | 0.15 | -0.23 | 1.36 | 1.04 | 1.16 | 0.01 | 0.02 | -0.02 | 1.756 | 0.337 | 28.36 | 8.9 |
| 8.4 | 2.64 | 2.91 | 2.90 | -0.09 | -0.21 | -0.30 | 1.75 | 1.36 | 1.85 | 0.24 | 0.50 | 0.02 | 1.744 | 0.473 | 40.25 | 10.3 |
| 8.5 | 3.10 | 3.24 | 2.86 | 0.05 | -0.30 | -0.23 | 2.37 | 1.01 | 1.30 | 0.23 | -0.15 | -0.05 | 1.804 | 0.432 | 37.19 | 10.5 |
| 8.6 | 1.98 | 3.51 | 3.23 | -0.35 | 0.18 | -0.26 | 1.79 | 2.63 | 2.27 | -0.44 | -0.11 | -1.11 | 1.812 | 0.616 | 53.68 | 12.4 |
| 8.7 | 2.42 | 3.30 | 3.13 | -0.20 | 0.16 | -0.15 | 1.33 | 1.77 | 1.71 | -0.17 | 0.39 | -0.10 | 1.776 | 0.451 | 39.80 | 10.1 |
| 8.8 | 2.35 | 2.92 | 2.39 | -0.02 | 0.04 | -0.31 | 1.74 | 1.48 | 1.78 | 0.26 | 0.43 | -0.01 | 1.673 | 0.497 | 44.36 | 9.7 |
| 8.9 | 2.26 | 3.14 | 2.58 | -0.04 | 0.20 | -0.09 | 0.92 | 1.25 | 1.27 | -0.10 | 0.09 | -0.28 | 1.667 | 0.344 | 31.04 | 7.8 |
| 9.0 | 2.50 | 3.22 | 2.84 | -0.07 | 0.02 | -0.17 | 0.97 | 1.50 | 1.20 | -0.10 | 0.08 | -0.25 | 1.726 | 0.354 | 32.32 | 8.6 |
| 9.1 | 2.81 | 3.54 | 3.18 | -0.05 | 0.15 | -0.21 | 0.94 | 1.64 | 1.47 | -0.13 | 0.12 | -0.55 | 1.820 | 0.370 | 34.16 | 10.0 |
| 9.2 | 2.94 | 2.91 | 2.41 | 0.07 | -0.31 | 0.48 | 0.94 | 2.32 | 1.79 | -0.10 | 0.15 | -0.54 | 1.730 | 0.486 | 45.33 | 10.7 |
| 9.3 | 3.34 | 3.13 | 2.79 | 0.03 | -0.11 | 0.45 | 1.18 | 1.76 | 1.34 | -0.07 | 0.11 | -0.26 | 1.801 | 0.396 | 37.32 | 10.2 |
| 9.4 | 3.60 | 3.37 | 3.16 | -0.07 | -0.09 | 0.44 | 1.13 | 1.75 | 1.36 | -0.12 | -0.10 | -0.08 | 1.876 | 0.377 | 35.89 | 10.9 |
| 9.5 | 2.46 | 3.59 | 3.33 | 0.17 | 0.11 | 0.26 | 1.87 | 1.94 | 1.50 | -0.26 | -0.16 | 0.08 | 1.833 | 0.482 | 46.45 | 11.4 |
| 9.6 | 3.39 | 3.47 | 3.94 | 0.30 | 0.13 | 0.14 | 1.63 | 2.02 | 1.86 | 0.07 | 0.15 | -0.12 | 1.954 | 0.470 | 45.74 | 12.6 |
| 9.7 | 3.68 | 3.52 | 3.41 | 0.05 | -0.02 | 0.38 | 1.94 | 2.11 | 1.94 | 0.04 | -0.04 | 0.01 | 1.949 | 0.512 | 50.29 | 13.0 |
| 9.8 | 3.92 | 3.92 | 3.65 | 0.28 | 0.35 | 0.49 | 2.04 | 1.90 | 2.06 | 0.08 | 0.06 | -0.06 | 2.019 | 0.495 | 49.21 | 13.8 |
| 9.9 | 3.44 | 3.72 | 3.64 | -0.02 | -0.06 | 0.27 | 2.62 | 2.52 | 2.59 | 0.12 | 0.38 | 0.17 | 2.004 | 0.643 | 64.51 | 15.1 |
| 10.0 | 3.43 | 3.65 | 3.45 | -0.09 | -0.13 | 0.29 | 2.61 | 2.69 | 2.59 | 0.27 | 0.34 | 0.28 | 1.987 | 0.662 | 67.09 | 15.1 |
| 10.1 | 3.09 | 3.50 | 3.06 | -0.19 | -0.49 | -0.04 | 2.66 | 2.46 | 2.53 | -0.20 | 0.04 | 0.13 | 1.913 | 0.666 | 68.18 | 14.4 |
| 10.2 | 3.28 | 4.03 | 3.32 | 0.06 | -0.08 | 0.36 | 2.35 | 2.63 | 2.63 | -0.13 | 0.04 | 0.04 | 1.988 | 0.639 | 66.01 | 14.9 |
| 10.3 | 3.49 | 4.24 | 3.52 | 0.04 | -0.15 | 0.28 | 3.01 | 3.03 | 2.99 | 0.07 | -0.08 | 0.17 | 2.068 | 0.728 | 76.00 | 16.8 |
| 10.4 | 3.17 | 4.75 | 3.63 | -0.31 | -0.32 | 0.04 | 3.30 | 3.40 | 3.11 | 0.16 | 0.18 | 0.34 | 2.110 | 0.775 | 81.73 | 18.0 |
| 10.5 | 3.51 | 5.72 | 4.35 | -0.28 | -0.35 | 0.19 | 3.19 | 4.07 | 3.13 | -0.16 | -0.11 | 0.13 | 2.261 | 0.766 | 81.49 | 19.3 |
| 10.6 | 2.99 | 4.05 | 3.84 | -0.36 | -0.45 | -0.34 | 3.61 | 5.86 | 4.24 | -0.39 | -0.27 | 0.17 | 2.174 | 1.051 | 112.87 | 22.0 |
| 10.7 | 3.10 | 3.15 | 2.27 | 0.93 | 0.19 | -0.03 | 4.12 | 6.68 | 5.59 | -0.53 | -0.97 | 0.50 | 2.121 | 1.288 | 139.68 | 25.5 |
| 10.8 | 2.28 | 0.81 | 2.05 | 0.61 | 0.49 | 0.34 | 4.82 | 6.24 | 6.06 | 0.17 | -0.43 | 0.02 | 1.959 | 1.457 | 159.49 | 28.2 |
| 10.9 | 1.71 | 0.81 | 0.91 | 0.34 | 0.72 | -0.02 | 4.92 | 6.90 | 4.94 | 0.40 | -0.18 | 1.16 | 1.851 | 1.510 | 166.81 | 28.5 |
| 11.0 | 0.60 | -0.75 | 0.19 | 0.31 | 0.82 | -0.32 | 4.32 | 4.86 | 4.40 | 0.47 | 0.36 | 0.49 | 1.507 | 1.502 | 167.46 | 29.9 |
| 11.1 | 0.56 | -0.50 | 0.00 | -0.05 | 0.13 | -0.64 | 3.33 | 4.97 | 3.81 | -0.16 | 0.31 | -0.05 | 1.425 | 1.416 | 159.35 | 27.5 |
| 11.2 | 0.68 | -0.71 | 0.02 | -0.26 | -0.15 | -0.43 | 3.62 | 3.29 | 3.65 | 0.49 | 0.12 | 0.26 | 1.326 | 1.327 | 150.64 | 26.2 |
| 11.3 | 0.79 | -0.41 | 0.48 | 0.02 | 0.04 | -0.38 | 2.71 | 3.00 | 2.87 | 0.00 | -0.01 | -0.07 | 1.257 | 1.137 | 130.26 | 21.9 |
| 11.4 | 1.05 | 0.15 | 0.64 | 0.07 | 0.14 | -0.23 | 2.97 | 2.84 | 2.96 | 0.01 | 0.15 | -0.13 | 1.341 | 1.090 | 125.95 | 20.0 |
| 11.5 | 0.97 | 0.40 | 0.70 | 0.00 | -0.13 | -0.11 | 3.03 | 2.72 | 2.71 | 0.23 | 0.01 | 0.09 | 1.340 | 1.051 | 122.51 | 18.6 |
| 11.6 | 0.89 | 0.51 | 0.76 | 0.04 | 0.14 | -0.22 | 2.88 | 2.74 | 2.73 | 0.22 | 0.03 | -0.17 | 1.341 | 1.038 | 122.07 | 18.4 |
| 11.7 | 1.12 | 0.52 | 0.96 | 0.04 | 0.00 | -0.08 | 3.18 | 2.79 | 2.94 | 0.17 | 0.15 | 0.03 | 1.407 | 1.055 | 125.09 | 18.6 |
| 11.8 | 0.83 | 0.62 | 0.95 | -0.11 | 0.07 | -0.21 | 2.74 | 2.58 | 2.77 | 0.10 | -0.01 | 0.07 | 1.344 | 1.003 | 119.95 | 17.4 |
| 11.9 | 0.84 | 0.64 | 0.67 | -0.15 | 0.10 | -0.24 | 2.83 | 2.77 | 2.87 | 0.10 | -0.03 | 0.01 | 1.347 | 1.048 | 126.40 | 18.6 |
| 12.0 | 0.70 | 0.68 | 0.92 | -0.04 | -0.01 | -0.06 | 2.65 | 2.64 | 2.46 | -0.02 | -0.16 | -0.16 | 1.315 | 0.982 | 119.48 | 16.8 |
| 12.1 | 0.81 | 0.47 | 0.69 | 0.08 | 0.05 | -0.07 | 2.67 | 2.71 | 2.80 | 0.02 | 0.03 | 0.07 | 1.316 | 1.036 | 127.09 | 18.3 |
| 12.2 | 0.63 | 0.48 | 0.74 | -0.11 | 0.01 | -0.15 | 2.71 | 2.52 | 2.80 | 0.12 | -0.02 | 0.03 | 1.297 | 1.032 | 127.59 | 18.2 |
| 12.3 | 0.71 | 0.57 | 0.57 | -0.11 | 0.17 | -0.02 | 2.33 | 2.59 | 2.45 | 0.26 | 0.12 | -0.14 | 1.255 | 0.978 | 121.97 | 16.9 |
| 12.4 | 0.88 | 0.56 | 0.72 | -0.09 | -0.08 | -0.13 | 2.38 | 2.66 | 2.78 | 0.00 | 0.06 | -0.01 | 1.309 | 0.996 | 125.13 | 17.2 |
| 12.5 | 0.95 | 0.70 | 0.66 | -0.10 | 0.02 | -0.01 | 2.23 | 2.54 | 2.62 | -0.08 | 0.08 | 0.04 | 1.295 | 0.952 | 120.62 | 16.1 |
| 12.6 | 1.26 | 0.85 | 0.83 | -0.06 | 0.08 | -0.20 | 2.33 | 2.41 | 2.67 | -0.05 | -0.15 | 0.03 | 1.349 | 0.916 | 116.93 | 15.2 |
| 12.7 | 1.17 | 0.31 | 0.75 | 0.03 | 0.09 | 0.05 | 2.64 | 2.67 | 2.54 | -0.03 | -0.14 | -0.06 | 1.315 | 0.994 | 127.95 | 17.4 |
| 13.0 | 1.26 | 0.67 | 1.06 | -0.04 | -0.06 | -0.31 | 3.49 | 3.87 | 4.00 | 0.08 | 0.18 | -0.52 | 1.567 | 1.209 | 159.28 | 22.2 |
| 13.5 | -0.54 | -0.25 | -0.61 | -0.03 | -0.06 | 0.14 | 2.18 | 2.17 | 2.12 | 0.03 | 0.02 | -0.01 | 0.932 | 1.157 | 158.26 | 26.5 |
| 14.0 | -0.50 | -0.47 | -0.49 | 0.12 | 0.02 | 0.10 | 1.99 | 2.01 | 1.83 | -0.27 | 0.09 | 0.05 | 0.870 | 1.115 | 158.18 | 26.6 |
| 14.5 | -0.20 | -0.20 | -0.22 | -0.09 | -0.04 | 0.04 | 1.65 | 1.59 | 1.69 | 0.00 | 0.02 | 0.04 | 0.852 | 0.966 | 142.04 | 21.9 |
| 15.0 | -0.19 | -0.17 | -0.21 | -0.01 | -0.02 | -0.04 | 1.71 | 1.44 | 1.43 | -0.11 | -0.03 | 0.03 | 0.820 | 0.929 | 141.25 | 21.5 |
| 15.5 | -0.15 | -0.20 | -0.19 | 0.05 | -0.07 | 0.10 | 1.31 | 1.26 | 1.21 | 0.00 | -0.01 | -0.02 | 0.738 | 0.853 | 133.99 | 21.3 |
| 16.0 | -0.19 | -0.20 | -0.08 | -0.02 | -0.02 | 0.05 | 1.16 | 1.10 | 1.14 | 0.03 | 0.07 | -0.06 | 0.702 | 0.807 | 130.81 | 20.8 |
| 16.5 | -0.06 | -0.02 | -0.05 | 0.01 | -0.03 | 0.00 | 0.99 | 0.95 | 1.01 | -0.01 | 0.02 | 0.04 | 0.685 | 0.717 | 119.84 | 18.3 |
| 17.0 | -0.01 | 0.01 | 0.04 | 0.01 | -0.01 | 0.05 | 0.81 | 0.82 | 0.85 | 0.01 | -0.01 | -0.01 | 0.648 | 0.637 | 109.74 | 17.0 |
| 17.5 | 0.04 | 0.08 | 0.13 | 0.00 | -0.01 | 0.05 | 0.78 | 0.81 | 0.75 | -0.01 | -0.01 | 0.05 | 0.659 | 0.592 | 105.03 | 15.1 |
| 18.0 | 0.13 | 0.06 | 0.13 | -0.02 | -0.02 | 0.03 | 0.71 | 0.75 | 0.73 | -0.02 | 0.00 | 0.01 | 0.649 | 0.561 | 102.41 | 14.5 |
| 18.5 | 0.17 | 0.07 | 0.09 | -0.01 | -0.05 | 0.01 | 0.62 | 0.58 | 0.68 | -0.01 | -0.02 | 0.03 | 0.611 | 0.514 | 96.31 | 14.7 |
| 19.0 | 0.19 | 0.13 | 0.18 | 0.00 | 0.00 | -0.01 | 0.58 | 0.57 | 0.61 | 0.00 | -0.03 | -0.01 | 0.623 | 0.471 | 90.69 | 12.8 |
| 19.5 | 0.19 | 0.21 | 0.21 | 0.04 | 0.00 | -0.02 | 0.55 | 0.51 | 0.57 | -0.01 | 0.02 | 0.02 | 0.625 | 0.435 | 85.96 | 11.7 |
| 20.0 | 0.24 | 0.24 | 0.24 | 0.02 | 0.00 | -0.01 | 0.48 | 0.48 | 0.50 | 0.01 | 0.02 | 0.00 | 0.628 | 0.389 | 78.91 | 10.4 |
| 20.5 | 0.25 | 0.27 | 0.29 | 0.01 | -0.01 | -0.01 | 0.46 | 0.45 | 0.47 | 0.01 | 0.00 | 0.00 | 0.635 | 0.363 | 75.41 | 9.5 |
| 21.0 | 0.29 | 0.30 | 0.28 | 0.01 | 0.01 | -0.02 | 0.43 | 0.45 | 0.47 | 0.03 | -0.01 | -0.01 | 0.641 | 0.351 | 74.67 | 9.0 |
| 21.5 | 0.35 | 0.29 | 0.30 | -0.01 | 0.01 | 0.00 | 0.37 | 0.37 | 0.42 | 0.01 | -0.01 | 0.00 | 0.634 | 0.303 | 66.14 | 8.2 |
| 22.0 | 0.35 | 0.32 | 0.34 | -0.01 | 0.01 | 0.00 | 0.34 | 0.34 | 0.35 | 0.02 | -0.01 | 0.00 | 0.637 | 0.269 | 60.00 | 7.4 |
| 22.5 | 0.38 | 0.37 | 0.37 | -0.01 | 0.00 | 0.00 | 0.33 | 0.31 | 0.32 | 0.01 | 0.01 | 0.00 | 0.656 | 0.243 | 55.53 | 6.3 |
| 23.0 | 0.42 | 0.41 | 0.40 | -0.01 | 0.00 | -0.01 | 0.30 | 0.29 | 0.30 | 0.00 | 0.00 | 0.01 | 0.677 | 0.217 | 50.70 | 5.3 |
| 23.5 | 0.45 | 0.45 | 0.43 | -0.01 | 0.00 | 0.00 | 0.27 | 0.25 | 0.27 | -0.01 | 0.00 | 0.00 | 0.691 | 0.192 | 45.70 | 4.6 |
| 24.0 | 0.46 | 0.47 | 0.46 | -0.02 | 0.01 | 0.00 | 0.26 | 0.25 | 0.25 | -0.01 | 0.00 | 0.00 | 0.703 | 0.180 | 43.71 | 4.1 |
| 24.5 | 0.49 | 0.49 | 0.48 | 0.00 | 0.00 | 0.00 | 0.25 | 0.26 | 0.24 | 0.00 | 0.01 | 0.00 | 0.718 | 0.174 | 43.20 | 3.7 |
| 25.0 | 0.49 | 0.49 | 0.50 | -0.01 | -0.01 | 0.00 | 0.24 | 0.24 | 0.23 | 0.00 | 0.01 | 0.00 | 0.720 | 0.165 | 41.83 | 3.5 |

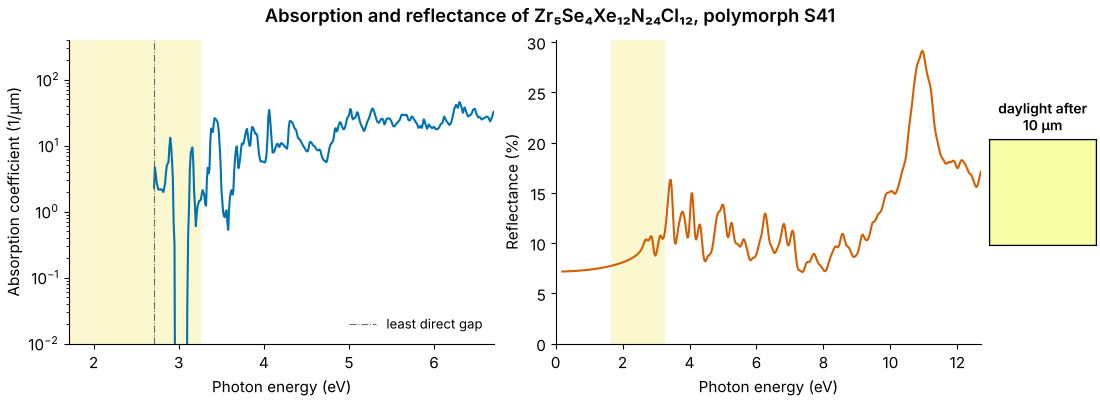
The absorption coefficient of the mean permittivity (left), and the reflectance face on as a mean over polarisations, smoothed by 0.05 eV (middle), moved up by 0.54 eV to HSE06's gap. Yellow marks the visible range. The square is the colour of daylight after 10 µm of the crystal, with no loss to reflection.

Daylight that has passed 10 µm of the crystal has the CIELAB coordinates L* 100, a* -19, b* 44, which is yellow-green. With no shift it has L* 74, a* 34, b* 61, which is orange. Daylight and the eye are the CIE's standards, D65 and the observer of 1931.

These are the most prominent peaks of the mean ε₂ between bands below 13 eV, after smoothing by 0.1 eV. The shares are those of the transitions within 0.25 eV of each, by the shells on which they start and end.

| Energy (eV) | ε₂ | Largest shares |
| --- | --- | --- |
| 3.42 | 1.12 | Se p → Zr d 46%, Cl p → Zr d 10% and Zr d → Zr d 8% |
| 4.32 | 1.20 | Se p → Zr d 37%, Xe p → Zr d 18% and Cl p → Zr d 14% |
| 5.04 | 1.85 | Xe p → Zr d 30%, Se p → Zr d 19% and Cl p → Zr d 15% |
| 6.30 | 1.84 | Xe p → Zr d 18%, Cl p → Zr d 17% and Se p → N p 13% |
| 6.86 | 1.87 | Xe p → N p 21%, Cl p → Zr d 15% and Xe p → Zr d 11% |
| 10.78 | 5.49 | N p → N p 32% and Xe p → Xe d 12% |

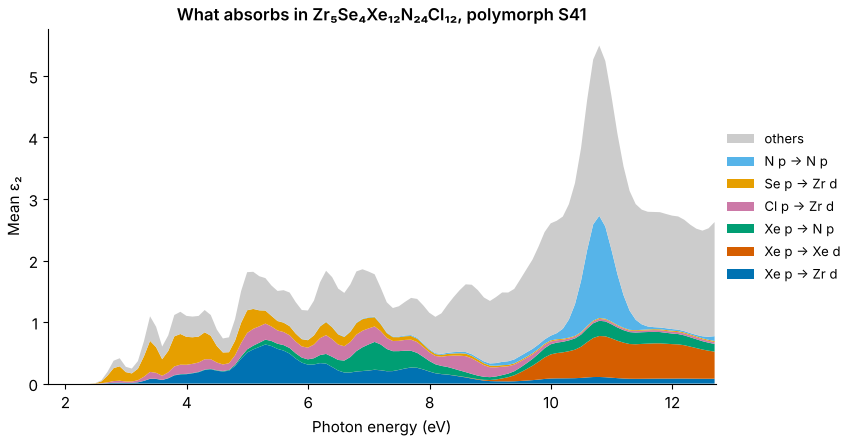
The mean ε₂, moved up by 0.54 eV to HSE06's gap, smoothed by 0.1 eV and split by the shells on which its transitions start and end. The shares are those at the coarser mesh's points, by the states' weights in the atoms' spheres.

#### Energy loss and films

A fast electron loses energy in proportion to −Im(1/ε), which peaks at a plasmon, where ε₁ passes through zero. A peak at which ε₁ stays far from zero comes from transitions between bands, and the main plasmon can lie above the range shown. Local fields, which are left out, move such peaks, and transitions above 30 eV count here only by their static part.

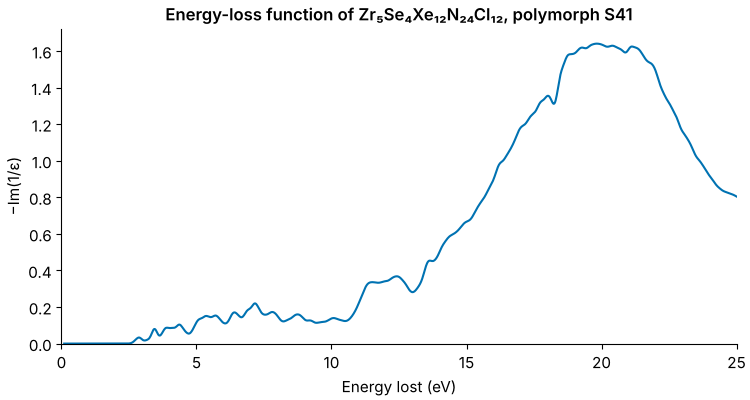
The loss function of the mean permittivity, as fast electrons would see it at small angles, moved up by 0.54 eV to HSE06's gap, smoothed by 0.1 eV.

| Peak (eV) | −Im(1/ε) | ε₁ there | ε₂ there |
| --- | --- | --- | --- |
| 19.82 | 1.64 | 0.22 | 0.51 |

A free-standing film of thickness d passes the share |(1 − r²) e^(iδ) / (1 − r² e^(2iδ))|² of the light, with r = (√ε − 1)/(√ε + 1) and δ = 2π √ε d/λ. The table gives it in %, for the mean permittivity.

| Wavelength (nm) | 50 nm | 200 nm | 1000 nm |
| --- | --- | --- | --- |
| 193 | 21.4 | 0.3 | 0.0 |
| 248 | 20.6 | 0.3 | 0.0 |
| 355 | 67.6 | 33.2 | 0.5 |
| 405 | 67.3 | 95.3 | 67.2 |
| 486 | 71.6 | 69.3 | 79.1 |
| 589 | 79.2 | 85.8 | 94.5 |
| 656 | 82.4 | 97.2 | 73.3 |
| 1064 | 92.2 | 78.8 | 82.4 |
| 1550 | 96.1 | 75.2 | 86.0 |
| 2500 | 98.5 | 83.6 | 77.2 |

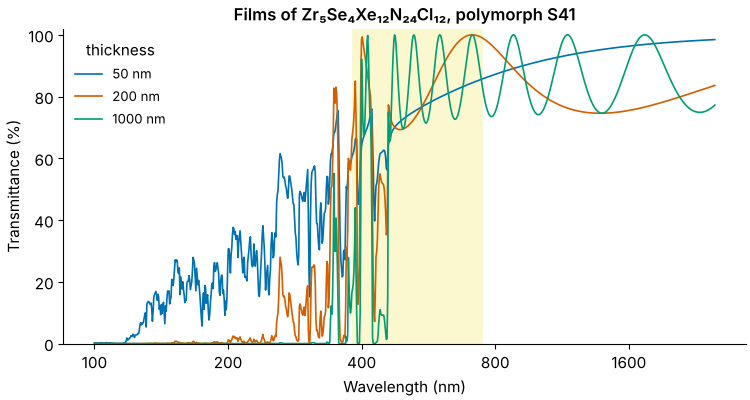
The transmittance of free-standing films of fine grains, with their interference fringes, moved up by 0.54 eV to HSE06's gap. Yellow marks the visible range.

#### Refractive index

Under the gap the principal indices are the roots of the tensor's eigenvalues, and the birefringence is the greatest less the least. The lattice's part, which lowers the index in the infrared, is left out.

| Wavelength (nm) | Least | Middle | Greatest | Mean | Birefringence |
| --- | --- | --- | --- | --- | --- |
| 486 | 1.753 | 1.897 | 1.972 | 1.874 | 0.219 |
| 589 | 1.726 | 1.803 | 1.880 | 1.803 | 0.154 |
| 656 | 1.717 | 1.783 | 1.855 | 1.785 | 0.138 |
| 1064 | 1.695 | 1.746 | 1.805 | 1.749 | 0.110 |
| 1550 | 1.688 | 1.737 | 1.792 | 1.739 | 0.103 |
| 2500 | 1.685 | 1.731 | 1.785 | 1.734 | 0.100 |
| 5000 | 1.683 | 1.729 | 1.782 | 1.731 | 0.098 |

The Abbe number is (n₅₈₉ − 1)/(n₄₈₆ − n₆₅₆) = 0.8029/0.08940 = 9. Infrared phonons and excitons, which are missing, would both lower it.

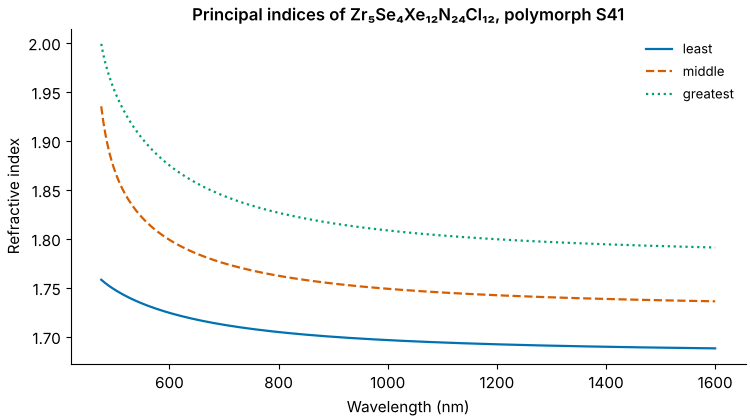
The three principal refractive indices where the crystal doesn't absorb by direct transitions, moved up by 0.54 eV to HSE06's gap. The lattice's part is left out.

Up to 2.03 eV the mean permittivity fits Sellmeier's form n² = 2.3032 + 0.6939 λ²/(λ² − 0.09334), with λ in µm, and misses by 2.3e-04 as a root mean square. From it come the group index, n − λ dn/dλ, and the dispersion of the group velocity, λ³/(2πc²) d²n/dλ². The lattice's part, which turns the dispersion negative in the infrared, is left out.

| Wavelength (nm) | Index | Group index | Dispersion (fs²/mm) |
| --- | --- | --- | --- |
| 656 | 1.786 | 1.923 | 644 |
| 1064 | 1.749 | 1.788 | 244 |
| 1550 | 1.739 | 1.756 | 145 |
| 2500 | 1.734 | 1.740 | 83 |

#### Excitons

The gap is indirect, so this is the exciton between the two band edges, and not the one that light makes directly. The band structure's run gave the edges' curvatures along x, y and z, as inverse masses in units of the free electron's: 0.231, 0.042, 0.105 for holes and 0.388, 0.005, 0.005 for electrons. Their means are 0.126 and 0.133, so the reduced mass is μ = 1/(0.126 + 0.133) = 3.866. With the electronic permittivity ε = 3.00, the hydrogen model binds an exciton by 13.606 eV × μ/ε² = 5857 meV, at a radius of 0.529 Å × ε/μ = 0.4 Å. That radius is under 8 Å, the least at which the model is trusted here, so the number only says that the exciton is tightly bound.

#### As a solar absorber

A film of thickness d with a mirror behind it absorbs the share 1 − exp(−2αd) of each energy in the standard spectrum AM1.5G (ASTM G173, 1000 W/m²), which gives its short-circuit current J. Its dark current is taken as the emission of a perfect absorber with its gap of 2.7100 eV, without spin–orbit coupling, at 300 K: J₀ = 2πq (kT)³ (x² + 2x + 2) exp(−x)/(h³c²) = 9.13e-40 mA/cm², with q the electron's charge and x the gap over kT. So a weak edge lowers the current, and isn't allowed to raise the open-circuit voltage, V = kT ln(J/J₀ + 1)/q. The efficiency is the greatest power on the diode's curve, J × V × the fill factor, over the sunlight's. All the sunlight above the gap would give 3.9 mA/cm² and 8.6%, which is Shockley and Queisser's limit. Defects, reflection and transport are left out.

| Thickness (nm) | J (mA/cm²) | Share of the light above the gap (%) | V (V) | Fill factor | Efficiency (%) |
| --- | --- | --- | --- | --- | --- |
| 50 | 1.03 | 26 | 2.325 | 0.939 | 2.2 |
| 100 | 1.56 | 40 | 2.335 | 0.940 | 3.4 |
| 200 | 2.13 | 55 | 2.343 | 0.940 | 4.7 |
| 500 | 2.76 | 71 | 2.350 | 0.940 | 6.1 |
| 1000 | 3.00 | 77 | 2.352 | 0.940 | 6.6 |
| 2000 | 3.09 | 79 | 2.353 | 0.940 | 6.8 |
| 5000 | 3.14 | 80 | 2.353 | 0.940 | 6.9 |

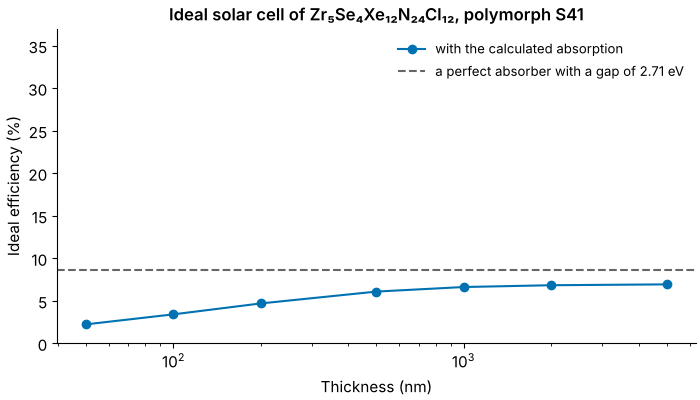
An ideal solar cell's efficiency against the film's thickness, with two passes of the light and a perfect absorber's dark current.

#### Error bars

Each value was found again from the coarser mesh's spectrum, and with the gap raised by its own error bar. Its error bar is the root of the sum of the two changes' squares. That covers the sampling of the Brillouin zone alone, and not along a₂ and a₃, where both meshes have the same count. The last column has each value with r²SCAN+rVV10's own gap, and so shows how much it hangs on the functional. Neither covers excitons, local fields or the lattice's motion.

|  | Finer mesh | Coarser mesh | Gap raised by its error bar | ± | With no shift |
| --- | --- | --- | --- | --- | --- |
| Mean electronic permittivity after the shift | 2.997 | 2.941 | 2.992 | 0.056 | 3.151 |
| Least principal permittivity | 2.832 | 2.785 | 2.828 | 0.047 | 2.954 |
| Greatest principal permittivity | 3.171 | 3.099 | 3.165 | 0.072 | 3.360 |
| Mean index at 589 nm | 1.8029 | 1.7845 | 1.8003 | 0.0186 | – |
| Birefringence at 589 nm without local fields | 0.1538 | 0.1460 | 0.1520 | 0.0081 | – |
| Abbe number | 9.0 | 9.0 | 9.4 | 0.4 | – |
| Energy at which absorption first reaches 1 per µm (eV) | 2.710 | 2.710 | 2.729 | 0.019 | 2.166 |
| Absorption 0.5 eV above the least direct gap (1/µm) | 0.87 | 2.15 | 0.88 | 1.28 | 0.72 |
| Absorption 1 eV above the least direct gap (1/µm) | 5.08 | 2.98 | 4.98 | 2.10 | 3.18 |
| Ideal solar efficiency of a 500 nm film (%) | 6.09 | 6.02 | 5.85 | 0.25 | 13.21 |
| Ideal solar efficiency of a 2 µm film (%) | 6.84 | 6.78 | 6.56 | 0.28 | 15.40 |
| Solar limit of a perfect absorber with the same gap (%) | 8.64 | 8.64 | 8.30 | 0.34 | 19.30 |
| Reflectance at 589 nm (%) | 8.21 | 7.94 | 8.17 | 0.27 | 10.29 |

The error bar of HSE06's gaps is the 0.0194 eV between its two meshes, and covers the mesh alone.

#### Limits

The shift rests on HSE06. Another hybrid can give another gap, which the error bars don't cover.

The exciton's radius is too small for the hydrogen model, so its binding is only a rough size.

Local fields differ between the axes, so they can change the birefringence by far more than its error bar here. A self-consistent response to a field includes them, and this spectrum doesn't.



Further known sources of error: the limited number of empty bands.

## NMR shieldings of Zr5Se4Xe12N24Cl12, polymorph S41

A magnetic field drives currents in the electrons, whose own field at a nucleus is −σB. The shielding tensor σ has principal values σ₁₁ ≤ σ₂₂ ≤ σ₃₃. Their mean is the isotropic shielding, which places a line under fast spinning. The span σ₃₃ − σ₁₁ and the skew, 3(mean − σ₂₂)/span, give the shape of a powder's line at rest. A spectrum shows shifts and not shieldings, δ = σ(reference) − σ, so each reference here is calculated too.

VASP finds the currents by linear response with gauge-including projectors (GIPAW), at a cutoff of 600 eV and with scalar relativity. It has that response neither for hybrids nor with the kinetic-energy density, so the functional is r²SCAN-L, the form of r²SCAN that takes the density's Laplacian in its place, on the structures as r²SCAN+rVV10 relaxed them. Its gaps are too narrow, which tends to stretch the differences between sites. The k-meshes are moved off Γ, which makes them converge faster, and each crystal is run on two. Their difference is the error bar, which leaves out the functional's error, vibrations and spin–orbit coupling. That last omission matters at and beside Se, Xe.

VASP lists each atom's tensor without and with the field of the sample's own magnetisation. The first is used here, and that field is added for a sphere from the valence electrons' susceptibility, since spherical cores add nothing to another nucleus's isotropic shielding. VASP has two approximations to that susceptibility, and this is the one called vGv, whereas its own second column takes pGv. The tensors are then averaged over the crystal's symmetry, of which VASP may use only a part.

Polymorph S41 has the space group P1 and 57 atoms in its cell.

For reference, N2, Xe, ZrSe2Cl2, ZrCl4 and ZrNCl are relaxed in the same way and put through the same calculation. They made up the lowest mixture of competing phases at 0 K in the learned potential of the structure search. DFT may favour another mixture, so a sample that split could hold other phases, with other spectra.

### Zr5Se4Xe12N24Cl12, polymorph S41

Within 0.02 Å its space group is P1, and its cell of 57 atoms has these vectors in Å, which fix x, y and z: a₁ = (10.4466, 0.0000, 0.0000); a₂ = (1.1619, 13.2923, 0.0000); a₃ = (3.1308, 2.5876, 13.0754). Each atom's number in VASP's tables for this cell (a supercell has its own), its site and its fractional coordinates are:

```
  1 N1    0.92845 0.07536 0.87610
  2 N2    0.30245 0.68710 0.33847
  3 N3    0.10545 0.17541 0.64944
  4 N4    0.90999 0.41476 0.60615
  5 N5    0.56109 0.40286 0.13271
  6 N6    0.97690 0.21513 0.39875
  7 N7    0.06858 0.33016 0.80895
  8 N8    0.02649 0.69410 0.64440
  9 N9    0.24716 0.43293 0.35408
 10 N10   0.58305 0.06403 0.13414
 11 N11   0.28947 0.01403 0.43489
 12 N12   0.27447 0.56989 0.09174
 13 N13   0.23074 0.64468 0.10614
 14 N14   0.28612 0.35399 0.35310
 15 N15   0.64938 0.03525 0.07046
 16 N16   0.27039 0.07827 0.37473
 17 N17   0.08707 0.35145 0.87756
 18 N18   0.96575 0.29794 0.37052
 19 N19   0.62591 0.33977 0.10715
 20 N20   0.97602 0.65369 0.60303
 21 N21   0.23880 0.70797 0.40756
 22 N22   0.17256 0.21954 0.58413
 23 N23   0.84921 0.35201 0.60529
 24 N24   0.87948 0.02994 0.83834
 25 Cl1   0.42898 0.03746 0.64213
 26 Cl2   0.47048 0.67863 0.84350
 27 Cl3   0.30413 0.14468 0.86375
 28 Cl4   0.49784 0.28795 0.62590
 29 Cl5   0.40304 0.42981 0.85175
 30 Cl6   0.27532 0.51201 0.61993
 31 Cl7   0.63170 0.21295 0.85449
 32 Cl8   0.15057 0.61222 0.84368
 33 Cl9   0.02812 0.93753 0.63846
 34 Cl10  0.75251 0.10373 0.63724
 35 Cl11  0.60275 0.57409 0.61861
 36 Cl12  0.87656 0.78161 0.84837
 37 Se1   0.21465 0.88354 0.86057
 38 Se2   0.33866 0.77754 0.62136
 39 Se3   0.68920 0.83177 0.62811
 40 Se4   0.56559 0.94318 0.86386
 41 Zr1   0.51396 0.14612 0.75661
 42 Zr2   0.78024 0.92737 0.72989
 43 Zr3   0.12384 0.79078 0.75616
 44 Zr4   0.39094 0.57390 0.72255
 45 Zr5   0.45180 0.85863 0.74400
 46 Xe1   0.28867 0.93148 0.13014
 47 Xe2   0.28771 0.25957 0.11422
 48 Xe3   0.93794 0.15598 0.11447
 49 Xe4   0.92371 0.83892 0.10450
 50 Xe5   0.59489 0.69299 0.08944
 51 Xe6   0.93635 0.61394 0.36137
 52 Xe7   0.59046 0.48503 0.37266
 53 Xe8   0.96133 0.93108 0.37493
 54 Xe9   0.77350 0.50260 0.85299
 55 Xe10  0.62537 0.15765 0.37203
 56 Xe11  0.59279 0.83171 0.34978
 57 Xe12  0.93358 0.47943 0.11236
```

| Site | Atoms in the cell | Neighbours (within 1.2 times either atom's nearest, as they are or scaled by covalent radii, with no atom but hydrogen between; a cation among anions lists only those) |
| --- | --- | --- |
| N1 | 1 | 1 N at 1.10 Å; 2 Xe at 3.67–3.95 Å |
| N2 | 1 | 1 N at 1.10 Å; 4 Xe at 3.78–4.02 Å |
| N3 | 1 | 1 N at 1.10 Å |
| N4 | 1 | 1 N at 1.10 Å; 2 Xe at 3.74–3.79 Å |
| N5 | 1 | 1 N at 1.10 Å; 3 Xe at 3.65–3.83 Å |
| N6 | 1 | 1 N at 1.10 Å; 3 Xe at 3.89–4.24 Å |
| N7 | 1 | 1 N at 1.10 Å; 1 Xe at 3.69 Å |
| N8 | 1 | 1 N at 1.10 Å; 1 Zr at 2.61 Å |
| N9 | 1 | 1 N at 1.10 Å; 2 Xe at 3.79–3.87 Å |
| N10 | 1 | 1 N at 1.10 Å; 4 Xe at 3.70–3.88 Å |
| N11 | 1 | 1 N at 1.10 Å; 3 Xe at 3.93–4.00 Å |
| N12 | 1 | 1 N at 1.10 Å; 3 Xe at 3.79–4.08 Å |
| N13 | 1 | 1 N at 1.10 Å; 5 Xe at 3.86–4.07 Å |
| N14 | 1 | 1 N at 1.10 Å; 2 Xe at 3.74–3.85 Å; 1 Xe at 4.24 Å |
| N15 | 1 | 1 N at 1.10 Å; 2 Xe at 3.75–3.76 Å |
| N16 | 1 | 1 N at 1.10 Å; 4 Xe at 3.85–4.18 Å |
| N17 | 1 | 1 N at 1.10 Å; 4 Xe at 3.74–4.17 Å |
| N18 | 1 | 1 N at 1.10 Å; 4 Xe at 3.91–4.46 Å |
| N19 | 1 | 1 N at 1.10 Å; 5 Xe at 3.75–3.92 Å |
| N20 | 1 | 1 N at 1.10 Å; 2 Xe at 3.58–3.85 Å; 1 Xe at 4.33 Å |
| N21 | 1 | 1 N at 1.10 Å; 2 Xe at 3.73–4.00 Å |
| N22 | 1 | 1 N at 1.10 Å |
| N23 | 1 | 1 N at 1.10 Å |
| N24 | 1 | 1 N at 1.10 Å; 1 Zr at 2.64 Å; 1 Xe at 4.09 Å |
| Cl1 | 1 | 2 Zr at 2.52–2.67 Å; 1 Xe at 3.88 Å |
| Cl2 | 1 | 2 Zr at 2.52–2.68 Å; 2 Xe at 3.78–3.92 Å |
| Cl3 | 1 | 1 Zr at 2.34 Å; 2 Xe at 4.00–4.11 Å |
| Cl4 | 1 | 1 Zr at 2.34 Å; 2 Xe at 3.87–4.11 Å |
| Cl5 | 1 | 1 Zr at 2.34 Å; 2 Xe at 3.82–4.08 Å |
| Cl6 | 1 | 1 Zr at 2.36 Å; 1 Xe at 4.20 Å |
| Cl7 | 1 | 1 Zr at 2.36 Å; 1 Xe at 4.25 Å |
| Cl8 | 1 | 2 Zr at 2.46–2.75 Å; 2 Xe at 4.00–4.29 Å |
| Cl9 | 1 | 2 Zr at 2.55–2.61 Å; 1 Xe at 3.85 Å |
| Cl10 | 1 | 2 Zr at 2.46–2.73 Å; 1 Xe at 4.05 Å |
| Cl11 | 1 | 1 Zr at 2.34 Å; 2 Xe at 3.83–3.93 Å; 1 Xe at 4.50 Å |
| Cl12 | 1 | 2 Zr at 2.55–2.60 Å; 3 Xe at 3.89–3.95 Å |
| Se1 | 1 | 2 Zr at 2.46–2.66 Å; 2 Xe at 3.95–4.12 Å |
| Se2 | 1 | 3 Zr at 2.58–2.85 Å; 1 Xe at 4.01 Å |
| Se3 | 1 | 2 Zr at 2.46–2.66 Å; 2 Xe at 4.01–4.16 Å |
| Se4 | 1 | 3 Zr at 2.58–2.87 Å; 2 Xe at 4.09 Å |
| Zr1 | 1 | 5 Cl at 2.34–2.73 Å |
| Zr2 | 1 | 3 Cl at 2.46–2.61 Å; 1 N at 2.64 Å |
| Zr3 | 1 | 3 Cl at 2.46–2.60 Å; 1 N at 2.61 Å |
| Zr4 | 1 | 5 Cl at 2.34–2.75 Å |
| Zr5 | 1 | 2 Cl at 2.52 Å |
| Xe1 | 1 | 4 N at 3.70–4.18 Å; 1 Cl at 4.11 Å |
| Xe2 | 1 | 8 N at 3.65–4.35 Å; 2 Cl at 3.82–4.00 Å |
| Xe3 | 1 | 5 N at 3.67–4.24 Å |
| Xe4 | 1 | 4 N at 3.75–4.09 Å; 1 Cl at 3.89 Å |
| Xe5 | 1 | 4 N at 3.83–4.02 Å; 2 Cl at 3.92–3.94 Å |
| Xe6 | 1 | 6 N at 3.58–4.18 Å |
| Xe7 | 1 | 4 N at 3.76–3.90 Å; 3 Cl at 3.83–4.20 Å; 1 N at 4.46 Å |
| Xe8 | 1 | 1 Cl at 3.85 Å; 5 N at 3.89–4.33 Å |
| Xe9 | 1 | 5 N at 3.69–3.85 Å; 6 Cl at 3.78–4.29 Å |
| Xe10 | 1 | 6 N at 3.85–4.24 Å; 3 Cl at 3.88–4.11 Å |
| Xe11 | 1 | 3 N at 3.78–3.93 Å; 1 Cl at 4.50 Å |
| Xe12 | 1 | 5 N at 3.79–3.94 Å; 1 Cl at 4.00 Å |

The main mesh makes the crystal repeat after at least 13.3 Å, with 2 k-points. On it r²SCAN-L's least direct gap is 2.06 eV. The ground state ran out of cycles before it met its tolerance, and is used because its last five changed the energy by at most 0.21 μeV per atom. VASP's susceptibility, in 10⁻⁶ cm³ per mole of cells, and its tensors, in ppm, are:

```
Approximate magnetic susceptibility, vGv (10^-6 cm^3/mole)
     1       -720.836056        -17.581576         -4.822435
     2        -17.772507       -710.386337        -31.560938
     3         -5.376466        -32.625944       -723.082362

CSA tensor (J. Mason, Solid State Nucl. Magn. Reson. 2, 285 (1993))
  for chemical shielding  (including the isotropic core contribution)
  BDIR labels direction of applied magnetic field (i.e. B0)
  For BDIR==1, B0 along x-axis, etc.
  Induced field listed along cartesian directions for each BDIR
 ------------------------------------------------------------------------------------------
                 EXCLUDING G=0 CONTRIBUTION              INCLUDING G=0 CONTRIBUTION
 ------------------------------------------------------------------------------------------
  ion  BDIR            X           Y           Z                X           Y           Z
          (   iso_shield        span        skew ) (   iso_shield        span        skew )
 ------------------------------------------------------------------------------------------
    1     1     -72.5521    241.6095    168.0223         -64.9199    241.7491    168.0498
          2     240.1098    -59.5805    176.6097         240.2559    -52.0855    176.8635
          3     169.0213    177.3603   -181.6641         169.0553    177.6250   -174.0508
          (    -104.5989    608.0111      0.9838 ) (     -97.0187    608.5951      0.9826 )
    2     1    -202.4358    -99.5090   -198.6521        -194.8036    -99.3694   -198.6247
          2     -98.3880   -189.6946    212.4215         -98.2419   -182.1995    212.6753
          3    -197.5383    210.4621    119.7124        -197.5044    210.7268    127.3257
          (     -90.8060    618.6483      0.9912 ) (     -83.2258    619.0478      0.9899 )
    3     1    -139.4810    117.3003   -239.7188        -131.8487    117.4399   -239.6914
          2     116.5901   -202.5296   -182.5188         116.7362   -195.0345   -182.2650
          3    -242.9527   -183.0963     82.9220        -242.9187   -182.8316     90.5354
          (     -86.3628    620.4748      0.9921 ) (     -78.7826    620.3065      0.9922 )
    4     1     -36.7265    305.0839      4.2898         -29.0942    305.2234      4.3172
          2     307.7016     66.2842      4.9799         307.8477     73.7793      5.2337
          3       5.6682      5.5667   -294.2268           5.7022      5.8314   -286.6134
          (     -88.2230    621.5603      0.9943 ) (     -80.6428    621.7667      0.9941 )
    5     1    -153.7465   -243.0593    -90.3790        -146.1142   -242.9197    -90.3515
          2    -241.3421    122.6734    155.4785        -241.1960    130.1684    155.7323
          3     -89.8026    155.4545   -244.2570         -89.7686    155.7192   -236.6437
          (     -91.7767    621.9224      0.9774 ) (     -84.1965    622.0034      0.9765 )
    6     1    -286.9060    -56.1706     20.4858        -279.2737    -56.0310     20.5132
          2     -57.5114    250.4087   -195.5972         -57.3653    257.9037   -195.3434
          3      21.2965   -195.1507   -224.3828          21.3305   -194.8860   -216.7695
          (     -86.9600    621.0205      0.9941 ) (     -79.3798    620.6412      0.9941 )
    7     1    -199.8023     95.9013    197.7142        -192.1701     96.0409    197.7417
          2      97.7765   -185.2256    211.2483          97.9226   -177.7306    211.5021
          3     200.1478    213.2808    113.6551         200.1818    213.5455    121.2685
          (     -90.4576    618.3087      0.9660 ) (     -82.8774    618.6532      0.9663 )
    8     1     -21.2586    217.1471    181.5569         -13.6264    217.2867    181.5844
          2     211.8440    -59.1443    163.6555         211.9901    -51.6492    163.9093
          3     181.5662    167.0719   -114.3812         181.6002    167.3366   -106.7678
          (     -64.9280    571.2515      0.9951 ) (     -57.3478    571.5571      0.9959 )
    9     1    -238.1562   -166.3143     -1.3977        -230.5239   -166.1747     -1.3702
          2    -167.3573    274.2112      6.3282        -167.2112    281.7062      6.5820
          3      -2.0931      8.3140   -297.4721          -2.0591      8.5787   -289.8588
          (     -87.1390    621.4177      0.9681 ) (     -79.5588    621.2537      0.9678 )
   10     1    -185.7255   -128.1570   -197.0264        -178.0933   -128.0174   -196.9990
          2    -126.9575   -142.8943    234.1720        -126.8114   -135.3992    234.4257
          3    -195.6577    232.6732     54.2312        -195.6237    232.9379     61.8446
          (     -91.4629    616.5883      0.9834 ) (     -83.8826    617.0030      0.9820 )
   11     1    -237.9743   -112.2902    127.2820        -230.3421   -112.1507    127.3095
          2    -111.0572    -43.2134   -281.1095        -110.9111    -35.7183   -280.8557
          3     126.6507   -282.8696     24.6605         126.6847   -282.6048     32.2738
          (     -85.5091    618.8848      0.9846 ) (     -77.9289    618.4047      0.9849 )
   12     1    -238.0140   -172.1050    -33.2626        -230.3818   -171.9654    -33.2351
          2    -172.1191    251.6939    101.0165        -171.9730    259.1890    101.2703
          3     -33.3539    100.9450   -284.1838         -33.3199    101.2097   -276.5705
          (     -90.1680    627.6074      0.9662 ) (     -82.5878    627.5681      0.9658 )
   13     1    -234.8210   -169.7955    -33.2605        -227.1888   -169.6559    -33.2331
          2    -171.3646    251.6774    100.5017        -171.2185    259.1724    100.7555
          3     -33.2950     99.7443   -280.1992         -33.2611    100.0091   -272.5858
          (     -87.7809    622.8115      0.9665 ) (     -80.2007    622.7656      0.9661 )
   14     1    -244.3235   -171.1517     -0.9614        -236.6913   -171.0121     -0.9340
          2    -169.7509    275.4437      7.1466        -169.6048    282.9387      7.4003
          3      -0.8612      6.8244   -298.1357          -0.8272      7.0891   -290.5224
          (     -89.0052    625.0227      0.9881 ) (     -81.4250    624.9016      0.9874 )
   15     1    -182.7738   -128.7722   -194.0642        -175.1416   -128.6326   -194.0367
          2    -128.4471   -141.6645    230.5870        -128.3010   -134.1694    230.8408
          3    -195.8106    231.9931     58.7977        -195.7766    232.2578     66.4110
          (     -88.5469    612.8887      0.9925 ) (     -80.9667    613.2464      0.9913 )
   16     1    -244.6918   -111.1694    127.2799        -237.0596   -111.0298    127.3073
          2    -111.4183    -47.1576   -284.0034        -111.2723    -39.6625   -283.7496
          3     128.5196   -284.9198     20.3426         128.5535   -284.6551     27.9560
          (     -90.5023    624.0290      0.9818 ) (     -82.9220    623.5904      0.9818 )
   17     1    -200.6880     99.6019    201.7703        -193.0557     99.7415    201.7978
          2      98.4180   -188.9031    213.8108          98.5641   -181.4080    214.0646
          3     200.1408    214.7088    114.2542         200.1748    214.9735    121.8675
          (     -91.7790    623.8794      0.9722 ) (     -84.1987    624.2614      0.9723 )
   18     1    -288.4758    -57.2593     20.9470        -280.8435    -57.1197     20.9744
          2     -58.1715    249.7305   -195.2200         -58.0254    257.2256   -194.9662
          3      20.9938   -196.0106   -224.5183          21.0278   -195.7459   -216.9049
          (     -87.7545    621.0795      0.9985 ) (     -80.1743    620.7693      0.9980 )
   19     1    -156.0266   -239.9784    -90.3024        -148.3943   -239.8388    -90.2750
          2    -242.6672    124.0408    153.5655        -242.5211    131.5358    153.8193
          3     -91.7263    154.5596   -241.4381         -91.6923    154.8243   -233.8247
          (     -91.1413    619.3283      0.9835 ) (     -83.5611    619.2606      0.9836 )
   20     1     -60.5676    228.7567    187.9143         -52.9353    228.8963    187.9418
          2     227.6967   -101.9914    178.8080         227.8428    -94.4963    179.0618
          3     188.6934    178.7068   -158.1382         188.7274    178.9715   -150.5248
          (    -106.8990    609.4473      0.9686 ) (     -99.3188    610.0350      0.9676 )
   21     1    -195.6329    -98.7893   -195.4668        -188.0007    -98.6497   -195.4394
          2     -98.3857   -188.4937    209.3338         -98.2397   -180.9987    209.5876
          3    -196.1168    210.5281    123.6231        -196.0828    210.7928    131.2364
          (     -86.8345    616.0047      0.9820 ) (     -79.2543    616.3970      0.9807 )
   22     1    -138.1262    116.8080   -242.8323        -130.4939    116.9476   -242.8048
          2     116.6873   -206.0477   -186.9315         116.8334   -198.5526   -186.6777
          3    -238.9777   -183.6063     77.9174        -238.9437   -183.3415     85.5308
          (     -88.7522    622.3601      0.9823 ) (     -81.1719    622.0000      0.9836 )
   23     1     -35.4786    304.4058      3.8011         -27.8463    304.5454      3.8285
          2     303.0239     64.4129      5.6353         303.1699     71.9080      5.8891
          3       2.9303      5.3553   -294.8467           2.9643      5.6200   -287.2334
          (     -88.6375    617.7156      0.9918 ) (     -81.0572    617.9607      0.9913 )
   24     1     -34.3582    229.1339    162.4457         -26.7260    229.2735    162.4732
          2     226.4900    -19.5941    164.2136         226.6361    -12.0991    164.4674
          3     163.6817    167.6238   -138.6708         163.7157    167.8885   -131.0575
          (     -64.2077    576.8905      0.9872 ) (     -56.6275    577.1432      0.9883 )
   25     1     510.0334    -49.6561    -22.2736         517.6657    -49.5165    -22.2462
          2     -42.3335    537.2629     -6.5532         -42.1874    544.7580     -6.2995
          3      -5.2026     -7.7369    583.3309          -5.1686     -7.4722    590.9442
          (     543.5424    112.3349     -0.7383 ) (     551.1226    112.1958     -0.7330 )
   26     1     500.5916    -51.3521     -3.1260         508.2239    -51.2125     -3.0986
          2     -38.3912    528.0913     -5.1980         -38.2451    535.5864     -4.9442
          3      14.8528     -4.0810    567.7541          14.8868     -3.8162    575.3674
          (     532.1457    105.0777     -0.6986 ) (     539.7259    104.7514     -0.7025 )
   27     1     530.2356    -41.2825   -375.7522         537.8678    -41.1430   -375.7248
          2     -58.6237     64.7425    101.6757         -58.4776     72.2376    101.9295
          3    -396.7021    115.3027    280.9466        -396.6681    115.5674    288.5600
          (     291.9749    863.8180      0.7078 ) (     299.5551    864.0914      0.7068 )
   28     1     110.6018    -70.3657    146.8786         118.2340    -70.2261    146.9061
          2    -102.3466    435.4464   -434.2414        -102.2005    442.9415   -433.9876
          3     115.4668   -303.1028    466.7786         115.5008   -302.8381    474.3920
          (     337.6089    799.9541      0.8606 ) (     345.1892    799.6200      0.8600 )
   29     1     107.0674    -46.0882    144.6317         114.6996    -45.9486    144.6592
          2     -82.3676    442.1768   -453.8762         -82.2215    449.6719   -453.6224
          3     110.7897   -299.8407    438.1551         110.8237   -299.5760    445.7684
          (     329.1331    814.9850      0.7768 ) (     336.7133    814.6243      0.7762 )
   30     1     418.4192    231.3798    294.0196         426.0515    231.5193    294.0470
          2     233.3192    242.3239    241.3642         233.4653    249.8190    241.6180
          3     307.9859    237.8744    278.6959         308.0198    238.1391    286.3092
          (     313.1463    831.0897      0.8122 ) (     320.7265    831.5554      0.8120 )
   31     1     424.0437    239.3205    299.2217         431.6760    239.4601    299.2491
          2     235.3988    264.2783    233.4329         235.5449    271.7733    233.6866
          3     308.3758    234.2572    237.4419         308.4097    234.5219    245.0552
          (     308.5880    846.6576      0.7576 ) (     316.1682    847.0610      0.7577 )
   32     1     440.9323      5.9563    -24.2684         448.5645      6.0959    -24.2410
          2     -32.7903    664.8766   -103.9100         -32.6442    672.3716   -103.6562
          3     -24.4572    -90.6927    491.3650         -24.4232    -90.4280    498.9784
          (     532.3913    292.0948      0.6175 ) (     539.9715    291.6268      0.6180 )
   33     1     614.4584    -17.3102     16.7047         622.0907    -17.1707     16.7321
          2     -46.6844    635.5841      3.0831         -46.5383    643.0792      3.3369
          3      -6.5534     -9.1607    659.1455          -6.5194     -8.8960    666.7588
          (     636.3960     73.1658     -0.7026 ) (     643.9762     72.7889     -0.7113 )
   34     1     437.1934      4.9773    -20.7434         444.8257      5.1168    -20.7159
          2     -29.5852    655.9268   -103.6375         -29.4391    663.4219   -103.3837
          3     -17.4163    -84.9100    498.5528         -17.3823    -84.6452    506.1661
          (     530.5577    278.3705      0.6537 ) (     538.1379    277.9172      0.6540 )
   35     1     550.7113    -36.1688   -378.3914         558.3435    -36.0292   -378.3639
          2     -50.3835     43.6368     99.1751         -50.2374     51.1319     99.4289
          3    -401.6648    116.6323    264.6644        -401.6308    116.8970    272.2778
          (     286.3375    889.4194      0.7022 ) (     293.9177    889.7119      0.7011 )
   36     1     610.0103    -19.4338     15.1671         617.6426    -19.2942     15.1946
          2     -49.6406    633.5644     -1.7033         -49.4945    641.0595     -1.4495
          3      -5.7056     -9.8559    656.0306          -5.6716     -9.5912    663.6439
          (     633.2018     79.3985     -0.6203 ) (     640.7820     78.9856     -0.6287 )
   37     1    -119.0208    758.1958    551.4121        -111.3885    758.3354    551.4396
          2     922.0179   -316.9443    920.3129         922.1639   -309.4493    920.5667
          3     629.4336    871.5699   -363.2122         629.4676    871.8346   -355.5988
          (    -266.3924   2571.3644      0.6332 ) (    -258.8122   2571.9665      0.6330 )
   38     1     647.9317   -100.2324   -465.8973         655.5640   -100.0928   -465.8698
          2     -49.1635     -6.1263    318.1169         -49.0174      1.3687    318.3707
          3    -396.7445    326.1965    716.1721        -396.7105    326.4612    723.7854
          (     452.6591   1326.3304      0.3160 ) (     460.2394   1326.6708      0.3154 )
   39     1    -144.5279    759.5730    530.2610        -136.8957    759.7126    530.2885
          2     932.8482   -242.8891    895.1590         932.9943   -235.3941    895.4128
          3     590.3813    849.8459   -404.0588         590.4153    850.1106   -396.4454
          (    -263.8253   2513.9091      0.6587 ) (    -256.2451   2514.5086      0.6585 )
   40     1     642.5587    -88.7249   -457.8711         650.1909    -88.5854   -457.8436
          2     -61.5850      6.7918    326.1071         -61.4389     14.2869    326.3609
          3    -359.2608    380.2611    695.0395        -359.2268    380.5258    702.6528
          (     448.1300   1318.4816      0.2559 ) (     455.7102   1318.8334      0.2553 )
   41     1    1122.3011     88.3715     31.4747        1129.9333     88.5111     31.5022
          2      78.1790    830.1453    -85.0105          78.3250    837.6403    -84.7567
          3      11.3593    -56.5856   1106.7161          11.3933    -56.3209   1114.3295
          (    1019.7208    353.8947     -0.8815 ) (    1027.3010    354.0542     -0.8803 )
   42     1     322.8575    367.3599    115.6007         330.4898    367.4995    115.6282
          2     345.8008    223.8186    527.5631         345.9469    231.3137    527.8169
          3     110.5849    512.5203    343.9324         110.6189    512.7850    351.5458
          (     296.8695   1281.4447      0.1704 ) (     304.4497   1282.0530      0.1702 )
   43     1     341.6864    362.7291    128.9127         349.3186    362.8687    128.9401
          2     338.1157    222.7949    510.2028         338.2617    230.2900    510.4566
          3     126.6429    501.3595    366.1503         126.6769    501.6242    373.7637
          (     310.2105   1258.5534      0.1913 ) (     317.7908   1259.1629      0.1911 )
   44     1    1117.5366     77.4869     32.1418        1125.1688     77.6265     32.1692
          2      63.1700    821.4488    -99.6808          63.3160    828.9439    -99.4270
          3      15.4529    -71.2042   1087.2334          15.4868    -70.9395   1094.8467
          (    1008.7396    354.1947     -0.8741 ) (    1016.3198    354.3122     -0.8727 )
   45     1     775.7844      6.1703   -133.7177         783.4167      6.3099   -133.6903
          2      13.7755    206.5457    177.6470          13.9216    214.0408    177.9008
          3    -139.1571    186.0518    460.0943        -139.1231    186.3165    467.7077
          (     480.8082    728.2856     -0.1078 ) (     488.3884    728.6038     -0.1089 )
   46     1    5618.9930      6.1291    -19.5058        5626.6253      6.2687    -19.4784
          2      -1.8000   5688.0481     11.5890          -1.6539   5695.5432     11.8428
          3     -10.7098    -17.3533   5614.0239         -10.6758    -17.0886   5621.6373
          (    5640.3550     87.0839      0.3016 ) (    5647.9352     86.9118      0.3015 )
   47     1    5620.7335     27.2633      4.8977        5628.3657     27.4028      4.9251
          2      30.2875   5638.4966     -3.0007          30.4336   5645.9916     -2.7469
          3       2.2298      5.5154   5564.2750           2.2638      5.7802   5571.8883
          (    5607.8350     95.7865      0.2571 ) (    5615.4152     95.8692      0.2615 )
   48     1    5615.0565     24.6104    -17.0293        5622.6887     24.7500    -17.0019
          2      24.1355   5584.7502     11.7287          24.2816   5592.2453     11.9825
          3     -16.8990      5.4389   5576.5886         -16.8650      5.7037   5584.2019
          (    5592.1318     73.6264      0.1568 ) (    5599.7120     73.9752      0.1481 )
   49     1    5546.3308      4.0874    -10.5096        5553.9631      4.2270    -10.4821
          2       1.0571   5596.8841    -10.4132           1.2032   5604.3791    -10.1594
          3      -0.6177    -43.4465   5555.0166          -0.5837    -43.1818   5562.6299
          (    5566.0772     70.8812      0.7530 ) (    5573.6574     70.3927      0.7579 )
   50     1    5638.8790      6.3612     15.6299        5646.5113      6.5007     15.6573
          2      14.7246   5611.0411     24.7351          14.8707   5618.5361     24.9889
          3       3.7677     15.8498   5585.9439           3.8017     16.1145   5593.5573
          (    5611.9547     72.4805     -0.1048 ) (    5619.5349     72.8886     -0.1042 )
   51     1    5598.4084     15.9595     21.0819        5606.0406     16.0991     21.1093
          2      12.1803   5552.5235     21.7358          12.3264   5560.0186     21.9896
          3      22.3977     12.7900   5601.1295          22.4317     13.0547   5608.7428
          (    5584.0205     82.1650      0.2179 ) (    5591.6007     82.6157      0.2160 )
   52     1    5586.8931      4.4358     18.1063        5594.5254      4.5754     18.1337
          2      11.7059   5672.9413    -43.1008          11.8520   5680.4364    -42.8470
          3      26.2382    -42.0909   5598.2627          26.2722    -41.8261   5605.8761
          (    5619.3657    133.2229      0.2838 ) (    5626.9459    132.9016      0.2798 )
   53     1    5548.8741     -1.2678    -19.8541        5556.5064     -1.1283    -19.8267
          2      -0.2903   5590.5860      6.6997          -0.1442   5598.0811      6.9534
          3      -6.5130    -31.7335   5592.4016          -6.4790    -31.4687   5600.0149
          (    5577.2873     60.8060     -0.2058 ) (    5584.8675     60.4638     -0.2135 )
   54     1    5589.3592    -22.0937     10.4141        5596.9914    -21.9541     10.4416
          2     -25.8155   5550.2139     26.6588         -25.6694   5557.7089     26.9126
          3      -0.1615     36.3769   5595.3519          -0.1276     36.6416   5602.9653
          (    5578.3083     88.6469     -0.5925 ) (    5585.8886     88.9474     -0.5906 )
   55     1    5662.2202     -4.5580    -20.2111        5669.8525     -4.4184    -20.1836
          2      -7.4386   5621.0815    -16.3983          -7.2925   5628.5765    -16.1445
          3     -22.0645    -21.2905   5659.0711         -22.0305    -21.0258   5666.6845
          (    5647.4576     73.7032     -0.0953 ) (    5655.0378     73.4690     -0.0874 )
   56     1    5620.8412     -6.7643    -21.6781        5628.4734     -6.6247    -21.6506
          2     -10.7105   5690.0191     35.1622         -10.5644   5697.5141     35.4160
          3     -13.8191     -3.0148   5639.0900         -13.7851     -2.7501   5646.7034
          (    5649.9834     87.1075      0.2457 ) (    5657.5636     87.0729      0.2492 )
   57     1    5624.9896     -5.5616     12.7259        5632.6218     -5.4220     12.7534
          2      -5.9550   5639.0111     26.3289          -5.8089   5646.5062     26.5827
          3       4.1359     30.8253   5597.3133           4.1699     31.0900   5604.9267
          (    5620.4380     73.1163     -0.2787 ) (    5628.0182     73.4237     -0.2792 )
```

The susceptibility's mean is -718.1. For a cell of 1815.6 Å³ that is -0.657×10⁻⁶ by volume, so the sample's own field adds −(8π/3) × (-0.657) = 5.50 ppm. Atom 1's tensor without that term has the diagonal -72.55, -59.58, -181.66, whose mean is -104.60. With the term, and averaged over like atoms, N1 has -99.10 ppm. Like atoms differ by at most 0.00 ppm before they are averaged.

| Site | σ₁₁ | σ₂₂ | σ₃₃ | Isotropic |
| --- | --- | --- | --- | --- |
| N1 | -303.7 | -298.5 | 304.9 | -99.1 |
| N2 | -292.7 | -289.6 | 326.3 | -85.3 |
| N3 | -288.4 | -286.0 | 331.9 | -80.9 |
| N4 | -290.6 | -288.7 | 331.2 | -82.7 |
| N5 | -296.0 | -288.8 | 326.0 | -86.3 |
| N6 | -289.0 | -287.1 | 331.7 | -81.5 |
| N7 | -294.6 | -284.2 | 324.0 | -85.0 |
| N8 | -250.3 | -249.1 | 321.2 | -59.4 |
| N9 | -292.1 | -282.1 | 329.2 | -81.6 |
| N10 | -293.5 | -287.9 | 323.5 | -86.0 |
| N11 | -287.7 | -283.1 | 330.7 | -80.0 |
| N12 | -297.4 | -286.7 | 330.2 | -84.7 |
| N13 | -293.4 | -282.9 | 329.4 | -82.3 |
| N14 | -293.1 | -289.2 | 331.8 | -83.5 |
| N15 | -288.3 | -285.7 | 324.9 | -83.0 |
| N16 | -294.8 | -289.1 | 328.9 | -85.0 |
| N17 | -297.2 | -288.6 | 327.0 | -86.3 |
| N18 | -289.4 | -288.8 | 331.4 | -82.3 |
| N19 | -293.8 | -288.7 | 325.5 | -85.6 |
| N20 | -308.0 | -298.2 | 302.0 | -101.4 |
| N21 | -288.8 | -282.8 | 327.6 | -81.3 |
| N22 | -292.3 | -287.2 | 329.7 | -83.3 |
| N23 | -290.0 | -287.4 | 327.9 | -83.1 |
| N24 | -252.2 | -248.8 | 324.9 | -58.7 |
| Cl1 | 479.2 | 576.5 | 591.4 | 549.0 |
| Cl2 | 473.0 | 562.2 | 577.8 | 537.6 |
| Cl3 | -32.8 | 93.9 | 831.3 | 297.5 |
| Cl4 | 57.9 | 113.9 | 857.6 | 343.1 |
| Cl5 | 32.7 | 123.8 | 847.4 | 334.6 |
| Cl6 | 15.4 | 93.6 | 847.0 | 318.6 |
| Cl7 | -2.5 | 100.1 | 844.6 | 314.1 |
| Cl8 | 422.1 | 477.8 | 713.8 | 537.9 |
| Cl9 | 596.9 | 659.2 | 669.7 | 641.9 |
| Cl10 | 427.4 | 475.5 | 705.3 | 536.1 |
| Cl11 | -49.0 | 83.9 | 840.6 | 291.8 |
| Cl12 | 590.9 | 655.3 | 669.9 | 638.7 |
| Se1 | -1275.5 | -803.6 | 1296.4 | -260.9 |
| Se2 | -135.4 | 318.7 | 1191.2 | 458.2 |
| Se3 | -1239.6 | -810.3 | 1274.9 | -258.3 |
| Se4 | -149.6 | 341.4 | 1169.2 | 453.6 |
| Zr1 | 796.3 | 1129.1 | 1150.3 | 1025.2 |
| Zr2 | -302.3 | 229.6 | 979.8 | 302.4 |
| Zr3 | -273.7 | 235.5 | 985.4 | 315.7 |
| Zr4 | 785.6 | 1117.3 | 1139.8 | 1014.2 |
| Zr5 | 108.8 | 512.8 | 837.4 | 486.3 |
| Xe1 | 5606.8 | 5637.1 | 5693.7 | 5645.9 |
| Xe2 | 5569.6 | 5605.0 | 5665.4 | 5613.3 |
| Xe3 | 5562.5 | 5594.0 | 5636.4 | 5597.6 |
| Xe4 | 5545.3 | 5553.8 | 5615.7 | 5571.6 |
| Xe5 | 5579.8 | 5620.0 | 5652.6 | 5617.5 |
| Xe6 | 5551.2 | 5583.6 | 5633.8 | 5589.5 |
| Xe7 | 5564.6 | 5612.5 | 5697.5 | 5624.9 |
| Xe8 | 5550.4 | 5587.1 | 5610.9 | 5582.8 |
| Xe9 | 5530.6 | 5601.3 | 5619.5 | 5583.8 |
| Xe10 | 5615.2 | 5655.1 | 5688.6 | 5653.0 |
| Xe11 | 5615.6 | 5648.2 | 5702.7 | 5655.5 |
| Xe12 | 5585.8 | 5632.7 | 5659.2 | 5625.9 |

The coarser mesh makes the crystal repeat after at least 10.4 Å, with 1 k-points. On it r²SCAN-L's least direct gap is 1.98 eV. VASP's susceptibility, in 10⁻⁶ cm³ per mole of cells, and its tensors, in ppm, are:

```
Approximate magnetic susceptibility, vGv (10^-6 cm^3/mole)
     1       -723.404190        -20.165942         -9.027426
     2        -20.183820       -727.115457        -30.392195
     3         -8.929295        -30.431104       -727.529928

CSA tensor (J. Mason, Solid State Nucl. Magn. Reson. 2, 285 (1993))
  for chemical shielding  (including the isotropic core contribution)
  BDIR labels direction of applied magnetic field (i.e. B0)
  For BDIR==1, B0 along x-axis, etc.
  Induced field listed along cartesian directions for each BDIR
 ------------------------------------------------------------------------------------------
                 EXCLUDING G=0 CONTRIBUTION              INCLUDING G=0 CONTRIBUTION
 ------------------------------------------------------------------------------------------
  ion  BDIR            X           Y           Z                X           Y           Z
          (   iso_shield        span        skew ) (   iso_shield        span        skew )
 ------------------------------------------------------------------------------------------
    1     1     -72.1627    240.7912    169.1153         -64.5054    240.9522    169.1812
          2     244.2254    -64.3225    177.3131         244.3873    -56.7192    177.5131
          3     166.7246    185.5892   -181.2776         166.7849    185.8241   -173.6139
          (    -105.9209    617.1995      0.9553 ) (     -98.2795    617.7401      0.9546 )
    2     1    -202.7460    -99.2765   -198.8134        -195.0887    -99.1154   -198.7475
          2     -98.1688   -190.5876    212.6149         -98.0069   -182.9843    212.8149
          3    -197.4131    210.9899    121.6582        -197.3528    211.2248    129.3219
          (     -90.5585    620.2155      0.9913 ) (     -82.9170    620.5322      0.9899 )
    3     1    -139.5481    117.1682   -239.9321        -131.8908    117.3292   -239.8662
          2     116.4612   -202.1581   -182.2428         116.6231   -194.5548   -182.0428
          3    -242.8407   -182.3233     83.6923        -242.7804   -182.0884     91.3561
          (     -86.0046    620.5418      0.9900 ) (     -78.3631    620.4159      0.9898 )
    4     1     -36.7273    305.0867      4.3103         -29.0699    305.2477      4.3762
          2     307.7008     66.2303      5.0814         307.8627     73.8336      5.2813
          3       5.7424      5.4254   -294.2271           5.8027      5.6603   -286.5633
          (     -88.2413    621.5751      0.9940 ) (     -80.5999    621.8418      0.9938 )
    5     1    -153.7818   -243.1045    -90.3894        -146.1245   -242.9435    -90.3235
          2    -241.4018    122.4024    155.6851        -241.2399    130.0057    155.8850
          3     -89.8689    157.5759   -246.3583         -89.8086    157.8108   -238.6945
          (     -92.5792    624.7392      0.9695 ) (     -84.9378    624.7889      0.9687 )
    6     1    -286.9398    -56.1721     20.4758        -279.2825    -56.0111     20.5417
          2     -57.5051    250.4079   -195.5653         -57.3433    258.0113   -195.3653
          3      21.1238   -195.4589   -224.7495          21.1841   -195.2240   -217.0858
          (     -87.0938    621.4134      0.9933 ) (     -79.4523    621.1282      0.9932 )
    7     1    -199.9049     95.7567    197.5381        -192.2476     95.9177    197.6040
          2      97.1358   -186.2900    210.6935          97.2976   -178.6866    210.8934
          3     201.2052    216.7573    115.9065         201.2656    216.9922    123.5702
          (     -90.0961    621.9244      0.9632 ) (     -82.4547    622.2608      0.9635 )
    8     1     -19.2200    218.3235    178.2219         -11.5627    218.4846    178.2878
          2     208.1611    -63.9474    172.2596         208.3230    -56.3440    172.4596
          3     187.7391    172.3429   -124.7849         187.7994    172.5778   -117.1211
          (     -69.3174    585.7872      0.9473 ) (     -61.6759    586.2609      0.9471 )
    9     1    -238.2439   -166.3072     -1.3739        -230.5866   -166.1462     -1.3081
          2    -167.2023    274.1848      6.1077        -167.0404    281.7881      6.3077
          3      -2.2346      8.2906   -296.7425          -2.1743      8.5255   -289.0787
          (     -86.9339    620.6019      0.9706 ) (     -79.2924    620.4770      0.9703 )
   10     1    -186.2834   -128.2120   -197.3035        -178.6260   -128.0510   -197.2377
          2    -126.6917   -143.7193    234.3739        -126.5298   -136.1160    234.5739
          3    -194.8146    233.5069     57.1337        -194.7543    233.7418     64.7974
          (     -90.9563    617.7466      0.9859 ) (     -83.3149    618.0606      0.9845 )
   11     1    -238.2827   -112.2203    127.2972        -230.6254   -112.0592    127.3631
          2    -110.4763    -43.8711   -282.1189        -110.3145    -36.2678   -281.9189
          3     126.0840   -282.2320     25.9067         126.1443   -281.9970     33.5705
          (     -85.4157    619.1299      0.9849 ) (     -77.7742    618.7269      0.9852 )
   12     1    -238.0570   -172.2239    -33.2317        -230.3996   -172.0629    -33.1658
          2    -171.9374    251.6472    101.0549        -171.7755    259.2505    101.2548
          3     -33.3837    101.2264   -284.9826         -33.3234    101.4613   -277.3189
          (     -90.4641    628.3807      0.9638 ) (     -82.8227    628.3456      0.9635 )
   13     1    -234.9528   -169.8407    -33.3233        -227.2955   -169.6796    -33.2575
          2    -170.9582    251.6037    100.7369        -170.7963    259.2070    100.9369
          3     -33.2052     99.5340   -279.4664         -33.1449     99.7689   -271.8027
          (     -87.6052    621.9774      0.9686 ) (     -79.9637    621.9298      0.9684 )
   14     1    -244.3926   -171.1622     -1.0326        -236.7352   -171.0012     -0.9667
          2    -169.7479    275.4615      7.3665        -169.5860    283.0648      7.5664
          3      -0.7193      6.6676   -299.7586          -0.6590      6.9025   -292.0949
          (     -89.5632    626.5644      0.9837 ) (     -81.9218    626.4810      0.9831 )
   15     1    -183.2451   -128.4759   -194.3163        -175.5878   -128.3149   -194.2504
          2    -127.8006   -143.5125    231.0670        -127.6388   -135.9092    231.2669
          3    -194.9614    233.3205     62.2059        -194.9011    233.5554     69.8696
          (     -88.1839    615.9226      0.9860 ) (     -80.5424    616.1244      0.9853 )
   16     1    -244.6701   -111.0615    127.6373        -237.0128   -110.9004    127.7031
          2    -110.9840    -47.1979   -282.5057        -110.8221    -39.5946   -282.3058
          3     128.5603   -286.0533     21.5668         128.6206   -285.8184     29.2305
          (     -90.1004    623.9198      0.9828 ) (     -82.4589    623.6037      0.9826 )
   17     1    -201.0120     99.4985    201.7896        -193.3547     99.6595    201.8554
          2      98.3982   -189.1113    213.9327          98.5600   -181.5080    214.1326
          3     199.8135    214.2823    115.9810         199.8738    214.5172    123.6448
          (     -91.3808    624.1626      0.9747 ) (     -83.7393    624.5081      0.9750 )
   18     1    -288.4822    -57.2170     20.8792        -280.8249    -57.0560     20.9451
          2     -58.1296    249.6144   -195.2486         -57.9678    257.2177   -195.0486
          3      21.1225   -195.6980   -224.3704          21.1828   -195.4631   -216.7067
          (     -87.7461    620.8242      0.9983 ) (     -80.1046    620.6680      0.9974 )
   19     1    -156.2858   -239.9575    -90.5050        -148.6285   -239.7965    -90.4391
          2    -242.3406    123.8250    153.7959        -242.1788    131.4284    153.9959
          3     -91.6108    153.5128   -238.7257         -91.5505    153.7477   -231.0620
          (     -90.3955    617.4072      0.9858 ) (     -82.7540    617.2108      0.9866 )
   20     1     -59.9560    228.0385    188.7340         -52.2987    228.1996    188.7999
          2     231.0424   -107.7770    179.9700         231.2042   -100.1737    180.1699
          3     187.9034    187.7368   -157.2984         187.9637    187.9717   -149.6346
          (    -108.3438    620.0214      0.9385 ) (    -100.7023    620.5648      0.9378 )
   21     1    -195.9697    -98.5586   -195.6420        -188.3123    -98.3976   -195.5762
          2     -98.1737   -189.5586    209.4834         -98.0118   -181.9553    209.6834
          3    -195.3887    211.0327    125.8889        -195.3284    211.2676    133.5526
          (     -86.5464    617.9771      0.9789 ) (     -78.9050    618.2230      0.9779 )
   22     1    -138.1227    117.0799   -242.9252        -130.4654    117.2409   -242.8593
          2     116.0557   -207.4032   -187.2345         116.2176   -199.7999   -187.0346
          3    -240.3745   -185.1203     78.3309        -240.3142   -184.8854     85.9946
          (     -89.0650    625.2648      0.9774 ) (     -81.4235    624.9040      0.9787 )
   23     1     -35.4682    304.3762      3.6873         -27.8109    304.5372      3.7531
          2     303.1460     64.3277      5.1986         303.3079     71.9310      5.3985
          3       2.6242      5.2824   -294.8335           2.6845      5.5173   -287.1697
          (     -88.6580    617.7046      0.9920 ) (     -81.0165    617.9519      0.9918 )
   24     1     -32.6388    230.1155    159.8883         -24.9814    230.2765    159.9541
          2     224.3715    -22.7529    170.9312         224.5334    -15.1496    171.1312
          3     168.4279    171.9052   -147.6092         168.4882    172.1401   -139.9454
          (     -67.6670    588.4844      0.9530 ) (     -60.0255    588.9203      0.9530 )
   25     1     511.3646    -68.6986    -30.0063         519.0219    -68.5376    -29.9404
          2     -31.6230    518.4353      4.7616         -31.4611    526.0387      4.9616
          3       8.7897    -40.2891    619.0545           8.8500    -40.0542    626.7182
          (     549.6181    160.0504     -0.2811 ) (     557.2596    159.8040     -0.2788 )
   26     1     501.5200    -68.8897     -9.6988         509.1773    -68.7286     -9.6329
          2     -28.6929    510.4511      4.4550         -28.5310    518.0545      4.6550
          3      29.1674    -36.1054    615.4931          29.2277    -35.8705    623.1568
          (     542.4881    163.7277     -0.1360 ) (     550.1295    163.5074     -0.1344 )
   27     1     528.6287    -42.0061   -383.2708         536.2860    -41.8451   -383.2049
          2     -56.7759     59.0379    102.5781         -56.6140     66.6412    102.7780
          3    -394.1880    115.0320    275.3730        -394.1277    115.2669    283.0367
          (     287.6799    869.9677      0.7058 ) (     295.3213    870.1282      0.7048 )
   28     1     111.4539    -72.8040    145.9544         119.1113    -72.6429    146.0203
          2    -106.8376    426.9985   -435.7302        -106.6758    434.6018   -435.5303
          3     113.7720   -325.9711    447.9066         113.8323   -325.7362    455.5704
          (     328.7864    811.6405      0.8623 ) (     336.4278    811.3819      0.8618 )
   29     1     108.0629    -48.6510    139.9047         115.7202    -48.4900    139.9706
          2     -85.4128    433.0953   -460.7723         -85.2509    440.6986   -460.5724
          3     110.3647   -333.6246    412.4232         110.4250   -333.3897    420.0869
          (     317.8605    841.8562      0.7571 ) (     325.5019    841.5673      0.7567 )
   30     1     418.4360    228.8021    291.8248         426.0933    228.9631    291.8907
          2     233.0125    246.1608    247.8090         233.1744    253.7641    248.0090
          3     308.5684    235.4810    269.5419         308.6287    235.7159    277.2057
          (     311.3795    835.2041      0.7888 ) (     319.0210    835.6390      0.7888 )
   31     1     423.2297    237.1242    297.2020         430.8871    237.2852    297.2679
          2     234.6646    267.3760    235.1787         234.8265    274.9794    235.3786
          3     312.3156    230.0435    233.3706         312.3759    230.2784    241.0344
          (     307.9921    847.6999      0.7450 ) (     315.6336    848.0957      0.7452 )
   32     1     433.5398      5.4721    -28.6262         441.1971      5.6332    -28.5603
          2     -41.2310    645.6867    -82.6784         -41.0692    653.2901    -82.4785
          3     -61.2548   -115.4238    529.8850         -61.1945   -115.1889    537.5487
          (     536.3705    301.3057      0.3122 ) (     544.0120    300.9095      0.3124 )
   33     1     608.0986      9.5147     -0.2699         615.7560      9.6757     -0.2040
          2     -51.7641    649.8420    -63.5635         -51.6022    657.4453    -63.3636
          3      41.5391    -60.8284    637.5707          41.5994    -60.5935    645.2345
          (     631.8371    133.2498      0.7175 ) (     639.4786    132.8076      0.7186 )
   34     1     428.8381      3.6585    -26.2501         436.4954      3.8195    -26.1842
          2     -39.5670    645.5771    -85.6125         -39.4051    653.1804    -85.4125
          3     -45.1006   -111.5543    518.6740         -45.0403   -111.3194    526.3377
          (     531.0297    296.3092      0.4087 ) (     538.6712    295.9161      0.4091 )
   35     1     552.8096    -34.4927   -386.1747         560.4669    -34.3316   -386.1088
          2     -59.9922     59.0494    107.6740         -59.8304     66.6527    107.8740
          3    -393.5247    121.0747    260.6393        -393.4644    121.3096    268.3030
          (     290.8328    891.2332      0.6772 ) (     298.4742    891.3974      0.6762 )
   36     1     602.4997      9.7596     -0.6397         610.1570      9.9206     -0.5738
          2     -53.4771    656.8672    -75.5548         -53.3152    664.4705    -75.3548
          3      37.0839    -58.4881    630.8860          37.1442    -58.2532    638.5497
          (     630.0843    143.4845      0.7219 ) (     637.7258    143.0243      0.7233 )
   37     1    -118.7356    695.4495    585.7129        -111.0782    695.6105    585.7788
          2     737.6427     -8.3015   1398.7586         737.8046     -0.6981   1398.9585
          3     732.8229   1016.9958   -395.8204         732.8832   1017.2307   -388.1566
          (    -174.2858   3005.8878      0.4998 ) (    -166.6443   3006.3964      0.4998 )
   38     1     671.4014    -96.0698   -522.4351         679.0587    -95.9088   -522.3693
          2     -20.9488    167.1459    490.3282         -20.7870    174.7492    490.5281
          3    -296.8456    293.4626    346.2186        -296.7853    293.6975    353.8823
          (     394.9220   1246.7295      0.1102 ) (     402.5634   1246.9394      0.1096 )
   39     1    -150.7668    692.5356    560.7670        -143.1094    692.6966    560.8329
          2     738.9970    102.8265   1354.5985         739.1589    110.4298   1354.7984
          3     703.7291    971.4649   -417.9498         703.7894    971.6998   -410.2860
          (    -155.2967   2916.8408      0.5384 ) (    -147.6552   2917.3404      0.5384 )
   40     1     675.8788    -89.9235   -513.3473         683.5361    -89.7625   -513.2815
          2     -46.3979    196.1989    482.4967         -46.2360    203.8022    482.6966
          3    -247.2902    322.2084    322.8422        -247.2298    322.4433    330.5060
          (     398.3066   1220.5844      0.0643 ) (     405.9481   1220.7912      0.0636 )
   41     1    1132.3849     91.2049     31.3817        1140.0422     91.3659     31.4476
          2      80.3609    821.7386    -77.3785          80.5228    829.3419    -77.1786
          3      12.4027    -58.0234   1078.6985          12.4630    -57.7885   1086.3622
          (    1010.9407    372.2108     -0.6810 ) (    1018.5821    372.3313     -0.6801 )
   42     1     320.1976    386.2334    103.2759         327.8549    386.3944    103.3418
          2     387.6662    252.2158    523.7153         387.8280    259.8191    523.9152
          3      65.7977    500.3814    356.8377          65.8580    500.6163    364.5014
          (     309.7503   1295.2275      0.1333 ) (     317.3918   1295.7803      0.1334 )
   43     1     339.3103    382.9489    113.9898         346.9676    383.1099    114.0557
          2     375.6989    244.1617    510.9652         375.8608    251.7650    511.1652
          3      89.8860    492.0973    369.1173          89.9463    492.3322    376.7810
          (     317.5297   1275.7063      0.1539 ) (     325.1712   1276.2606      0.1540 )
   44     1    1126.3769     80.3426     32.6169        1134.0342     80.5036     32.6828
          2      69.4557    806.1583    -85.0514          69.6175    813.7616    -84.8515
          3      13.7323    -68.2339   1063.1799          13.7926    -67.9990   1070.8436
          (     998.5717    375.6970     -0.6838 ) (    1006.2132    375.7892     -0.6828 )
   45     1     782.1980    -24.5587   -142.0970         789.8553    -24.3976   -142.0311
          2      40.9765    184.6940    233.3132          41.1383    192.2973    233.5131
          3    -153.9923    184.9874    447.2280        -153.9320    185.2223    454.8918
          (     471.3733    785.8832     -0.1405 ) (     479.0148    786.0740     -0.1415 )
   46     1    5613.4601      6.1861    -27.5208        5621.1175      6.3471    -27.4549
          2      23.6827   5715.8429    -14.7703          23.8445   5723.4463    -14.5703
          3     -21.5237    -11.9159   5656.0743         -21.4634    -11.6810   5663.7381
          (    5661.7925    120.7850      0.0142 ) (    5669.4339    120.6706      0.0127 )
   47     1    5619.8239     31.2012      2.3163        5627.4812     31.3622      2.3822
          2      33.5320   5638.0843     -8.5274          33.6938   5645.6876     -8.3274
          3       6.8312     -1.5379   5598.4243           6.8915     -1.3030   5606.0881
          (    5618.7775     72.6040      0.6222 ) (    5626.4190     72.7423      0.6260 )
   48     1    5611.0907     24.9566    -18.0865        5618.7480     25.1176    -18.0206
          2      21.1048   5580.6171      7.3357          21.2667   5588.2204      7.5357
          3     -20.6762     -0.6432   5599.2362         -20.6159     -0.4083   5606.9000
          (    5596.9813     67.8908      0.0493 ) (    5604.6228     68.1202      0.0378 )
   49     1    5533.3439     10.5196    -18.8548        5541.0013     10.6806    -18.7889
          2       6.7102   5524.1720     19.8058           6.8721   5531.7753     20.0057
          3      -6.0393    -29.0188   5576.3918          -5.9790    -28.7839   5584.0556
          (    5544.6359     61.6635      0.4934 ) (    5552.2774     61.7972      0.4809 )
   50     1    5637.6035      4.7820     11.5380        5645.2608      4.9430     11.6039
          2      31.4992   5539.4058     25.8011          31.6611   5547.0091     26.0010
          3      -1.0647      7.2365   5660.1183          -1.0044      7.4714   5667.7820
          (    5612.3758    130.3943     -0.5934 ) (    5620.0173    130.6716     -0.5921 )
   51     1    5586.2250     13.7051     20.9959        5593.8823     13.8661     21.0617
          2      14.9599   5559.7795     15.9635          15.1218   5567.3828     16.1634
          3       9.3665     -0.6502   5621.2613           9.4268     -0.4153   5628.9250
          (    5589.0886     75.6521      0.1765 ) (    5596.7301     75.9612      0.1759 )
   52     1    5585.3159      7.6246     15.4034        5592.9733      7.7856     15.4692
          2      14.6276   5670.4618    -43.5491          14.7894   5678.0651    -43.3491
          3      31.8813    -43.0249   5621.0371          31.9416    -42.7900   5628.7009
          (    5625.6049    131.6207      0.1927 ) (    5633.2464    131.4480      0.1870 )
   53     1    5525.6946     13.1785    -29.9219        5533.3519     13.3395    -29.8560
          2      12.0380   5500.5742     20.3781          12.1999   5508.1775     20.5780
          3     -23.3761    -21.3246   5611.1290         -23.3157    -21.0897   5618.7927
          (    5545.7992    124.5121      0.5222 ) (    5553.4407    124.6763      0.5164 )
   54     1    5585.5942    -27.9240      1.6743        5593.2515    -27.7630      1.7401
          2     -31.8895   5600.8386     56.7389         -31.7276   5608.4419     56.9389
          3     -15.7043     42.1074   5712.0878         -15.6440     42.3423   5719.7516
          (    5632.8402    175.4437      0.4232 ) (    5640.4817    175.5077      0.4265 )
   55     1    5660.1261     -7.2747    -21.4793        5667.7834     -7.1137    -21.4134
          2      -3.8214   5648.0166    -18.2675          -3.6595   5655.6200    -18.0676
          3     -23.9431    -17.9677   5663.1474         -23.8828    -17.7328   5670.8111
          (    5657.0967     61.2423     -0.0643 ) (    5664.7382     60.8645     -0.0538 )
   56     1    5606.4019     -0.9988    -30.9548        5614.0592     -0.8378    -30.8889
          2       5.0388   5723.8648     17.0137           5.2007   5731.4681     17.2137
          3     -21.3212     13.6339   5683.2733         -21.2608     13.8688   5690.9370
          (    5671.1800    131.3487     -0.3419 ) (    5678.8214    131.4096     -0.3390 )
   57     1    5619.2098     -2.6857     12.4349        5626.8672     -2.5246     12.5008
          2      -9.8358   5624.1641     23.2453          -9.6740   5631.7674     23.4452
          3       1.1425     38.1276   5624.1191           1.2028     38.3625   5631.7828
          (    5622.4977     64.3419      0.0152 ) (    5630.1391     64.7185      0.0175 )
```

The susceptibility's mean is -726.0. For a cell of 1815.6 Å³ that is -0.664×10⁻⁶ by volume, so the sample's own field adds −(8π/3) × (-0.664) = 5.56 ppm. Atom 1's tensor without that term has the diagonal -72.16, -64.32, -181.28, whose mean is -105.92. With the term, and averaged over like atoms, N1 has -100.36 ppm. Like atoms differ by at most 0.00 ppm before they are averaged.

| Site | σ₁₁ | σ₂₂ | σ₃₃ | Isotropic |
| --- | --- | --- | --- | --- |
| N1 | -310.9 | -297.0 | 306.8 | -100.4 |
| N2 | -292.9 | -289.8 | 327.7 | -85.0 |
| N3 | -288.3 | -285.1 | 332.1 | -80.4 |
| N4 | -290.6 | -288.7 | 331.2 | -82.7 |
| N5 | -298.6 | -288.8 | 326.3 | -87.0 |
| N6 | -289.3 | -287.2 | 331.9 | -81.5 |
| N7 | -295.8 | -284.4 | 326.5 | -84.5 |
| N8 | -264.4 | -248.8 | 321.9 | -63.8 |
| N9 | -291.3 | -282.1 | 329.2 | -81.4 |
| N10 | -293.0 | -288.2 | 325.1 | -85.4 |
| N11 | -287.6 | -283.1 | 331.1 | -79.9 |
| N12 | -298.2 | -286.7 | 330.2 | -84.9 |
| N13 | -292.6 | -282.8 | 329.3 | -82.0 |
| N14 | -294.6 | -289.3 | 331.9 | -84.0 |
| N15 | -289.5 | -285.0 | 326.6 | -82.6 |
| N16 | -294.2 | -288.8 | 329.4 | -84.5 |
| N17 | -296.6 | -288.8 | 327.9 | -85.8 |
| N18 | -289.4 | -288.5 | 331.4 | -82.2 |
| N19 | -292.0 | -287.8 | 325.3 | -84.8 |
| N20 | -316.0 | -296.8 | 304.5 | -102.8 |
| N21 | -289.3 | -282.5 | 328.9 | -81.0 |
| N22 | -294.0 | -287.4 | 330.9 | -83.5 |
| N23 | -289.9 | -287.4 | 328.0 | -83.1 |
| N24 | -263.0 | -249.2 | 325.9 | -62.1 |
| Cl1 | 467.9 | 570.0 | 627.6 | 555.2 |
| Cl2 | 462.6 | 555.4 | 626.1 | 548.1 |
| Cl3 | -39.6 | 88.8 | 830.5 | 293.2 |
| Cl4 | 45.2 | 101.3 | 856.6 | 334.3 |
| Cl5 | 8.8 | 111.1 | 850.3 | 323.4 |
| Cl6 | 9.0 | 97.2 | 844.6 | 316.9 |
| Cl7 | -5.2 | 102.9 | 842.9 | 313.6 |
| Cl8 | 407.1 | 510.6 | 708.1 | 541.9 |
| Cl9 | 586.9 | 605.6 | 719.7 | 637.4 |
| Cl10 | 408.8 | 496.2 | 704.7 | 536.6 |
| Cl11 | -48.8 | 95.5 | 842.5 | 296.4 |
| Cl12 | 581.4 | 601.1 | 724.4 | 635.6 |
| Se1 | -1421.5 | -669.6 | 1584.9 | -168.7 |
| Se2 | -200.2 | 355.0 | 1046.7 | 400.5 |
| Se3 | -1346.6 | -673.3 | 1570.7 | -149.7 |
| Se4 | -193.6 | 378.0 | 1027.2 | 403.9 |
| Zr1 | 788.2 | 1100.9 | 1160.4 | 1016.5 |
| Zr2 | -303.8 | 257.7 | 992.0 | 315.3 |
| Zr3 | -282.3 | 257.6 | 994.0 | 323.1 |
| Zr4 | 773.5 | 1089.7 | 1149.2 | 1004.1 |
| Zr5 | 65.4 | 514.0 | 851.4 | 476.9 |
| Xe1 | 5607.2 | 5666.8 | 5728.0 | 5667.4 |
| Xe2 | 5595.6 | 5609.2 | 5668.3 | 5624.3 |
| Xe3 | 5568.9 | 5601.7 | 5637.0 | 5602.5 |
| Xe4 | 5524.3 | 5540.3 | 5586.0 | 5550.2 |
| Xe5 | 5539.7 | 5643.7 | 5670.4 | 5617.9 |
| Xe6 | 5558.9 | 5590.2 | 5634.9 | 5594.7 |
| Xe7 | 5569.5 | 5623.0 | 5701.0 | 5631.2 |
| Xe8 | 5499.8 | 5529.9 | 5624.4 | 5551.4 |
| Xe9 | 5563.1 | 5613.4 | 5738.6 | 5638.4 |
| Xe10 | 5631.7 | 5663.8 | 5692.5 | 5662.7 |
| Xe11 | 5603.6 | 5691.6 | 5735.1 | 5676.7 |
| Xe12 | 5595.9 | 5627.7 | 5660.6 | 5628.1 |

| Site | Atoms | Isotropic shielding (ppm) | Span (ppm) | Skew |
| --- | --- | --- | --- | --- |
| N1 | 1 | -99.1 ± 1.3 | 608.6 ± 9.2 | +0.98 |
| N2 | 1 | -85.3 ± 0.3 | 619.0 ± 1.5 | +0.99 |
| N3 | 1 | -80.9 ± 0.4 | 620.3 ± 0.1 | +0.99 |
| N4 | 1 | -82.7 ± <0.1 | 621.8 ± 0.1 | +0.99 |
| N5 | 1 | -86.3 ± 0.7 | 622.0 ± 2.8 | +0.98 |
| N6 | 1 | -81.5 ± 0.1 | 620.7 ± 0.5 | +0.99 |
| N7 | 1 | -85.0 ± 0.4 | 618.7 ± 3.6 | +0.97 |
| N8 | 1 | -59.4 ± 4.3 | 571.6 ± 14.7 | +1.00 |
| N9 | 1 | -81.6 ± 0.3 | 621.3 ± 0.7 | +0.97 |
| N10 | 1 | -86.0 ± 0.6 | 617.0 ± 1.1 | +0.98 |
| N11 | 1 | -80.0 ± 0.2 | 618.4 ± 0.3 | +0.98 |
| N12 | 1 | -84.7 ± 0.2 | 627.6 ± 0.8 | +0.97 |
| N13 | 1 | -82.3 ± 0.2 | 622.8 ± 0.8 | +0.97 |
| N14 | 1 | -83.5 ± 0.5 | 624.9 ± 1.6 | +0.99 |
| N15 | 1 | -83.0 ± 0.4 | 613.2 ± 2.9 | +0.99 |
| N16 | 1 | -85.0 ± 0.5 | 623.6 ± <0.1 | +0.98 |
| N17 | 1 | -86.3 ± 0.5 | 624.3 ± 0.3 | +0.97 |
| N18 | 1 | -82.3 ± 0.1 | 620.8 ± 0.1 | +1.00 |
| N19 | 1 | -85.6 ± 0.8 | 619.3 ± 2.0 | +0.98 |
| N20 | 1 | -101.4 ± 1.4 | 610.0 ± 10.6 | +0.97 |
| N21 | 1 | -81.3 ± 0.3 | 616.4 ± 1.8 | +0.98 |
| N22 | 1 | -83.3 ± 0.3 | 622.0 ± 2.8 | +0.98 |
| N23 | 1 | -83.1 ± <0.1 | 617.9 ± <0.1 | +0.99 |
| N24 | 1 | -58.7 ± 3.4 | 577.2 ± 11.8 | +0.99 |
| Cl1 | 1 | 549.0 ± 6.1 | 112.2 ± 47.6 | -0.73 |
| Cl2 | 1 | 537.6 ± 10.4 | 104.8 ± 58.7 | -0.70 |
| Cl3 | 1 | 297.5 ± 4.2 | 864.0 ± 6.1 | +0.71 |
| Cl4 | 1 | 343.1 ± 8.8 | 799.7 ± 11.7 | +0.86 |
| Cl5 | 1 | 334.6 ± 11.2 | 814.7 ± 26.9 | +0.78 |
| Cl6 | 1 | 318.6 ± 1.7 | 831.5 ± 4.1 | +0.81 |
| Cl7 | 1 | 314.1 ± 0.5 | 847.0 ± 1.1 | +0.76 |
| Cl8 | 1 | 537.9 ± 4.0 | 291.7 ± 9.3 | +0.62 |
| Cl9 | 1 | 641.9 ± 4.5 | 72.8 ± 60.0 | -0.71 |
| Cl10 | 1 | 536.1 ± 0.5 | 278.0 ± 18.0 | +0.65 |
| Cl11 | 1 | 291.8 ± 4.6 | 889.7 ± 1.7 | +0.70 |
| Cl12 | 1 | 638.7 ± 3.1 | 79.0 ± 64.0 | -0.63 |
| Se1 | 1 | -260.9 ± 92.2 | 2571.9 ± 434.5 | +0.63 |
| Se2 | 1 | 458.2 ± 57.7 | 1326.6 ± 79.7 | +0.32 |
| Se3 | 1 | -258.3 ± 108.6 | 2514.5 ± 402.9 | +0.66 |
| Se4 | 1 | 453.6 ± 49.8 | 1318.8 ± 98.0 | +0.26 |
| Zr1 | 1 | 1025.2 ± 8.7 | 354.0 ± 18.2 | -0.88 |
| Zr2 | 1 | 302.4 ± 12.9 | 1282.0 ± 13.8 | +0.17 |
| Zr3 | 1 | 315.7 ± 7.4 | 1259.1 ± 17.1 | +0.19 |
| Zr4 | 1 | 1014.2 ± 10.1 | 354.3 ± 21.4 | -0.87 |
| Zr5 | 1 | 486.3 ± 9.4 | 728.5 ± 57.5 | -0.11 |
| Xe1 | 1 | 5645.9 ± 21.5 | 86.9 ± 33.8 | +0.30 |
| Xe2 | 1 | 5613.3 ± 11.0 | 95.9 ± 23.1 | +0.26 |
| Xe3 | 1 | 5597.6 ± 4.9 | 73.9 ± 5.9 | +0.15 |
| Xe4 | 1 | 5571.6 ± 21.4 | 70.4 ± 8.7 | +0.76 |
| Xe5 | 1 | 5617.5 ± 0.5 | 72.8 ± 57.8 | -0.10 |
| Xe6 | 1 | 5589.5 ± 5.1 | 82.6 ± 6.7 | +0.22 |
| Xe7 | 1 | 5624.9 ± 6.3 | 133.0 ± 1.5 | +0.28 |
| Xe8 | 1 | 5582.8 ± 31.4 | 60.5 ± 64.1 | -0.21 |
| Xe9 | 1 | 5583.8 ± 54.6 | 88.9 ± 86.6 | -0.59 |
| Xe10 | 1 | 5653.0 ± 9.7 | 73.4 ± 12.6 | -0.09 |
| Xe11 | 1 | 5655.5 ± 21.3 | 87.1 ± 44.4 | +0.25 |
| Xe12 | 1 | 5625.9 ± 2.1 | 73.4 ± 8.7 | -0.28 |

### N2, a competing phase

Within 0.02 Å its space group is Pa-3, and its cell of 8 atoms has these vectors in Å, which fix x, y and z: a₁ = (5.4785, 0.0000, 0.0000); a₂ = (0.0000, 5.4785, 0.0000); a₃ = (0.0000, 0.0000, 5.4785). Each atom's number in VASP's tables for this cell (a supercell has its own), its site and its fractional coordinates are:

```
  1 N1    0.55780 0.55780 0.55780
  2 N1    0.94220 0.44220 0.05780
  3 N1    0.05780 0.94220 0.44220
  4 N1    0.44220 0.05780 0.94220
  5 N1    0.44220 0.44220 0.44220
  6 N1    0.05780 0.55780 0.94220
  7 N1    0.94220 0.05780 0.55780
  8 N1    0.55780 0.94220 0.05780
```

| Site | Atoms in the cell | Neighbours (within 1.2 times either atom's nearest, as they are or scaled by covalent radii, with no atom but hydrogen between; a cation among anions lists only those) |
| --- | --- | --- |
| N1 | 8 | 1 N at 1.10 Å |

The main mesh makes the crystal repeat after at least 27.4 Å, with 125 k-points. On it r²SCAN-L's least direct gap is 7.61 eV. VASP's susceptibility, in 10⁻⁶ cm³ per mole of cells, and its tensors, in ppm, are:

```
Approximate magnetic susceptibility, vGv (10^-6 cm^3/mole)
     1        -51.338313         -0.000000          0.000000
     2         -0.000000        -51.338313          0.000000
     3          0.000000         -0.000000        -51.338313

CSA tensor (J. Mason, Solid State Nucl. Magn. Reson. 2, 285 (1993))
  for chemical shielding  (including the isotropic core contribution)
  BDIR labels direction of applied magnetic field (i.e. B0)
  For BDIR==1, B0 along x-axis, etc.
  Induced field listed along cartesian directions for each BDIR
 ------------------------------------------------------------------------------------------
                 EXCLUDING G=0 CONTRIBUTION              INCLUDING G=0 CONTRIBUTION
 ------------------------------------------------------------------------------------------
  ion  BDIR            X           Y           Z                X           Y           Z
          (   iso_shield        span        skew ) (   iso_shield        span        skew )
 ------------------------------------------------------------------------------------------
    1     1     -84.7412    206.3371    207.2126         -79.9239    206.3371    207.2126
          2     207.2126    -84.7412    206.3371         207.2126    -79.9239    206.3371
          3     206.3371    207.2126    -84.7412         206.3371    207.2126    -79.9239
          (     -84.7412    620.3244      1.0000 ) (     -79.9239    620.3244      1.0000 )
    2     1     -84.7412    206.3371   -207.2126         -79.9239    206.3371   -207.2126
          2     207.2126    -84.7412   -206.3371         207.2126    -79.9239   -206.3371
          3    -206.3371   -207.2126    -84.7412        -206.3371   -207.2126    -79.9239
          (     -84.7412    620.3244      1.0000 ) (     -79.9239    620.3244      1.0000 )
    3     1     -84.7412   -206.3371   -207.2126         -79.9239   -206.3371   -207.2126
          2    -207.2126    -84.7412    206.3371        -207.2126    -79.9239    206.3371
          3    -206.3371    207.2126    -84.7412        -206.3371    207.2126    -79.9239
          (     -84.7412    620.3244      1.0000 ) (     -79.9239    620.3244      1.0000 )
    4     1     -84.7412   -206.3371    207.2126         -79.9239   -206.3371    207.2126
          2    -207.2126    -84.7412   -206.3371        -207.2126    -79.9239   -206.3371
          3     206.3371   -207.2126    -84.7412         206.3371   -207.2126    -79.9239
          (     -84.7412    620.3244      1.0000 ) (     -79.9239    620.3244      1.0000 )
    5     1     -84.7412    206.3371    207.2126         -79.9239    206.3371    207.2126
          2     207.2126    -84.7412    206.3371         207.2126    -79.9239    206.3371
          3     206.3371    207.2126    -84.7412         206.3371    207.2126    -79.9239
          (     -84.7412    620.3244      1.0000 ) (     -79.9239    620.3244      1.0000 )
    6     1     -84.7412    206.3371   -207.2126         -79.9239    206.3371   -207.2126
          2     207.2126    -84.7412   -206.3371         207.2126    -79.9239   -206.3371
          3    -206.3371   -207.2126    -84.7412        -206.3371   -207.2126    -79.9239
          (     -84.7412    620.3244      1.0000 ) (     -79.9239    620.3244      1.0000 )
    7     1     -84.7412   -206.3371   -207.2126         -79.9239   -206.3371   -207.2126
          2    -207.2126    -84.7412    206.3371        -207.2126    -79.9239    206.3371
          3    -206.3371    207.2126    -84.7412        -206.3371    207.2126    -79.9239
          (     -84.7412    620.3244      1.0000 ) (     -79.9239    620.3244      1.0000 )
    8     1     -84.7412   -206.3371    207.2126         -79.9239   -206.3371    207.2126
          2    -207.2126    -84.7412   -206.3371        -207.2126    -79.9239   -206.3371
          3     206.3371   -207.2126    -84.7412         206.3371   -207.2126    -79.9239
          (     -84.7412    620.3244      1.0000 ) (     -79.9239    620.3244      1.0000 )
```

The susceptibility's mean is -51.3. For a cell of 164.4 Å³ that is -0.518×10⁻⁶ by volume, so the sample's own field adds −(8π/3) × (-0.518) = 4.34 ppm. Atom 1's tensor without that term has the diagonal -84.74, -84.74, -84.74, whose mean is -84.74. With the term, and averaged over like atoms, N1 has -80.40 ppm. Like atoms differ by at most 0.00 ppm before they are averaged.

| Site | σ₁₁ | σ₂₂ | σ₃₃ | Isotropic |
| --- | --- | --- | --- | --- |
| N1 | -287.2 | -287.2 | 333.2 | -80.4 |

The coarser mesh makes the crystal repeat after at least 21.9 Å, with 64 k-points. On it r²SCAN-L's least direct gap is 7.64 eV. VASP's susceptibility, in 10⁻⁶ cm³ per mole of cells, and its tensors, in ppm, are:

```
Approximate magnetic susceptibility, vGv (10^-6 cm^3/mole)
     1        -51.204865          0.000000          0.000000
     2         -0.000000        -51.204865         -0.000000
     3         -0.000000          0.000000        -51.204865

CSA tensor (J. Mason, Solid State Nucl. Magn. Reson. 2, 285 (1993))
  for chemical shielding  (including the isotropic core contribution)
  BDIR labels direction of applied magnetic field (i.e. B0)
  For BDIR==1, B0 along x-axis, etc.
  Induced field listed along cartesian directions for each BDIR
 ------------------------------------------------------------------------------------------
                 EXCLUDING G=0 CONTRIBUTION              INCLUDING G=0 CONTRIBUTION
 ------------------------------------------------------------------------------------------
  ion  BDIR            X           Y           Z                X           Y           Z
          (   iso_shield        span        skew ) (   iso_shield        span        skew )
 ------------------------------------------------------------------------------------------
    1     1     -84.7399    206.3328    207.2111         -79.9360    206.3328    207.2111
          2     207.2111    -84.7399    206.3328         207.2111    -79.9360    206.3328
          3     206.3328    207.2111    -84.7399         206.3328    207.2111    -79.9360
          (     -84.7399    620.3159      1.0000 ) (     -79.9360    620.3159      1.0000 )
    2     1     -84.7399    206.3328   -207.2111         -79.9360    206.3328   -207.2111
          2     207.2111    -84.7399   -206.3328         207.2111    -79.9360   -206.3328
          3    -206.3328   -207.2111    -84.7399        -206.3328   -207.2111    -79.9360
          (     -84.7399    620.3159      1.0000 ) (     -79.9360    620.3159      1.0000 )
    3     1     -84.7399   -206.3328   -207.2111         -79.9360   -206.3328   -207.2111
          2    -207.2111    -84.7399    206.3328        -207.2111    -79.9360    206.3328
          3    -206.3328    207.2111    -84.7399        -206.3328    207.2111    -79.9360
          (     -84.7399    620.3159      1.0000 ) (     -79.9360    620.3159      1.0000 )
    4     1     -84.7399   -206.3328    207.2111         -79.9360   -206.3328    207.2111
          2    -207.2111    -84.7399   -206.3328        -207.2111    -79.9360   -206.3328
          3     206.3328   -207.2111    -84.7399         206.3328   -207.2111    -79.9360
          (     -84.7399    620.3159      1.0000 ) (     -79.9360    620.3159      1.0000 )
    5     1     -84.7399    206.3328    207.2111         -79.9360    206.3328    207.2111
          2     207.2111    -84.7399    206.3328         207.2111    -79.9360    206.3328
          3     206.3328    207.2111    -84.7399         206.3328    207.2111    -79.9360
          (     -84.7399    620.3159      1.0000 ) (     -79.9360    620.3159      1.0000 )
    6     1     -84.7399    206.3328   -207.2111         -79.9360    206.3328   -207.2111
          2     207.2111    -84.7399   -206.3328         207.2111    -79.9360   -206.3328
          3    -206.3328   -207.2111    -84.7399        -206.3328   -207.2111    -79.9360
          (     -84.7399    620.3159      1.0000 ) (     -79.9360    620.3159      1.0000 )
    7     1     -84.7399   -206.3328   -207.2111         -79.9360   -206.3328   -207.2111
          2    -207.2111    -84.7399    206.3328        -207.2111    -79.9360    206.3328
          3    -206.3328    207.2111    -84.7399        -206.3328    207.2111    -79.9360
          (     -84.7399    620.3159      1.0000 ) (     -79.9360    620.3159      1.0000 )
    8     1     -84.7399   -206.3328    207.2111         -79.9360   -206.3328    207.2111
          2    -207.2111    -84.7399   -206.3328        -207.2111    -79.9360   -206.3328
          3     206.3328   -207.2111    -84.7399         206.3328   -207.2111    -79.9360
          (     -84.7399    620.3159      1.0000 ) (     -79.9360    620.3159      1.0000 )
```

The susceptibility's mean is -51.2. For a cell of 164.4 Å³ that is -0.517×10⁻⁶ by volume, so the sample's own field adds −(8π/3) × (-0.517) = 4.33 ppm. Atom 1's tensor without that term has the diagonal -84.74, -84.74, -84.74, whose mean is -84.74. With the term, and averaged over like atoms, N1 has -80.41 ppm. Like atoms differ by at most 0.00 ppm before they are averaged.

| Site | σ₁₁ | σ₂₂ | σ₃₃ | Isotropic |
| --- | --- | --- | --- | --- |
| N1 | -287.2 | -287.2 | 333.1 | -80.4 |

| Site | Atoms | Isotropic shielding (ppm) | Span (ppm) | Skew |
| --- | --- | --- | --- | --- |
| N1 | 8 | -80.4 ± <0.1 | 620.3 ± <0.1 | +1.00 |

### Xe, a competing phase

Within 0.02 Å its space group is Fm-3m, and its cell of 1 atom has these vectors in Å, which fix x, y and z: a₁ = (0.0000, 3.0654, 3.0654); a₂ = (3.0654, 0.0000, 3.0654); a₃ = (3.0654, 3.0654, 0.0000). Each atom's number in VASP's tables for this cell (a supercell has its own), its site and its fractional coordinates are:

```
  1 Xe1   0.50000 0.50000 0.50000
```

| Site | Atoms in the cell | Neighbours (within 1.2 times either atom's nearest, as they are or scaled by covalent radii, with no atom but hydrogen between; a cation among anions lists only those) |
| --- | --- | --- |
| Xe1 | 1 | 12 Xe at 4.34 Å |

The main mesh makes the crystal repeat after at least 24.5 Å, with 256 k-points. On it r²SCAN-L's least direct gap is 7.17 eV. VASP's susceptibility, in 10⁻⁶ cm³ per mole of cells, and its tensors, in ppm, are:

```
Approximate magnetic susceptibility, vGv (10^-6 cm^3/mole)
     1        -32.715163         -0.000000          0.000000
     2         -0.000000        -32.715163          0.000000
     3          0.000000         -0.000000        -32.715163

CSA tensor (J. Mason, Solid State Nucl. Magn. Reson. 2, 285 (1993))
  for chemical shielding  (including the isotropic core contribution)
  BDIR labels direction of applied magnetic field (i.e. B0)
  For BDIR==1, B0 along x-axis, etc.
  Induced field listed along cartesian directions for each BDIR
 ------------------------------------------------------------------------------------------
                 EXCLUDING G=0 CONTRIBUTION              INCLUDING G=0 CONTRIBUTION
 ------------------------------------------------------------------------------------------
  ion  BDIR            X           Y           Z                X           Y           Z
          (   iso_shield        span        skew ) (   iso_shield        span        skew )
 ------------------------------------------------------------------------------------------
    1     1    5579.1308     -0.0000      0.0000        5590.0807     -0.0000      0.0000
          2      -0.0000   5579.1308      0.0000          -0.0000   5590.0807      0.0000
          3      -0.0000     -0.0000   5579.1308          -0.0000     -0.0000   5590.0807
          (    5579.1308      0.0000      0.0000 ) (    5590.0807      0.0000      0.0000 )
```

The susceptibility's mean is -32.7. For a cell of 57.6 Å³ that is -0.943×10⁻⁶ by volume, so the sample's own field adds −(8π/3) × (-0.943) = 7.90 ppm. Atom 1's tensor without that term has the diagonal 5579.13, 5579.13, 5579.13, whose mean is 5579.13. With the term, and averaged over like atoms, Xe1 has 5587.03 ppm. Like atoms differ by at most 0.00 ppm before they are averaged.

| Site | σ₁₁ | σ₂₂ | σ₃₃ | Isotropic |
| --- | --- | --- | --- | --- |
| Xe1 | 5587.0 | 5587.0 | 5587.0 | 5587.0 |

The coarser mesh makes the crystal repeat after at least 18.4 Å, with 108 k-points. On it r²SCAN-L's least direct gap is 7.45 eV. VASP's susceptibility, in 10⁻⁶ cm³ per mole of cells, and its tensors, in ppm, are:

```
Approximate magnetic susceptibility, vGv (10^-6 cm^3/mole)
     1        -32.802340          0.000000          0.000000
     2         -0.000000        -32.802340          0.000000
     3         -0.000000          0.000000        -32.802340

CSA tensor (J. Mason, Solid State Nucl. Magn. Reson. 2, 285 (1993))
  for chemical shielding  (including the isotropic core contribution)
  BDIR labels direction of applied magnetic field (i.e. B0)
  For BDIR==1, B0 along x-axis, etc.
  Induced field listed along cartesian directions for each BDIR
 ------------------------------------------------------------------------------------------
                 EXCLUDING G=0 CONTRIBUTION              INCLUDING G=0 CONTRIBUTION
 ------------------------------------------------------------------------------------------
  ion  BDIR            X           Y           Z                X           Y           Z
          (   iso_shield        span        skew ) (   iso_shield        span        skew )
 ------------------------------------------------------------------------------------------
    1     1    5580.5970      0.0000     -0.0000        5591.5686      0.0000     -0.0000
          2       0.0000   5580.5970     -0.0000           0.0000   5591.5686     -0.0000
          3      -0.0000      0.0000   5580.5970          -0.0000      0.0000   5591.5686
          (    5580.5970      0.0000      0.0000 ) (    5591.5686      0.0000      0.0000 )
```

The susceptibility's mean is -32.8. For a cell of 57.6 Å³ that is -0.946×10⁻⁶ by volume, so the sample's own field adds −(8π/3) × (-0.946) = 7.92 ppm. Atom 1's tensor without that term has the diagonal 5580.60, 5580.60, 5580.60, whose mean is 5580.60. With the term, and averaged over like atoms, Xe1 has 5588.52 ppm. Like atoms differ by at most 0.00 ppm before they are averaged.

| Site | σ₁₁ | σ₂₂ | σ₃₃ | Isotropic |
| --- | --- | --- | --- | --- |
| Xe1 | 5588.5 | 5588.5 | 5588.5 | 5588.5 |

| Site | Atoms | Isotropic shielding (ppm) | Span (ppm) | Skew |
| --- | --- | --- | --- | --- |
| Xe1 | 1 | 5587.0 ± 1.5 | 0.0 ± <0.1 | none |

### ZrSe2Cl2, a competing phase

Within 0.02 Å its space group is P-1, and its cell of 10 atoms has these vectors in Å, which fix x, y and z: a₁ = (6.4828, 0.0000, 0.0000); a₂ = (-3.2276, 6.1066, 0.0000); a₃ = (-2.6404, -1.5707, 6.4478). Each atom's number in VASP's tables for this cell (a supercell has its own), its site and its fractional coordinates are:

```
  1 Cl1   0.65566 0.48762 0.23004
  2 Cl1   0.34434 0.51238 0.76996
  3 Cl2   0.22354 0.62904 0.23060
  4 Cl2   0.77646 0.37096 0.76940
  5 Se1   0.17540 0.08485 0.33002
  6 Se1   0.82460 0.91515 0.66998
  7 Se2   0.22885 0.96593 0.87178
  8 Se2   0.77115 0.03407 0.12822
  9 Zr1   0.85412 0.71072 0.00005
 10 Zr1   0.14588 0.28928 0.99995
```

| Site | Atoms in the cell | Neighbours (within 1.2 times either atom's nearest, as they are or scaled by covalent radii, with no atom but hydrogen between; a cation among anions lists only those) |
| --- | --- | --- |
| Cl1 | 2 | 2 Zr at 2.56–2.67 Å |
| Cl2 | 2 | 2 Zr at 2.57–2.67 Å |
| Se1 | 2 | 1 Se at 2.32 Å; 2 Zr at 2.77 Å |
| Se2 | 2 | 1 Se at 2.32 Å; 2 Zr at 2.74–2.75 Å |
| Zr1 | 2 | 4 Cl at 2.56–2.67 Å |

The main mesh makes the crystal repeat after at least 32.4 Å, with 125 k-points. On it r²SCAN-L's least direct gap is 1.51 eV. VASP's susceptibility, in 10⁻⁶ cm³ per mole of cells, and its tensors, in ppm, are:

```
Approximate magnetic susceptibility, vGv (10^-6 cm^3/mole)
     1       -123.306327         -0.545797         12.847172
     2         -0.576644       -116.708228          0.137014
     3         12.962036          0.127476       -133.183744

CSA tensor (J. Mason, Solid State Nucl. Magn. Reson. 2, 285 (1993))
  for chemical shielding  (including the isotropic core contribution)
  BDIR labels direction of applied magnetic field (i.e. B0)
  For BDIR==1, B0 along x-axis, etc.
  Induced field listed along cartesian directions for each BDIR
 ------------------------------------------------------------------------------------------
                 EXCLUDING G=0 CONTRIBUTION              INCLUDING G=0 CONTRIBUTION
 ------------------------------------------------------------------------------------------
  ion  BDIR            X           Y           Z                X           Y           Z
          (   iso_shield        span        skew ) (   iso_shield        span        skew )
 ------------------------------------------------------------------------------------------
    1     1     583.2140    -58.9646   -141.6106         592.8280    -58.9426   -142.2895
          2     -49.5492    836.2834    -43.0545         -49.5222    845.5295    -43.0502
          3    -164.6892    -37.3922    645.7094        -165.4275    -37.3900    655.8299
          (     688.4023    401.6072     -0.6143 ) (     698.0625    401.7098     -0.6213 )
    2     1     583.2140    -58.9646   -141.6106         592.8280    -58.9426   -142.2895
          2     -49.5492    836.2834    -43.0545         -49.5222    845.5295    -43.0502
          3    -164.6892    -37.3922    645.7094        -165.4275    -37.3900    655.8299
          (     688.4023    401.6072     -0.6143 ) (     698.0625    401.7098     -0.6213 )
    3     1     595.3997     62.0192   -122.4147         605.0137     62.0412   -123.0936
          2      46.8980    829.6840     43.8394          46.9250    838.9301     43.8437
          3    -146.8467     35.1146    653.2196        -147.5850     35.1168    663.3401
          (     692.7677    368.5887     -0.5624 ) (     702.4279    368.7229     -0.5699 )
    4     1     595.3997     62.0192   -122.4147         605.0137     62.0412   -123.0936
          2      46.8980    829.6840     43.8394          46.9250    838.9301     43.8437
          3    -146.8467     35.1146    653.2196        -147.5850     35.1168    663.3401
          (     692.7677    368.5887     -0.5624 ) (     702.4279    368.7229     -0.5699 )
    5     1    1323.8111     14.9351   -583.4696        1333.4251     14.9571   -584.1486
          2       3.5987   1261.5401    -12.1019           3.6257   1270.7862    -12.0976
          3     490.3806    -18.1943   1339.5387         489.6423    -18.1921   1349.6592
          (    1308.2967    122.7557      0.5755 ) (    1317.9569    124.0634      0.5826 )
    6     1    1323.8111     14.9351   -583.4696        1333.4251     14.9571   -584.1486
          2       3.5987   1261.5401    -12.1019           3.6257   1270.7862    -12.0976
          3     490.3806    -18.1943   1339.5387         489.6423    -18.1921   1349.6592
          (    1308.2967    122.7557      0.5755 ) (    1317.9569    124.0634      0.5826 )
    7     1    1291.6799     -0.2369    412.6948        1301.2939     -0.2149    412.0159
          2     -13.8466   1230.5015    -20.9867         -13.8196   1239.7476    -20.9824
          3    -541.5566    -20.1175   1391.0969        -542.2948    -20.1153   1401.2174
          (    1304.4261    201.0518      0.5682 ) (    1314.0863    202.3825      0.5718 )
    8     1    1291.6799     -0.2369    412.6948        1301.2939     -0.2149    412.0159
          2     -13.8466   1230.5015    -20.9867         -13.8196   1239.7476    -20.9824
          3    -541.5566    -20.1175   1391.0969        -542.2948    -20.1153   1401.2174
          (    1304.4261    201.0518      0.5682 ) (    1314.0863    202.3825      0.5718 )
    9     1    1093.0164     -6.2385    -86.0688        1102.6304     -6.2164    -86.7478
          2      -2.0567    748.3786     -2.8404          -2.0297    757.6247     -2.8361
          3    -123.1414      2.8971   1120.8544        -123.8796      2.8993   1130.9749
          (     987.4165    464.1546     -0.0907 ) (     997.0767    465.5107     -0.0870 )
   10     1    1093.0164     -6.2385    -86.0688        1102.6304     -6.2164    -86.7478
          2      -2.0567    748.3786     -2.8404          -2.0297    757.6247     -2.8361
          3    -123.1414      2.8971   1120.8544        -123.8796      2.8993   1130.9749
          (     987.4165    464.1546     -0.0907 ) (     997.0767    465.5107     -0.0870 )
```

The susceptibility's mean is -124.4. For a cell of 255.3 Å³ that is -0.809×10⁻⁶ by volume, so the sample's own field adds −(8π/3) × (-0.809) = 6.78 ppm. Atom 1's tensor without that term has the diagonal 583.21, 836.28, 645.71, whose mean is 688.40. With the term, and averaged over like atoms, Cl1 has 695.18 ppm. Like atoms differ by at most 0.00 ppm before they are averaged.

| Site | σ₁₁ | σ₂₂ | σ₃₃ | Isotropic |
| --- | --- | --- | --- | --- |
| Cl1 | 452.7 | 778.4 | 854.4 | 695.2 |
| Cl2 | 480.2 | 769.6 | 848.9 | 699.5 |
| Se1 | 1265.1 | 1291.0 | 1389.2 | 1315.1 |
| Se2 | 1229.3 | 1272.6 | 1431.7 | 1311.2 |
| Zr1 | 754.7 | 1007.7 | 1220.2 | 994.2 |

The coarser mesh makes the crystal repeat after at least 25.9 Å, with 64 k-points. On it r²SCAN-L's least direct gap is 1.53 eV. VASP's susceptibility, in 10⁻⁶ cm³ per mole of cells, and its tensors, in ppm, are:

```
Approximate magnetic susceptibility, vGv (10^-6 cm^3/mole)
     1       -123.417392         -0.289339         12.630648
     2         -0.222536       -117.313812         -0.175548
     3         12.595444         -0.271034       -133.181147

CSA tensor (J. Mason, Solid State Nucl. Magn. Reson. 2, 285 (1993))
  for chemical shielding  (including the isotropic core contribution)
  BDIR labels direction of applied magnetic field (i.e. B0)
  For BDIR==1, B0 along x-axis, etc.
  Induced field listed along cartesian directions for each BDIR
 ------------------------------------------------------------------------------------------
                 EXCLUDING G=0 CONTRIBUTION              INCLUDING G=0 CONTRIBUTION
 ------------------------------------------------------------------------------------------
  ion  BDIR            X           Y           Z                X           Y           Z
          (   iso_shield        span        skew ) (   iso_shield        span        skew )
 ------------------------------------------------------------------------------------------
    1     1     583.5906    -59.0985   -141.6699         593.2084    -59.0928   -142.3335
          2     -49.5416    836.4381    -43.0252         -49.5351    845.7201    -43.0011
          3    -164.4036    -37.4364    645.4154        -165.1183    -37.4114    655.5342
          (     688.4813    401.5883     -0.6127 ) (     698.1542    401.7078     -0.6194 )
    2     1     583.5906    -59.0985   -141.6699         593.2084    -59.0928   -142.3335
          2     -49.5416    836.4381    -43.0252         -49.5351    845.7201    -43.0011
          3    -164.4036    -37.4364    645.4154        -165.1183    -37.4114    655.5342
          (     688.4813    401.5883     -0.6127 ) (     698.1542    401.7078     -0.6194 )
    3     1     595.1512     62.2475   -122.3104         604.7691     62.2533   -122.9740
          2      46.7517    829.6800     43.8060          46.7583    838.9620     43.8301
          3    -146.7856     35.2382    653.5723        -147.5003     35.2632    663.6911
          (     692.8012    368.5599     -0.5625 ) (     702.4741    368.7053     -0.5698 )
    4     1     595.1512     62.2475   -122.3104         604.7691     62.2533   -122.9740
          2      46.7517    829.6800     43.8060          46.7583    838.9620     43.8301
          3    -146.7856     35.2382    653.5723        -147.5003     35.2632    663.6911
          (     692.8012    368.5599     -0.5625 ) (     702.4741    368.7053     -0.5698 )
    5     1    1323.3535     14.0991   -583.7704        1332.9714     14.1049   -584.4340
          2       4.6561   1264.3783    -11.9914           4.6626   1273.6603    -11.9672
          3     489.8687    -17.8478   1340.7422         489.1540    -17.8228   1350.8610
          (    1309.4913    120.8247      0.6197 ) (    1319.1642    122.0653      0.6266 )
    6     1    1323.3535     14.0991   -583.7704        1332.9714     14.1049   -584.4340
          2       4.6561   1264.3783    -11.9914           4.6626   1273.6603    -11.9672
          3     489.8687    -17.8478   1340.7422         489.1540    -17.8228   1350.8610
          (    1309.4913    120.8247      0.6197 ) (    1319.1642    122.0653      0.6266 )
    7     1    1292.1278     -0.4239    412.7711        1301.7457     -0.4181    412.1075
          2     -13.6973   1230.0644    -20.9919         -13.6908   1239.3464    -20.9677
          3    -541.6613    -20.8298   1391.9693        -542.3760    -20.8048   1402.0881
          (    1304.7205    202.3459      0.5617 ) (    1314.3934    203.6234      0.5653 )
    8     1    1292.1278     -0.4239    412.7711        1301.7457     -0.4181    412.1075
          2     -13.6973   1230.0644    -20.9919         -13.6908   1239.3464    -20.9677
          3    -541.6613    -20.8298   1391.9693        -542.3760    -20.8048   1402.0881
          (    1304.7205    202.3459      0.5617 ) (    1314.3934    203.6234      0.5653 )
    9     1    1092.5573     -6.0511    -86.4313        1102.1752     -6.0453    -87.0950
          2      -2.0541    748.2465     -2.9318          -2.0476    757.5286     -2.9076
          3    -123.5073      2.4256   1121.2781        -124.2220      2.4506   1131.3969
          (     987.3607    464.6856     -0.0881 ) (     997.0336    465.9885     -0.0845 )
   10     1    1092.5573     -6.0511    -86.4313        1102.1752     -6.0453    -87.0950
          2      -2.0541    748.2465     -2.9318          -2.0476    757.5286     -2.9076
          3    -123.5073      2.4256   1121.2781        -124.2220      2.4506   1131.3969
          (     987.3607    464.6856     -0.0881 ) (     997.0336    465.9885     -0.0845 )
```

The susceptibility's mean is -124.6. For a cell of 255.3 Å³ that is -0.811×10⁻⁶ by volume, so the sample's own field adds −(8π/3) × (-0.811) = 6.79 ppm. Atom 1's tensor without that term has the diagonal 583.59, 836.44, 645.42, whose mean is 688.48. With the term, and averaged over like atoms, Cl1 has 695.27 ppm. Like atoms differ by at most 0.00 ppm before they are averaged.

| Site | σ₁₁ | σ₂₂ | σ₃₃ | Isotropic |
| --- | --- | --- | --- | --- |
| Cl1 | 453.0 | 778.2 | 854.7 | 695.3 |
| Cl2 | 480.2 | 769.6 | 848.9 | 699.6 |
| Se1 | 1268.0 | 1290.8 | 1390.1 | 1316.3 |
| Se2 | 1228.9 | 1273.1 | 1432.5 | 1311.5 |
| Zr1 | 754.6 | 1007.3 | 1220.6 | 994.2 |

| Site | Atoms | Isotropic shielding (ppm) | Span (ppm) | Skew |
| --- | --- | --- | --- | --- |
| Cl1 | 2 | 695.2 ± 0.1 | 401.7 ± <0.1 | -0.62 |
| Cl2 | 2 | 699.5 ± <0.1 | 368.7 ± <0.1 | -0.57 |
| Se1 | 2 | 1315.1 ± 1.2 | 124.1 ± 2.0 | +0.58 |
| Se2 | 2 | 1311.2 ± 0.3 | 202.4 ± 1.2 | +0.57 |
| Zr1 | 2 | 994.2 ± <0.1 | 465.5 ± 0.5 | -0.09 |

### ZrCl4, a competing phase

Within 0.02 Å its space group is P2/c, and its cell of 10 atoms has these vectors in Å, which fix x, y and z: a₁ = (-2.0331, 0.0000, 5.8708); a₂ = (6.3052, 0.0000, 0.0000); a₃ = (0.0000, 7.3409, 0.0000). Each atom's number in VASP's tables for this cell (a supercell has its own), its site and its fractional coordinates are:

```
  1 Cl1   0.01406 0.24289 0.36838
  2 Cl2   0.49754 0.73094 0.89063
  3 Cl2   0.50246 0.26906 0.10937
  4 Cl1   0.98594 0.75711 0.63162
  5 Cl2   0.00246 0.26906 0.89063
  6 Cl1   0.51406 0.24289 0.63162
  7 Cl1   0.48594 0.75711 0.36838
  8 Cl2   0.99754 0.73094 0.10937
  9 Zr1   0.75000 0.50000 0.83285
 10 Zr1   0.25000 0.50000 0.16715
```

| Site | Atoms in the cell | Neighbours (within 1.2 times either atom's nearest, as they are or scaled by covalent radii, with no atom but hydrogen between; a cation among anions lists only those) |
| --- | --- | --- |
| Cl1 | 4 | 1 Zr at 2.32 Å |
| Cl2 | 4 | 2 Zr at 2.50–2.67 Å |
| Zr1 | 2 | 6 Cl at 2.32–2.67 Å |

The main mesh makes the crystal repeat after at least 29.4 Å, with 100 k-points. On it r²SCAN-L's least direct gap is 3.76 eV. VASP's susceptibility, in 10⁻⁶ cm³ per mole of cells, and its tensors, in ppm, are:

```
Approximate magnetic susceptibility, vGv (10^-6 cm^3/mole)
     1       -101.569441          0.000000         -7.673043
     2          0.000000       -100.364118          0.000000
     3         -7.717157          0.000000       -105.452568

CSA tensor (J. Mason, Solid State Nucl. Magn. Reson. 2, 285 (1993))
  for chemical shielding  (including the isotropic core contribution)
  BDIR labels direction of applied magnetic field (i.e. B0)
  For BDIR==1, B0 along x-axis, etc.
  Induced field listed along cartesian directions for each BDIR
 ------------------------------------------------------------------------------------------
                 EXCLUDING G=0 CONTRIBUTION              INCLUDING G=0 CONTRIBUTION
 ------------------------------------------------------------------------------------------
  ion  BDIR            X           Y           Z                X           Y           Z
          (   iso_shield        span        skew ) (   iso_shield        span        skew )
 ------------------------------------------------------------------------------------------
    1     1     136.4225   -330.6156    208.9624         143.8378   -330.6156    209.3472
          2    -350.9820    191.1184   -417.4870        -350.9820    198.4747   -417.4870
          3     224.7986   -417.7403    238.6557         225.1963   -417.7403    246.2514
          (     188.7322   1100.2038      0.6104 ) (     196.1880   1100.3140      0.6113 )
    2     1     600.4008     91.8474   -108.8119         607.8161     91.8474   -108.4271
          2      68.9053    516.1789     50.4777          68.9053    523.5352     50.4777
          3    -108.3936     39.6657    584.1812        -107.9959     39.6657    591.7769
          (     566.9203    296.9015     -0.1828 ) (     574.3761    296.3465     -0.1845 )
    3     1     600.4008     91.8474   -108.8119         607.8161     91.8474   -108.4271
          2      68.9053    516.1789     50.4777          68.9053    523.5352     50.4777
          3    -108.3936     39.6657    584.1812        -107.9959     39.6657    591.7769
          (     566.9203    296.9015     -0.1828 ) (     574.3761    296.3465     -0.1845 )
    4     1     136.4225   -330.6156    208.9624         143.8378   -330.6156    209.3472
          2    -350.9820    191.1184   -417.4870        -350.9820    198.4747   -417.4870
          3     224.7986   -417.7403    238.6557         225.1963   -417.7403    246.2514
          (     188.7322   1100.2038      0.6104 ) (     196.1880   1100.3140      0.6113 )
    5     1     600.4008    -91.8474   -108.8119         607.8161    -91.8474   -108.4271
          2     -68.9053    516.1789    -50.4777         -68.9053    523.5352    -50.4777
          3    -108.3936    -39.6657    584.1812        -107.9959    -39.6657    591.7769
          (     566.9203    296.9015     -0.1828 ) (     574.3761    296.3465     -0.1845 )
    6     1     136.4225    330.6156    208.9624         143.8378    330.6156    209.3472
          2     350.9820    191.1184    417.4870         350.9820    198.4747    417.4870
          3     224.7986    417.7403    238.6557         225.1963    417.7403    246.2514
          (     188.7322   1100.2038      0.6104 ) (     196.1880   1100.3140      0.6113 )
    7     1     136.4225    330.6156    208.9624         143.8378    330.6156    209.3472
          2     350.9820    191.1184    417.4870         350.9820    198.4747    417.4870
          3     224.7986    417.7403    238.6557         225.1963    417.7403    246.2514
          (     188.7322   1100.2038      0.6104 ) (     196.1880   1100.3140      0.6113 )
    8     1     600.4008    -91.8474   -108.8119         607.8161    -91.8474   -108.4271
          2     -68.9053    516.1789    -50.4777         -68.9053    523.5352    -50.4777
          3    -108.3936    -39.6657    584.1812        -107.9959    -39.6657    591.7769
          (     566.9203    296.9015     -0.1828 ) (     574.3761    296.3465     -0.1845 )
    9     1     945.7892     -0.0000    240.1226         953.2045     -0.0000    240.5074
          2       0.0000    967.6433      0.0000           0.0000    974.9996      0.0000
          3     243.5622      0.0000   1059.3882         243.9599      0.0000   1066.9839
          (     990.9402    496.8459      0.1407 ) (     998.3960    497.6488      0.1410 )
   10     1     945.7892     -0.0000    240.1226         953.2045     -0.0000    240.5074
          2       0.0000    967.6433      0.0000           0.0000    974.9996      0.0000
          3     243.5622      0.0000   1059.3882         243.9599      0.0000   1066.9839
          (     990.9402    496.8459      0.1407 ) (     998.3960    497.6488      0.1410 )
```

The susceptibility's mean is -102.5. For a cell of 271.7 Å³ that is -0.626×10⁻⁶ by volume, so the sample's own field adds −(8π/3) × (-0.626) = 5.25 ppm. Atom 1's tensor without that term has the diagonal 136.42, 191.12, 238.66, whose mean is 188.73. With the term, and averaged over like atoms, Cl1 has 193.98 ppm. Like atoms differ by at most 0.00 ppm before they are averaged.

| Site | σ₁₁ | σ₂₂ | σ₃₃ | Isotropic |
| --- | --- | --- | --- | --- |
| Cl1 | -244.1 | -30.2 | 856.2 | 194.0 |
| Cl2 | 414.9 | 590.4 | 711.2 | 572.2 |
| Zr1 | 759.1 | 972.8 | 1256.7 | 996.2 |

The coarser mesh makes the crystal repeat after at least 22 Å, with 48 k-points. On it r²SCAN-L's least direct gap is 3.77 eV. VASP's susceptibility, in 10⁻⁶ cm³ per mole of cells, and its tensors, in ppm, are:

```
Approximate magnetic susceptibility, vGv (10^-6 cm^3/mole)
     1       -101.765729          0.000000         -7.470940
     2          0.000000       -100.344975          0.000000
     3         -7.557462          0.000000       -105.629041

CSA tensor (J. Mason, Solid State Nucl. Magn. Reson. 2, 285 (1993))
  for chemical shielding  (including the isotropic core contribution)
  BDIR labels direction of applied magnetic field (i.e. B0)
  For BDIR==1, B0 along x-axis, etc.
  Induced field listed along cartesian directions for each BDIR
 ------------------------------------------------------------------------------------------
                 EXCLUDING G=0 CONTRIBUTION              INCLUDING G=0 CONTRIBUTION
 ------------------------------------------------------------------------------------------
  ion  BDIR            X           Y           Z                X           Y           Z
          (   iso_shield        span        skew ) (   iso_shield        span        skew )
 ------------------------------------------------------------------------------------------
    1     1     136.3452   -330.6665    209.0445         143.7695   -330.6665    209.4183
          2    -350.9703    191.0237   -417.5948        -350.9703    198.3767   -417.5948
          3     224.9017   -417.8328    238.4784         225.2891   -417.8328    246.0832
          (     188.6158   1100.3864      0.6106 ) (     196.0765   1100.4971      0.6114 )
    2     1     600.5012     91.9413   -108.7283         607.9255     91.9413   -108.3546
          2      68.9720    516.3694     50.7062          68.9720    523.7224     50.7062
          3    -108.3585     39.8274    584.3172        -107.9711     39.8274    591.9221
          (     567.0626    296.9476     -0.1853 ) (     574.5233    296.4137     -0.1869 )
    3     1     600.5012     91.9413   -108.7283         607.9255     91.9413   -108.3546
          2      68.9720    516.3694     50.7062          68.9720    523.7224     50.7062
          3    -108.3585     39.8274    584.3172        -107.9711     39.8274    591.9221
          (     567.0626    296.9476     -0.1853 ) (     574.5233    296.4137     -0.1869 )
    4     1     136.3452   -330.6665    209.0445         143.7695   -330.6665    209.4183
          2    -350.9703    191.0237   -417.5948        -350.9703    198.3767   -417.5948
          3     224.9017   -417.8328    238.4784         225.2891   -417.8328    246.0832
          (     188.6158   1100.3864      0.6106 ) (     196.0765   1100.4971      0.6114 )
    5     1     600.5012    -91.9413   -108.7283         607.9255    -91.9413   -108.3546
          2     -68.9720    516.3694    -50.7062         -68.9720    523.7224    -50.7062
          3    -108.3585    -39.8274    584.3172        -107.9711    -39.8274    591.9221
          (     567.0626    296.9476     -0.1853 ) (     574.5233    296.4137     -0.1869 )
    6     1     136.3452    330.6665    209.0445         143.7695    330.6665    209.4183
          2     350.9703    191.0237    417.5948         350.9703    198.3767    417.5948
          3     224.9017    417.8328    238.4784         225.2891    417.8328    246.0832
          (     188.6158   1100.3864      0.6106 ) (     196.0765   1100.4971      0.6114 )
    7     1     136.3452    330.6665    209.0445         143.7695    330.6665    209.4183
          2     350.9703    191.0237    417.5948         350.9703    198.3767    417.5948
          3     224.9017    417.8328    238.4784         225.2891    417.8328    246.0832
          (     188.6158   1100.3864      0.6106 ) (     196.0765   1100.4971      0.6114 )
    8     1     600.5012    -91.9413   -108.7283         607.9255    -91.9413   -108.3546
          2     -68.9720    516.3694    -50.7062         -68.9720    523.7224    -50.7062
          3    -108.3585    -39.8274    584.3172        -107.9711    -39.8274    591.9221
          (     567.0626    296.9476     -0.1853 ) (     574.5233    296.4137     -0.1869 )
    9     1     945.9060      0.0000    239.5524         953.3302      0.0000    239.9261
          2       0.0000    967.1293      0.0000           0.0000    974.4823      0.0000
          3     242.8978      0.0000   1059.1194         243.2851      0.0000   1066.7242
          (     990.7182    495.5557      0.1428 ) (     998.1789    496.3379      0.1432 )
   10     1     945.9060      0.0000    239.5524         953.3302      0.0000    239.9261
          2       0.0000    967.1293      0.0000           0.0000    974.4823      0.0000
          3     242.8978      0.0000   1059.1194         243.2851      0.0000   1066.7242
          (     990.7182    495.5557      0.1428 ) (     998.1789    496.3379      0.1432 )
```

The susceptibility's mean is -102.6. For a cell of 271.7 Å³ that is -0.627×10⁻⁶ by volume, so the sample's own field adds −(8π/3) × (-0.627) = 5.25 ppm. Atom 1's tensor without that term has the diagonal 136.35, 191.02, 238.48, whose mean is 188.62. With the term, and averaged over like atoms, Cl1 has 193.87 ppm. Like atoms differ by at most 0.00 ppm before they are averaged.

| Site | σ₁₁ | σ₂₂ | σ₃₃ | Isotropic |
| --- | --- | --- | --- | --- |
| Cl1 | -244.2 | -30.4 | 856.3 | 193.9 |
| Cl2 | 414.9 | 590.8 | 711.3 | 572.3 |
| Zr1 | 759.6 | 972.3 | 1256.0 | 996.0 |

| Site | Atoms | Isotropic shielding (ppm) | Span (ppm) | Skew |
| --- | --- | --- | --- | --- |
| Cl1 | 4 | 194.0 ± 0.1 | 1100.3 ± 0.2 | +0.61 |
| Cl2 | 4 | 572.2 ± 0.1 | 296.3 ± 0.1 | -0.18 |
| Zr1 | 2 | 996.2 ± 0.2 | 497.7 ± 1.3 | +0.14 |

### ZrNCl, a competing phase

Within 0.02 Å its space group is R-3m, and its cell of 6 atoms has these vectors in Å, which fix x, y and z: a₁ = (-3.6045, 0.0000, 0.0000); a₂ = (1.8022, -3.1216, 0.0000); a₃ = (1.8022, 1.0405, 9.2267). Each atom's number in VASP's tables for this cell (a supercell has its own), its site and its fractional coordinates are:

```
  1 N1    0.60476 0.80238 0.40714
  2 N1    0.39524 0.19762 0.59286
  3 Cl1   0.22487 0.61244 0.83731
  4 Cl1   0.77513 0.38757 0.16270
  5 Zr1   0.76138 0.88069 0.64208
  6 Zr1   0.23862 0.11931 0.35793
```

| Site | Atoms in the cell | Neighbours (within 1.2 times either atom's nearest, as they are or scaled by covalent radii, with no atom but hydrogen between; a cation among anions lists only those) |
| --- | --- | --- |
| N1 | 2 | 4 Zr at 2.13–2.17 Å; 3 Cl at 3.07 Å |
| Cl1 | 2 | 3 Zr at 2.75 Å; 3 N at 3.07 Å |
| Zr1 | 2 | 4 N at 2.13–2.17 Å; 3 Cl at 2.75 Å |

The main mesh makes the crystal repeat after at least 39.6 Å, with 726 k-points. On it r²SCAN-L's least direct gap is 2.31 eV. VASP's susceptibility, in 10⁻⁶ cm³ per mole of cells, and its tensors, in ppm, are:

```
Approximate magnetic susceptibility, vGv (10^-6 cm^3/mole)
     1        -44.078433          0.000000          0.000000
     2          0.000000        -44.099011         -0.392475
     3          0.000000         -0.399630        -19.876300

CSA tensor (J. Mason, Solid State Nucl. Magn. Reson. 2, 285 (1993))
  for chemical shielding  (including the isotropic core contribution)
  BDIR labels direction of applied magnetic field (i.e. B0)
  For BDIR==1, B0 along x-axis, etc.
  Induced field listed along cartesian directions for each BDIR
 ------------------------------------------------------------------------------------------
                 EXCLUDING G=0 CONTRIBUTION              INCLUDING G=0 CONTRIBUTION
 ------------------------------------------------------------------------------------------
  ion  BDIR            X           Y           Z                X           Y           Z
          (   iso_shield        span        skew ) (   iso_shield        span        skew )
 ------------------------------------------------------------------------------------------
    1     1    -258.4558      0.0000     -0.0000        -250.1015      0.0000     -0.0000
          2      -0.0000   -258.4512     -0.0070          -0.0000   -250.0941     -0.0110
          3       0.0000     -0.0024   -400.1460           0.0000      0.0298   -395.0565
          (    -305.6844    141.6948     -0.9999 ) (    -298.4174    144.9624     -0.9999 )
    2     1    -258.4558      0.0000     -0.0000        -250.1015      0.0000     -0.0000
          2      -0.0000   -258.4512     -0.0070          -0.0000   -250.0941     -0.0110
          3       0.0000     -0.0024   -400.1460           0.0000      0.0298   -395.0565
          (    -305.6844    141.6948     -0.9999 ) (    -298.4174    144.9624     -0.9999 )
    3     1     751.6119      0.0000     -0.0000         759.9662      0.0000     -0.0000
          2       0.0000    751.6325     -0.0068           0.0000    759.9896     -0.0108
          3      -0.0000     -0.0171    822.6589          -0.0000      0.0151    827.7484
          (     775.3011     71.0470      0.9994 ) (     782.5681     67.7822      0.9993 )
    4     1     751.6119      0.0000     -0.0000         759.9662      0.0000     -0.0000
          2       0.0000    751.6325     -0.0068           0.0000    759.9896     -0.0108
          3      -0.0000     -0.0171    822.6589          -0.0000      0.0151    827.7484
          (     775.3011     71.0470      0.9994 ) (     782.5681     67.7822      0.9993 )
    5     1    1720.4670      0.0000     -0.0000        1728.8213      0.0000     -0.0000
          2       0.0000   1720.4894      0.0227           0.0000   1728.8465      0.0187
          3       0.0000      0.0249   1109.5399           0.0000      0.0571   1114.6294
          (    1516.8321    610.9495     -0.9999 ) (    1524.0991    614.2171     -0.9999 )
    6     1    1720.4670      0.0000     -0.0000        1728.8213      0.0000     -0.0000
          2       0.0000   1720.4894      0.0227           0.0000   1728.8465      0.0187
          3       0.0000      0.0249   1109.5399           0.0000      0.0571   1114.6294
          (    1516.8321    610.9495     -0.9999 ) (    1524.0991    614.2171     -0.9999 )
```

The susceptibility's mean is -36.0. For a cell of 103.8 Å³ that is -0.576×10⁻⁶ by volume, so the sample's own field adds −(8π/3) × (-0.576) = 4.83 ppm. Atom 1's tensor without that term has the diagonal -258.46, -258.45, -400.15, whose mean is -305.68. With the term, and averaged over like atoms, N1 has -300.86 ppm. Like atoms differ by at most 0.00 ppm before they are averaged.

| Site | σ₁₁ | σ₂₂ | σ₃₃ | Isotropic |
| --- | --- | --- | --- | --- |
| N1 | -397.5 | -252.5 | -252.5 | -300.9 |
| Cl1 | 757.5 | 757.5 | 825.3 | 780.1 |
| Zr1 | 1112.2 | 1726.4 | 1726.4 | 1521.7 |

The coarser mesh makes the crystal repeat after at least 27.7 Å, with 192 k-points. On it r²SCAN-L's least direct gap is 2.34 eV. VASP's susceptibility, in 10⁻⁶ cm³ per mole of cells, and its tensors, in ppm, are:

```
Approximate magnetic susceptibility, vGv (10^-6 cm^3/mole)
     1        -43.781243          0.000000          0.000000
     2          0.000000        -43.779537         -0.391455
     3          0.000000         -0.408901        -19.594596

CSA tensor (J. Mason, Solid State Nucl. Magn. Reson. 2, 285 (1993))
  for chemical shielding  (including the isotropic core contribution)
  BDIR labels direction of applied magnetic field (i.e. B0)
  For BDIR==1, B0 along x-axis, etc.
  Induced field listed along cartesian directions for each BDIR
 ------------------------------------------------------------------------------------------
                 EXCLUDING G=0 CONTRIBUTION              INCLUDING G=0 CONTRIBUTION
 ------------------------------------------------------------------------------------------
  ion  BDIR            X           Y           Z                X           Y           Z
          (   iso_shield        span        skew ) (   iso_shield        span        skew )
 ------------------------------------------------------------------------------------------
    1     1    -258.4432      0.0000      0.0000        -250.1290      0.0000      0.0000
          2       0.0000   -258.4388     -0.0310           0.0000   -250.1247     -0.0348
          3      -0.0000     -0.0028   -400.1730          -0.0000      0.0313   -395.1223
          (    -305.6850    141.7342     -0.9999 ) (    -298.4587    144.9976     -0.9999 )
    2     1    -258.4432      0.0000      0.0000        -250.1290      0.0000      0.0000
          2       0.0000   -258.4388     -0.0310           0.0000   -250.1247     -0.0348
          3      -0.0000     -0.0028   -400.1730          -0.0000      0.0313   -395.1223
          (    -305.6850    141.7342     -0.9999 ) (    -298.4587    144.9976     -0.9999 )
    3     1     751.5982      0.0000      0.0000         759.9124      0.0000      0.0000
          2       0.0000    751.5924      0.0161           0.0000    759.9065      0.0123
          3       0.0000     -0.0050    822.6541           0.0000      0.0291    827.7048
          (     775.2816     71.0617      0.9998 ) (     782.5079     67.7983      0.9998 )
    4     1     751.5982      0.0000      0.0000         759.9124      0.0000      0.0000
          2       0.0000    751.5924      0.0161           0.0000    759.9065      0.0123
          3       0.0000     -0.0050    822.6541           0.0000      0.0291    827.7048
          (     775.2816     71.0617      0.9998 ) (     782.5079     67.7983      0.9998 )
    5     1    1720.5677      0.0000      0.0000        1728.8818      0.0000      0.0000
          2       0.0000   1720.5395     -0.0657           0.0000   1728.8536     -0.0696
          3      -0.0000     -0.0075   1109.8103          -0.0000      0.0265   1114.8610
          (    1516.9725    610.7574     -0.9999 ) (    1524.1988    614.0207     -0.9999 )
    6     1    1720.5677      0.0000      0.0000        1728.8818      0.0000      0.0000
          2       0.0000   1720.5395     -0.0657           0.0000   1728.8536     -0.0696
          3      -0.0000     -0.0075   1109.8103          -0.0000      0.0265   1114.8610
          (    1516.9725    610.7574     -0.9999 ) (    1524.1988    614.0207     -0.9999 )
```

The susceptibility's mean is -35.7. For a cell of 103.8 Å³ that is -0.571×10⁻⁶ by volume, so the sample's own field adds −(8π/3) × (-0.571) = 4.79 ppm. Atom 1's tensor without that term has the diagonal -258.44, -258.44, -400.17, whose mean is -305.69. With the term, and averaged over like atoms, N1 has -300.90 ppm. Like atoms differ by at most 0.00 ppm before they are averaged.

| Site | σ₁₁ | σ₂₂ | σ₃₃ | Isotropic |
| --- | --- | --- | --- | --- |
| N1 | -397.5 | -252.6 | -252.6 | -300.9 |
| Cl1 | 757.5 | 757.5 | 825.3 | 780.1 |
| Zr1 | 1112.4 | 1726.4 | 1726.4 | 1521.8 |

| Site | Atoms | Isotropic shielding (ppm) | Span (ppm) | Skew |
| --- | --- | --- | --- | --- |
| N1 | 2 | -300.9 ± <0.1 | 144.9 ± <0.1 | -1.00 |
| Cl1 | 2 | 780.1 ± 0.1 | 67.8 ± <0.1 | +1.00 |
| Zr1 | 2 | 1521.7 ± 0.1 | 614.2 ± 0.2 | -1.00 |

### Shifts

N's mean shielding in N2 is -80.4 ppm, so N1 has a shift of -80.4 − (-99.1) = +18.7 ppm. The others follow in the same way.

| Element | Reference | Its mean shielding (ppm) |
| --- | --- | --- |
| N | N2 | -80.4 |
| Cl | ZrSe2Cl2 | 697.4 |
| Se | ZrSe2Cl2 | 1313.1 |
| Zr | ZrSe2Cl2 | 994.2 |
| Xe | Xe | 5587.0 |

| Phase | Site | Reference | Shift (ppm) |
| --- | --- | --- | --- |
| S41 | N1 | N2 | +18.7 ± 1.3 |
| S41 | N2 | N2 | +4.9 ± 0.3 |
| S41 | N3 | N2 | +0.5 ± 0.4 |
| S41 | N4 | N2 | +2.3 ± 0.1 |
| S41 | N5 | N2 | +5.9 ± 0.7 |
| S41 | N6 | N2 | +1.1 ± 0.1 |
| S41 | N7 | N2 | +4.6 ± 0.4 |
| S41 | N8 | N2 | -21.0 ± 4.3 |
| S41 | N9 | N2 | +1.2 ± 0.3 |
| S41 | N10 | N2 | +5.6 ± 0.6 |
| S41 | N11 | N2 | -0.4 ± 0.2 |
| S41 | N12 | N2 | +4.3 ± 0.2 |
| S41 | N13 | N2 | +1.9 ± 0.2 |
| S41 | N14 | N2 | +3.1 ± 0.5 |
| S41 | N15 | N2 | +2.6 ± 0.4 |
| S41 | N16 | N2 | +4.6 ± 0.5 |
| S41 | N17 | N2 | +5.9 ± 0.5 |
| S41 | N18 | N2 | +1.9 ± 0.1 |
| S41 | N19 | N2 | +5.2 ± 0.8 |
| S41 | N20 | N2 | +21.0 ± 1.4 |
| S41 | N21 | N2 | +0.9 ± 0.4 |
| S41 | N22 | N2 | +2.9 ± 0.2 |
| S41 | N23 | N2 | +2.7 ± 0.1 |
| S41 | N24 | N2 | -21.7 ± 3.4 |
| ZrNCl | N1 | N2 | +220.5 ± <0.1 |
| S41 | Cl1 | ZrSe2Cl2 | +148.3 ± 6.1 |
| S41 | Cl2 | ZrSe2Cl2 | +159.7 ± 10.3 |
| S41 | Cl3 | ZrSe2Cl2 | +399.9 ± 4.3 |
| S41 | Cl4 | ZrSe2Cl2 | +354.3 ± 8.8 |
| S41 | Cl5 | ZrSe2Cl2 | +362.7 ± 11.3 |
| S41 | Cl6 | ZrSe2Cl2 | +378.7 ± 1.8 |
| S41 | Cl7 | ZrSe2Cl2 | +383.3 ± 0.6 |
| S41 | Cl8 | ZrSe2Cl2 | +159.5 ± 4.0 |
| S41 | Cl9 | ZrSe2Cl2 | +55.5 ± 4.6 |
| S41 | Cl10 | ZrSe2Cl2 | +161.3 ± 0.5 |
| S41 | Cl11 | ZrSe2Cl2 | +405.5 ± 4.5 |
| S41 | Cl12 | ZrSe2Cl2 | +58.7 ± 3.1 |
| ZrSe2Cl2 | Cl1 | ZrSe2Cl2 | +2.2 ± <0.1 |
| ZrSe2Cl2 | Cl2 | ZrSe2Cl2 | -2.2 ± <0.1 |
| ZrCl4 | Cl1 | ZrSe2Cl2 | +503.4 ± 0.2 |
| ZrCl4 | Cl2 | ZrSe2Cl2 | +125.2 ± 0.1 |
| ZrNCl | Cl1 | ZrSe2Cl2 | -82.8 ± 0.1 |
| S41 | Se1 | ZrSe2Cl2 | +1574.0 ± 91.4 |
| S41 | Se2 | ZrSe2Cl2 | +855.0 ± 58.4 |
| S41 | Se3 | ZrSe2Cl2 | +1571.5 ± 107.8 |
| S41 | Se4 | ZrSe2Cl2 | +859.5 ± 50.5 |
| ZrSe2Cl2 | Se1 | ZrSe2Cl2 | -1.9 ± 0.5 |
| ZrSe2Cl2 | Se2 | ZrSe2Cl2 | +1.9 ± 0.5 |
| S41 | Zr1 | ZrSe2Cl2 | -31.0 ± 8.7 |
| S41 | Zr2 | ZrSe2Cl2 | +691.8 ± 13.0 |
| S41 | Zr3 | ZrSe2Cl2 | +678.5 ± 7.4 |
| S41 | Zr4 | ZrSe2Cl2 | -20.0 ± 10.1 |
| S41 | Zr5 | ZrSe2Cl2 | +507.9 ± 9.3 |
| ZrCl4 | Zr1 | ZrSe2Cl2 | -2.0 ± 0.2 |
| ZrNCl | Zr1 | ZrSe2Cl2 | -527.5 ± 0.1 |
| S41 | Xe1 | Xe | -58.8 ± 20.0 |
| S41 | Xe2 | Xe | -26.3 ± 9.5 |
| S41 | Xe3 | Xe | -10.6 ± 3.4 |
| S41 | Xe4 | Xe | +15.5 ± 22.9 |
| S41 | Xe5 | Xe | -30.4 ± 1.0 |
| S41 | Xe6 | Xe | -2.5 ± 3.6 |
| S41 | Xe7 | Xe | -37.8 ± 4.8 |
| S41 | Xe8 | Xe | +4.2 ± 32.9 |
| S41 | Xe9 | Xe | +3.2 ± 53.1 |
| S41 | Xe10 | Xe | -65.9 ± 8.2 |
| S41 | Xe11 | Xe | -68.5 ± 19.8 |
| S41 | Xe12 | Xe | -38.9 ± 0.6 |

### Pictures

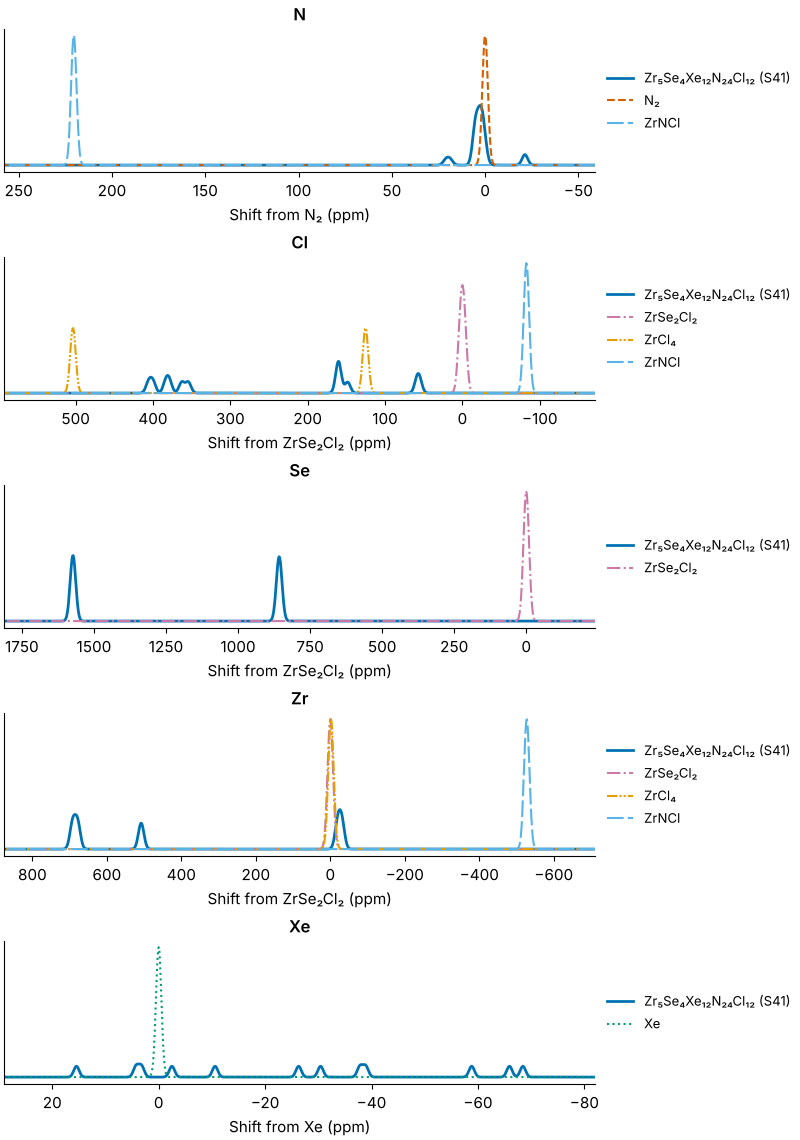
The isotropic NMR lines of Zr5Se4Xe12N24Cl12 (S41) and of its competing phases, as fast spinning would leave them, in r²SCAN-L. Areas follow the numbers of atoms. The widths are only for drawing, and quadrupolar shifts and broadening are left out.

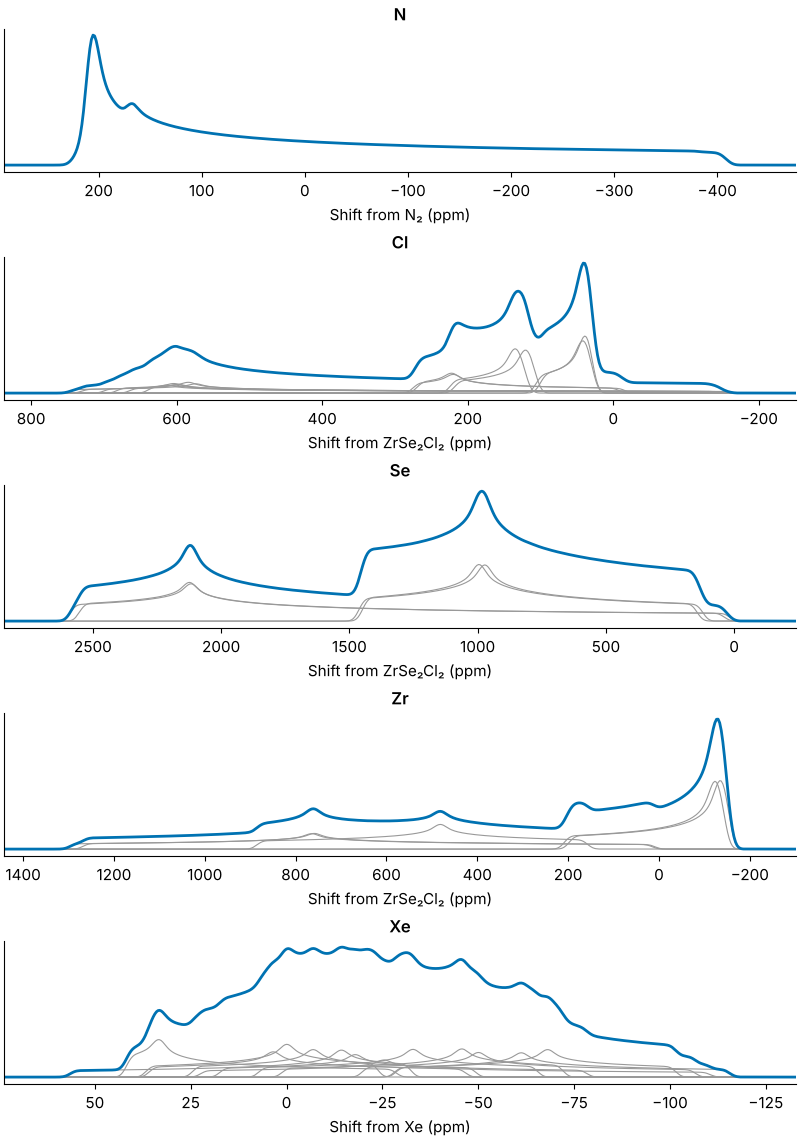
The lines of a powder of Zr5Se4Xe12N24Cl12 (S41) at rest, from the shieldings' anisotropy alone. Thick lines are the sums, and thin ones single sites. Quadrupolar and dipolar broadening are left out.

### Wall times

Each is the whole time from the start to the converged result. Like runs can differ several times over from one machine to another.

```
VASP, r²SCAN-L, NMR shieldings, Zr5Se4Xe12N24Cl12 (S41), 57 atoms, 600 eV, 2 k-points: 238.7 min on 16 virtual CPU cores (AMD EPYC)
VASP, r²SCAN-L, NMR shieldings, Zr5Se4Xe12N24Cl12 (S41), 57 atoms, 600 eV, 1 k-points: 211.3 min on 16 virtual CPU cores (AMD EPYC)
VASP, r²SCAN-L, NMR shieldings, N2, 8 atoms, 600 eV, 125 k-points: 2.1 min on 16 virtual CPU cores (AMD EPYC)
VASP, r²SCAN-L, NMR shieldings, N2, 8 atoms, 600 eV, 64 k-points: 1.3 min on 16 virtual CPU cores (AMD EPYC)
VASP, r²SCAN-L, NMR shieldings, Xe, 1 atoms, 600 eV, 256 k-points: 0.72 min on 16 virtual CPU cores (AMD EPYC)
VASP, r²SCAN-L, NMR shieldings, Xe, 1 atoms, 600 eV, 108 k-points: 0.70 min on 16 virtual CPU cores (Intel(R) Xeon(R) Processor)
VASP, r²SCAN-L, NMR shieldings, ZrSe2Cl2, 10 atoms, 600 eV, 125 k-points: 61.0 min on 16 virtual CPU cores (AMD EPYC)
VASP, r²SCAN-L, NMR shieldings, ZrSe2Cl2, 10 atoms, 600 eV, 64 k-points: 24.0 min on 16 virtual CPU cores (AMD EPYC)
VASP, r²SCAN-L, NMR shieldings, ZrCl4, 10 atoms, 600 eV, 100 k-points: 17.4 min on 16 virtual CPU cores (Intel(R) Xeon(R) Processor)
VASP, r²SCAN-L, NMR shieldings, ZrCl4, 10 atoms, 600 eV, 48 k-points: 11.6 min on 16 virtual CPU cores (AMD EPYC)
VASP, r²SCAN-L, NMR shieldings, ZrNCl, 6 atoms, 600 eV, 726 k-points: 64.4 min on 16 virtual CPU cores (AMD EPYC)
VASP, r²SCAN-L, NMR shieldings, ZrNCl, 6 atoms, 600 eV, 192 k-points: 8.1 min on 16 virtual CPU cores (AMD EPYC)
```

## Core-level photoemission of Zr5Se4Xe12N24Cl12, polymorph S41

A core electron's binding energy is the cost of taking it out, and has two parts. The first is the depth of its level in the ground state, which follows the electrostatic potential at the atom. The second is the energy that the other electrons gain as they screen the hole. The second's change between crystals can outweigh the first's, so both are calculated. What the hole adds to the depth is E(hole) − E(ground) + the level in that supercell + the images' correction, or in a metal less the Fermi level in place of that correction. Softer PAW files move the zero of all levels, so a supercell's level differs from that in the crystal's own cell.

The depths come from the crystal's own cell, in r²SCAN at a cutoff of 500 eV, on the structure that r²SCAN+rVV10 relaxed. They are repeated in LAK, a meta-GGA of another design, for an error bar. A level includes exchange and correlation, and feels the potential over its own shell, so its shifts differ from shell to shell, and from those of the electrostatic potential at the core. The holes are made one at a time in supercells, in the same functional at 450 eV with the atoms held, and with softer PAW files for the atoms that only screen. They are made on sites that are picked to differ in depth and in neighbours, and each other site takes the screening of the one that is most like it in both.

Every energy with a hole holds a constant of that atom's PAW file, so the sums below aren't binding energies, and only their differences between crystals or sites have meaning. Each crystal's energies are counted from its own valence top, or from its Fermi level if it has no gap. A spectrometer counts from the Fermi level, whose place in a gap depends on the sample, so a measurement would shift all of one insulator's lines together, and their spacings are the safer test. Spin–orbit partners, multiplets and satellites aren't calculated.

Polymorph S41 has the space group P1 and 57 atoms in its cell.

For reference, N2, Xe, ZrSe2Cl2, ZrCl4 and ZrNCl are relaxed in the same way and put through the same calculation. They made up the lowest mixture of competing phases at 0 K in the learned potential of the structure search. DFT may favour another mixture, so a sample that split could hold other phases, with other spectra.

### Zr5Se4Xe12N24Cl12, polymorph S41

Within 0.02 Å its space group is P1, and its cell of 57 atoms has these vectors in Å, which fix x, y and z: a₁ = (10.4466, -0.0047, -0.0174); a₂ = (1.1680, 13.2918, 0.0189); a₃ = (3.1538, 2.5657, 13.0742). Each atom's number in VASP's tables for this cell (a supercell has its own), its site and its fractional coordinates are:

```
  1 N1    0.92845 0.07536 0.87610
  2 N2    0.30245 0.68710 0.33847
  3 N3    0.10545 0.17541 0.64944
  4 N4    0.90999 0.41476 0.60615
  5 N5    0.56109 0.40286 0.13271
  6 N6    0.97690 0.21513 0.39875
  7 N7    0.06858 0.33016 0.80895
  8 N8    0.02649 0.69410 0.64440
  9 N9    0.24716 0.43293 0.35408
 10 N10   0.58305 0.06403 0.13414
 11 N11   0.28947 0.01403 0.43489
 12 N12   0.27447 0.56989 0.09174
 13 N13   0.23074 0.64468 0.10614
 14 N14   0.28612 0.35399 0.35310
 15 N15   0.64938 0.03525 0.07046
 16 N16   0.27039 0.07827 0.37473
 17 N17   0.08707 0.35145 0.87756
 18 N18   0.96575 0.29794 0.37052
 19 N19   0.62591 0.33977 0.10715
 20 N20   0.97602 0.65369 0.60303
 21 N21   0.23880 0.70797 0.40756
 22 N22   0.17256 0.21954 0.58413
 23 N23   0.84921 0.35201 0.60529
 24 N24   0.87948 0.02994 0.83834
 25 Cl1   0.42898 0.03746 0.64213
 26 Cl2   0.47048 0.67863 0.84350
 27 Cl3   0.30413 0.14468 0.86375
 28 Cl4   0.49784 0.28795 0.62590
 29 Cl5   0.40304 0.42981 0.85175
 30 Cl6   0.27532 0.51201 0.61993
 31 Cl7   0.63170 0.21296 0.85449
 32 Cl8   0.15057 0.61222 0.84368
 33 Cl9   0.02812 0.93753 0.63846
 34 Cl10  0.75251 0.10373 0.63724
 35 Cl11  0.60275 0.57409 0.61861
 36 Cl12  0.87656 0.78161 0.84837
 37 Se1   0.21465 0.88354 0.86057
 38 Se2   0.33866 0.77754 0.62136
 39 Se3   0.68920 0.83177 0.62811
 40 Se4   0.56559 0.94318 0.86386
 41 Zr1   0.51396 0.14612 0.75661
 42 Zr2   0.78024 0.92737 0.72989
 43 Zr3   0.12384 0.79078 0.75616
 44 Zr4   0.39093 0.57390 0.72255
 45 Zr5   0.45180 0.85863 0.74400
 46 Xe1   0.28867 0.93148 0.13014
 47 Xe2   0.28771 0.25957 0.11422
 48 Xe3   0.93794 0.15598 0.11447
 49 Xe4   0.92371 0.83892 0.10450
 50 Xe5   0.59489 0.69299 0.08944
 51 Xe6   0.93635 0.61394 0.36137
 52 Xe7   0.59046 0.48503 0.37266
 53 Xe8   0.96133 0.93108 0.37493
 54 Xe9   0.77350 0.50260 0.85299
 55 Xe10  0.62537 0.15765 0.37203
 56 Xe11  0.59279 0.83171 0.34978
 57 Xe12  0.93358 0.47943 0.11236
```

(This table is printed above, under “NMR shieldings of Zr5Se4Xe12N24Cl12, polymorph S41”.)

The ground state in r²SCAN, on a 3×2×2 mesh, where the highest filled level is at -1.8164 and the lowest empty one at 0.3544 eV. Its core levels, by atom, are:

```
       N       E                     dE             d eps       ncg     rms          rms(c)
DAV:  10    -0.798725326786E+03   -0.27732E-05   -0.82780E-05  3976   0.191E-02
   1 F= -.79872533E+03 E0= -.79872533E+03  d E =-.921028E-42

the core state eigenenergies are
   1-  1s   -390.8986
   2-  1s   -389.7253
   3-  1s   -389.7344
   4-  1s   -389.6118
   5-  1s   -389.5652
   6-  1s   -389.7426
   7-  1s   -389.5110
   8-  1s   -390.9413
   9-  1s   -389.5430
  10-  1s   -389.6993
  11-  1s   -389.7281
  12-  1s   -389.6061
  13-  1s   -389.5984
  14-  1s   -389.5505
  15-  1s   -389.6978
  16-  1s   -389.7365
  17-  1s   -389.5195
  18-  1s   -389.7417
  19-  1s   -389.5657
  20-  1s   -390.9271
  21-  1s   -389.7203
  22-  1s   -389.7338
  23-  1s   -389.6047
  24-  1s   -390.9130
  25-  1s  -2778.9874  2s   -257.0394  2p   -195.9273
  26-  1s  -2778.9888  2s   -257.0420  2p   -195.9298
  27-  1s  -2778.3956  2s   -256.4462  2p   -195.3343
  28-  1s  -2778.2872  2s   -256.3368  2p   -195.2250
  29-  1s  -2778.2662  2s   -256.3179  2p   -195.2059
  30-  1s  -2778.3322  2s   -256.3820  2p   -195.2702
  31-  1s  -2778.3237  2s   -256.3748  2p   -195.2629
  32-  1s  -2779.2338  2s   -257.2813  2p   -196.1695
  33-  1s  -2779.5384  2s   -257.5907  2p   -196.4785
  34-  1s  -2779.2331  2s   -257.2812  2p   -196.1694
  35-  1s  -2778.4054  2s   -256.4552  2p   -195.3434
  36-  1s  -2779.5495  2s   -257.6001  2p   -196.4880
  37-  1s -12572.2305  2s  -1626.2873  2p  -1434.1817  3s   -218.3409  3p   -157.0320
       3d    -55.2946
  38-  1s -12572.5311  2s  -1626.5871  2p  -1434.4815  3s   -218.6402  3p   -157.3311
       3d    -55.5936
  39-  1s -12572.2401  2s  -1626.2967  2p  -1434.1911  3s   -218.3501  3p   -157.0412
       3d    -55.3038
  40-  1s -12572.5573  2s  -1626.6121  2p  -1434.5067  3s   -218.6628  3p   -157.3536
       3d    -55.6158
  41-  1s -17909.4872  2s  -2497.9022  2p  -2232.3319  3s   -415.4338  3p   -327.6313
       3d   -183.2109
  42-  1s -17909.4998  2s  -2497.8870  2p  -2232.3172  3s   -415.4471  3p   -327.6445
       3d   -183.2206
  43-  1s -17909.4936  2s  -2497.8818  2p  -2232.3119  3s   -415.4418  3p   -327.6391
       3d   -183.2153
  44-  1s -17909.4689  2s  -2497.8842  2p  -2232.3139  3s   -415.4179  3p   -327.6154
       3d   -183.1949
  45-  1s -17909.5664  2s  -2497.9760  2p  -2232.4055  3s   -415.5194  3p   -327.7169
       3d   -183.2956
  46-  1s -34489.8189  2s  -5391.7857  2p  -4844.1309  3s  -1111.0466  3p   -932.9949
       3d   -669.2430  4s   -201.9909  4p   -145.0268  4d    -61.3839
  47-  1s -34489.5156  2s  -5391.4838  2p  -4843.8287  3s  -1110.7466  3p   -932.6948
       3d   -668.9428  4s   -201.6941  4p   -144.7302  4d    -61.0882
  48-  1s -34489.7506  2s  -5391.7188  2p  -4844.0638  3s  -1110.9817  3p   -932.9299
       3d   -669.1779  4s   -201.9293  4p   -144.9655  4d    -61.3235
  49-  1s -34489.9042  2s  -5391.8724  2p  -4844.2173  3s  -1111.1355  3p   -933.0837
       3d   -669.3316  4s   -202.0836  4p   -145.1198  4d    -61.4780
  50-  1s -34489.8234  2s  -5391.7907  2p  -4844.1358  3s  -1111.0523  3p   -933.0006
       3d   -669.2487  4s   -201.9979  4p   -145.0339  4d    -61.3913
  51-  1s -34489.7335  2s  -5391.7019  2p  -4844.0469  3s  -1110.9651  3p   -932.9133
       3d   -669.1612  4s   -201.9131  4p   -144.9493  4d    -61.3074
  52-  1s -34489.6094  2s  -5391.5770  2p  -4843.9220  3s  -1110.8390  3p   -932.7873
       3d   -669.0353  4s   -201.7851  4p   -144.8212  4d    -61.1788
  53-  1s -34489.9193  2s  -5391.8870  2p  -4844.2320  3s  -1111.1492  3p   -933.0975
       3d   -669.3455  4s   -202.0959  4p   -145.1320  4d    -61.4897
  54-  1s -34489.7755  2s  -5391.7435  2p  -4844.0885  3s  -1111.0062  3p   -932.9545
       3d   -669.2025  4s   -201.9535  4p   -144.9897  4d    -61.3476
  55-  1s -34489.7336  2s  -5391.7004  2p  -4844.0455  3s  -1110.9611  3p   -932.9094
       3d   -669.1576  4s   -201.9050  4p   -144.9408  4d    -61.2978
  56-  1s -34489.8762  2s  -5391.8427  2p  -4844.1879  3s  -1111.1032  3p   -933.0514
       3d   -669.2996  4s   -202.0467  4p   -145.0825  4d    -61.4394
  57-  1s -34489.7575  2s  -5391.7247  2p  -4844.0698  3s  -1110.9861  3p   -932.9343
       3d   -669.1825  4s   -201.9311  4p   -144.9671  4d    -61.3243
```

The ground state in LAK, on a 3×2×2 mesh, where the highest filled level is at -1.8218 and the lowest empty one at 0.4466 eV. Its core levels, by atom, are:

```
       N       E                     dE             d eps       ncg     rms          rms(c)
DAV:  10     0.329243471471E+03   -0.18034E-05   -0.91665E-05  4272   0.231E-02
   1 F= 0.32924347E+03 E0= 0.32924347E+03  d E =-.557696E-30

the core state eigenenergies are
   1-  1s   -391.4317
   2-  1s   -390.2439
   3-  1s   -390.2413
   4-  1s   -390.1163
   5-  1s   -390.0750
   6-  1s   -390.2522
   7-  1s   -390.0251
   8-  1s   -391.4624
   9-  1s   -390.0387
  10-  1s   -390.2390
  11-  1s   -390.2532
  12-  1s   -390.1322
  13-  1s   -390.1044
  14-  1s   -390.0470
  15-  1s   -390.2351
  16-  1s   -390.2539
  17-  1s   -390.0306
  18-  1s   -390.2513
  19-  1s   -390.0766
  20-  1s   -391.4750
  21-  1s   -390.2505
  22-  1s   -390.2493
  23-  1s   -390.1245
  24-  1s   -391.4350
  25-  1s  -2783.8612  2s   -259.7563  2p   -198.4945
  26-  1s  -2783.8605  2s   -259.7573  2p   -198.4953
  27-  1s  -2783.3077  2s   -259.1944  2p   -197.9332
  28-  1s  -2783.1870  2s   -259.0726  2p   -197.8114
  29-  1s  -2783.1630  2s   -259.0508  2p   -197.7895
  30-  1s  -2783.2387  2s   -259.1237  2p   -197.8626
  31-  1s  -2783.2322  2s   -259.1181  2p   -197.8569
  32-  1s  -2784.0983  2s   -259.9881  2p   -198.7266
  33-  1s  -2784.3990  2s   -260.2936  2p   -199.0318
  34-  1s  -2784.0960  2s   -259.9866  2p   -198.7251
  35-  1s  -2783.3166  2s   -259.2026  2p   -197.9414
  36-  1s  -2784.4094  2s   -260.3027  2p   -199.0410
  37-  1s -12586.6359  2s  -1633.6607  2p  -1442.3773  3s   -221.9069  3p   -160.2981
       3d    -57.7976
  38-  1s -12586.9323  2s  -1633.9565  2p  -1442.6730  3s   -222.2019  3p   -160.5926
       3d    -58.0915
  39-  1s -12586.6459  2s  -1633.6706  2p  -1442.3871  3s   -221.9164  3p   -160.3076
       3d    -57.8071
  40-  1s -12586.9584  2s  -1633.9814  2p  -1442.6981  3s   -222.2246  3p   -160.6152
       3d    -58.1138
  41-  1s -17927.8141  2s  -2507.8489  2p  -2243.2425  3s   -420.1038  3p   -332.1284
       3d   -187.3680
  42-  1s -17927.7665  2s  -2507.7735  2p  -2243.1665  3s   -420.0530  3p   -332.0771
       3d   -187.3137
  43-  1s -17927.7616  2s  -2507.7698  2p  -2243.1627  3s   -420.0497  3p   -332.0738
       3d   -187.3105
  44-  1s -17927.7952  2s  -2507.8305  2p  -2243.2239  3s   -420.0875  3p   -332.1122
       3d   -187.3517
  45-  1s -17927.8490  2s  -2507.8796  2p  -2243.2724  3s   -420.1488  3p   -332.1735
       3d   -187.4123
  46-  1s -34514.9758  2s  -5406.2663  2p  -4859.7474  3s  -1116.9425  3p   -939.0729
       3d   -676.1105  4s   -205.0793  4p   -148.0028  4d    -63.8672
  47-  1s -34514.6572  2s  -5405.9489  2p  -4859.4298  3s  -1116.6266  3p   -938.7570
       3d   -675.7945  4s   -204.7660  4p   -147.6897  4d    -63.5549
  48-  1s -34514.8950  2s  -5406.1869  2p  -4859.6678  3s  -1116.8649  3p   -938.9953
       3d   -676.0328  4s   -205.0049  4p   -147.9287  4d    -63.7940
  49-  1s -34515.0484  2s  -5406.3406  2p  -4859.8214  3s  -1117.0194  3p   -939.1498
       3d   -676.1871  4s   -205.1608  4p   -148.0847  4d    -63.9502
  50-  1s -34514.9668  2s  -5406.2579  2p  -4859.7389  3s  -1116.9348  3p   -939.0652
       3d   -676.1028  4s   -205.0729  4p   -147.9965  4d    -63.8612
  51-  1s -34514.8814  2s  -5406.1734  2p  -4859.6542  3s  -1116.8516  3p   -938.9820
       3d   -676.0194  4s   -204.9919  4p   -147.9157  4d    -63.7811
  52-  1s -34514.7509  2s  -5406.0420  2p  -4859.5230  3s  -1116.7190  3p   -938.8494
       3d   -675.8870  4s   -204.8572  4p   -147.7808  4d    -63.6456
  53-  1s -34515.0658  2s  -5406.3574  2p  -4859.8383  3s  -1117.0352  3p   -939.1656
       3d   -676.2031  4s   -205.1749  4p   -148.0986  4d    -63.9637
  54-  1s -34514.9140  2s  -5406.2058  2p  -4859.6866  3s  -1116.8837  3p   -939.0141
       3d   -676.0515  4s   -205.0234  4p   -147.9471  4d    -63.8123
  55-  1s -34514.8818  2s  -5406.1721  2p  -4859.6532  3s  -1116.8477  3p   -938.9781
       3d   -676.0158  4s   -204.9835  4p   -147.9069  4d    -63.7712
  56-  1s -34515.0348  2s  -5406.3250  2p  -4859.8061  3s  -1117.0007  3p   -939.1311
       3d   -676.1687  4s   -205.1366  4p   -148.0600  4d    -63.9242
  57-  1s -34514.9006  2s  -5406.1913  2p  -4859.6724  3s  -1116.8676  3p   -938.9980
       3d   -676.0356  4s   -205.0046  4p   -147.9281  4d    -63.7926
```

A level's depth is the highest filled level less its own energy:

| Site | Shell | Depth in r²SCAN (eV) | Depth in LAK (eV) |
| --- | --- | --- | --- |
| N1 | 1s | 389.082 | 389.610 |
| N2 | 1s | 387.909 | 388.422 |
| N3 | 1s | 387.918 | 388.420 |
| N4 | 1s | 387.795 | 388.295 |
| N5 | 1s | 387.749 | 388.253 |
| N6 | 1s | 387.926 | 388.430 |
| N7 | 1s | 387.695 | 388.203 |
| N8 | 1s | 389.125 | 389.641 |
| N9 | 1s | 387.727 | 388.217 |
| N10 | 1s | 387.883 | 388.417 |
| N11 | 1s | 387.912 | 388.431 |
| N12 | 1s | 387.790 | 388.310 |
| N13 | 1s | 387.782 | 388.283 |
| N14 | 1s | 387.734 | 388.225 |
| N15 | 1s | 387.881 | 388.413 |
| N16 | 1s | 387.920 | 388.432 |
| N17 | 1s | 387.703 | 388.209 |
| N18 | 1s | 387.925 | 388.430 |
| N19 | 1s | 387.749 | 388.255 |
| N20 | 1s | 389.111 | 389.653 |
| N21 | 1s | 387.904 | 388.429 |
| N22 | 1s | 387.917 | 388.428 |
| N23 | 1s | 387.788 | 388.303 |
| N24 | 1s | 389.097 | 389.613 |
| Cl1 | 2p | 194.111 | 196.673 |
| Cl2 | 2p | 194.113 | 196.673 |
| Cl3 | 2p | 193.518 | 196.111 |
| Cl4 | 2p | 193.409 | 195.990 |
| Cl5 | 2p | 193.390 | 195.968 |
| Cl6 | 2p | 193.454 | 196.041 |
| Cl7 | 2p | 193.447 | 196.035 |
| Cl8 | 2p | 194.353 | 196.905 |
| Cl9 | 2p | 194.662 | 197.210 |
| Cl10 | 2p | 194.353 | 196.903 |
| Cl11 | 2p | 193.527 | 196.120 |
| Cl12 | 2p | 194.672 | 197.219 |
| Se1 | 3d | 53.478 | 55.976 |
| Se2 | 3d | 53.777 | 56.270 |
| Se3 | 3d | 53.487 | 55.985 |
| Se4 | 3d | 53.799 | 56.292 |
| Zr1 | 3d | 181.395 | 185.546 |
| Zr2 | 3d | 181.404 | 185.492 |
| Zr3 | 3d | 181.399 | 185.489 |
| Zr4 | 3d | 181.379 | 185.530 |
| Zr5 | 3d | 181.479 | 185.590 |
| Xe1 | 3d | 667.427 | 674.289 |
| Xe2 | 3d | 667.126 | 673.973 |
| Xe3 | 3d | 667.361 | 674.211 |
| Xe4 | 3d | 667.515 | 674.365 |
| Xe5 | 3d | 667.432 | 674.281 |
| Xe6 | 3d | 667.345 | 674.198 |
| Xe7 | 3d | 667.219 | 674.065 |
| Xe8 | 3d | 667.529 | 674.381 |
| Xe9 | 3d | 667.386 | 674.230 |
| Xe10 | 3d | 667.341 | 674.194 |
| Xe11 | 3d | 667.483 | 674.347 |
| Xe12 | 3d | 667.366 | 674.214 |

Its holes are made in a supercell of 57 atoms, in which a hole's images lie at least 10.4 Å away. The electron leaves the cell, whose charge a uniform background cancels.

The charge's images are screened by the electrons' permittivity, which r²SCAN gives, for independent particles and at zero frequency, as:

```
  frequency dependent      REAL DIELECTRIC FUNCTION (independent particle, no local field effects) density-density
     E(ev)        X           Y           Z
  ------------------------------------------------
    0.000000    3.237432    3.023983    2.982055
```

Only the diagonal is shown and used.

With it, Ewald's sum for a point charge in this supercell gives 0.532 eV, which the images have taken off the hole's energy and is added back.

The hole in N6 gave nothing, since the electrons didn't settle.

A hole in N7's 1s shell, on a 2×2×2 mesh. The hole pulls an empty level down to the valence top or below it, and the gap, which is negative if an empty level of one spin lies under a filled one of the other, goes from 2.13 to 0.04 eV. Electrons flow into that level, and the charge may spread. The settings with the hole are below, and then the last cycles without it and with it.

```
ENCUT = 450
LREAL = Auto
NBANDS = 201
ISMEAR = 0
SIGMA = 0.03
METAGGA = R2SCAN
ICORELEVEL = 2
CLNT = 1
CLN = 1
CLL = 0
CLZ = 1
NELECT = 384.0

       N       E                     dE             d eps       ncg     rms          rms(c)
DAV:   8    -0.787555777310E+03    0.12006E-03   -0.24580E-04  2608   0.510E-02    0.202E-02
DAV:   9    -0.787555738553E+03    0.38757E-04   -0.26327E-04  2776   0.463E-02
   1 F= -.78755574E+03 E0= -.78755574E+03  d E =-.273628E-24
the core state eigenenergies are
   1-  1s   -389.6821

       N       E                     dE             d eps       ncg     rms          rms(c)
DAV:  28    -0.866072830360E+03   -0.51568E-03   -0.35134E-04  3072   0.511E-02    0.204E-01
DAV:  29    -0.866072881225E+03   -0.50865E-04   -0.18576E-05  1920   0.136E-02
   1 F= -.86607288E+03 E0= -.86606720E+03  d E =-.113700E-01
```

VASP's list of core levels for the supercell without the hole has it at -389.6821 eV. So the hole adds (-866.067) − (-787.556) + (-389.682) + 0.532 = -467.662 eV to the level's depth.

A hole in N8's 1s shell, on a 2×2×2 mesh. The hole pulls an empty level down to the valence top or below it, and the gap, which is negative if an empty level of one spin lies under a filled one of the other, goes from 2.13 to 0.09 eV. Electrons flow into that level, and the charge may spread. The settings with the hole are below, and then the last cycles without it and with it.

```
ENCUT = 450
LREAL = Auto
NBANDS = 201
ISMEAR = 0
SIGMA = 0.03
METAGGA = R2SCAN
ICORELEVEL = 2
CLNT = 1
CLN = 1
CLL = 0
CLZ = 1
NELECT = 384.0

       N       E                     dE             d eps       ncg     rms          rms(c)
DAV:   8    -0.787545976275E+03    0.12218E-03   -0.23721E-04  2608   0.523E-02    0.200E-02
DAV:   9    -0.787545936473E+03    0.39802E-04   -0.27575E-04  2840   0.478E-02
   1 F= -.78754594E+03 E0= -.78754594E+03  d E =-.840255E-22
the core state eigenenergies are
   1-  1s   -391.1053

       N       E                     dE             d eps       ncg     rms          rms(c)
DAV:  24    -0.865402631328E+03   -0.12352E-03   -0.56500E-05  2136   0.225E-02    0.349E-01
DAV:  25    -0.865402650271E+03   -0.18942E-04   -0.12275E-05  1912   0.123E-02
   1 F= -.86540265E+03 E0= -.86540199E+03  d E =-.131141E-02
```

VASP's list of core levels for the supercell without the hole has it at -391.1053 eV. So the hole adds (-865.402) − (-787.546) + (-391.105) + 0.532 = -468.430 eV to the level's depth.

A hole in N20's 1s shell, on a 2×2×2 mesh. The hole pulls an empty level down to the valence top or below it, and the gap, which is negative if an empty level of one spin lies under a filled one of the other, goes from 2.13 to 0.04 eV. Electrons flow into that level, and the charge may spread. The settings with the hole are below, and then the last cycles without it and with it.

```
ENCUT = 450
LREAL = Auto
NBANDS = 201
ISMEAR = 0
SIGMA = 0.03
METAGGA = R2SCAN
ICORELEVEL = 2
CLNT = 1
CLN = 1
CLL = 0
CLZ = 1
NELECT = 384.0

       N       E                     dE             d eps       ncg     rms          rms(c)
DAV:   8    -0.787560113852E+03    0.12345E-03   -0.23827E-04  2592   0.522E-02    0.199E-02
DAV:   9    -0.787560075844E+03    0.38008E-04   -0.28511E-04  2832   0.492E-02
   1 F= -.78756008E+03 E0= -.78756008E+03  d E =-.128010E-25
the core state eigenenergies are
   1-  1s   -391.0896

       N       E                     dE             d eps       ncg     rms          rms(c)
DAV: 114    -0.865478215213E+03   -0.29355E-03   -0.12249E-04  2328   0.338E-02    0.503E-01
DAV: 115    -0.865478251748E+03   -0.36535E-04   -0.83723E-05  2088   0.230E-02
   1 F= -.86547825E+03 E0= -.86547344E+03  d E =-.963167E-02
```

VASP's list of core levels for the supercell without the hole has it at -391.0896 eV. So the hole adds (-865.473) − (-787.560) + (-391.090) + 0.532 = -468.471 eV to the level's depth.

A hole in Cl1's 2p shell, on a 2×2×2 mesh. The settings with the hole are below, and then the last cycles without it and with it.

```
ENCUT = 450
LREAL = Auto
NBANDS = 201
ISMEAR = 0
SIGMA = 0.03
METAGGA = R2SCAN
ICORELEVEL = 2
CLNT = 2
CLN = 2
CLL = 1
CLZ = 1
NELECT = 384.0

       N       E                     dE             d eps       ncg     rms          rms(c)
DAV:   8    -0.787461053508E+03    0.11647E-03   -0.23854E-04  2568   0.488E-02    0.188E-02
DAV:   9    -0.787461006889E+03    0.46619E-04   -0.23956E-04  2680   0.464E-02
   1 F= -.78746101E+03 E0= -.78746101E+03  d E =-.432998E-21
the core state eigenenergies are
  25-  1s  -2779.1180  2s   -257.1698  2p   -196.0577

       N       E                     dE             d eps       ncg     rms          rms(c)
DAV:  14    -0.872061688008E+03    0.12661E-03   -0.56312E-04  3520   0.725E-02    0.440E-02
DAV:  15    -0.872061682478E+03    0.55298E-05   -0.47359E-04  3304   0.475E-02
   1 F= -.87206168E+03 E0= -.87206168E+03  d E =-.585838E-27
```

VASP's list of core levels for the supercell without the hole has it at -196.0577 eV. So the hole adds (-872.062) − (-787.461) + (-196.058) + 0.532 = -280.127 eV to the level's depth.

A hole in Cl5's 2p shell, on a 2×2×2 mesh. The settings with the hole are below, and then the last cycles without it and with it.

```
ENCUT = 450
LREAL = Auto
NBANDS = 201
ISMEAR = 0
SIGMA = 0.03
METAGGA = R2SCAN
ICORELEVEL = 2
CLNT = 2
CLN = 2
CLL = 1
CLZ = 1
NELECT = 384.0

       N       E                     dE             d eps       ncg     rms          rms(c)
DAV:   8    -0.787458545729E+03    0.11451E-03   -0.23426E-04  2536   0.485E-02    0.187E-02
DAV:   9    -0.787458500243E+03    0.45486E-04   -0.23918E-04  2680   0.461E-02
   1 F= -.78745850E+03 E0= -.78745850E+03  d E =-.412511E-21
the core state eigenenergies are
  25-  1s  -2778.3987  2s   -256.4502  2p   -195.3383

       N       E                     dE             d eps       ncg     rms          rms(c)
DAV:  16    -0.872730511139E+03    0.11322E-03   -0.35145E-04  3072   0.619E-02    0.260E-02
DAV:  17    -0.872730491220E+03    0.19919E-04   -0.32666E-04  3104   0.376E-02
   1 F= -.87273049E+03 E0= -.87273049E+03  d E =-.284966E-16
```

VASP's list of core levels for the supercell without the hole has it at -195.3383 eV. So the hole adds (-872.730) − (-787.459) + (-195.338) + 0.532 = -280.078 eV to the level's depth.

A hole in Cl6's 2p shell, on a 2×2×2 mesh. The settings with the hole are below, and then the last cycles without it and with it.

```
ENCUT = 450
LREAL = Auto
NBANDS = 201
ISMEAR = 0
SIGMA = 0.03
METAGGA = R2SCAN
ICORELEVEL = 2
CLNT = 2
CLN = 2
CLL = 1
CLZ = 1
NELECT = 384.0

       N       E                     dE             d eps       ncg     rms          rms(c)
DAV:   8    -0.787459326461E+03    0.11908E-03   -0.22882E-04  2528   0.493E-02    0.181E-02
DAV:   9    -0.787459280940E+03    0.45522E-04   -0.25613E-04  2744   0.471E-02
   1 F= -.78745928E+03 E0= -.78745928E+03  d E =-.313847E-21
the core state eigenenergies are
  25-  1s  -2778.4637  2s   -256.5139  2p   -195.4020

       N       E                     dE             d eps       ncg     rms          rms(c)
DAV:  14    -0.872607591691E+03    0.13428E-04   -0.13182E-03  3872   0.770E-02    0.467E-02
DAV:  15    -0.872607576109E+03    0.15582E-04   -0.10922E-04  2192   0.313E-02
   1 F= -.87260758E+03 E0= -.87260758E+03  d E =-.673081E-30
```

VASP's list of core levels for the supercell without the hole has it at -195.4020 eV. So the hole adds (-872.608) − (-787.459) + (-195.402) + 0.532 = -280.018 eV to the level's depth.

A hole in Cl8's 2p shell, on a 2×2×2 mesh. The settings with the hole are below, and then the last cycles without it and with it.

```
ENCUT = 450
LREAL = Auto
NBANDS = 201
ISMEAR = 0
SIGMA = 0.03
METAGGA = R2SCAN
ICORELEVEL = 2
CLNT = 2
CLN = 2
CLL = 1
CLZ = 1
NELECT = 384.0

       N       E                     dE             d eps       ncg     rms          rms(c)
DAV:   8    -0.787460255442E+03    0.11595E-03   -0.24708E-04  2608   0.490E-02    0.186E-02
DAV:   9    -0.787460208632E+03    0.46810E-04   -0.22832E-04  2648   0.459E-02
   1 F= -.78746021E+03 E0= -.78746021E+03  d E =-.549061E-22
the core state eigenenergies are
  25-  1s  -2779.3625  2s   -257.4104  2p   -196.2986

       N       E                     dE             d eps       ncg     rms          rms(c)
DAV:  15    -0.871786778330E+03    0.77644E-04   -0.19058E-04  2640   0.466E-02    0.302E-02
DAV:  16    -0.871786776029E+03    0.23005E-05   -0.17293E-04  2552   0.324E-02
   1 F= -.87178678E+03 E0= -.87178678E+03  d E =-.206827E-39
```

VASP's list of core levels for the supercell without the hole has it at -196.2986 eV. So the hole adds (-871.787) − (-787.460) + (-196.299) + 0.532 = -280.093 eV to the level's depth.

A hole in Cl9's 2p shell, on a 2×2×2 mesh. The settings with the hole are below, and then the last cycles without it and with it.

```
ENCUT = 450
LREAL = Auto
NBANDS = 201
ISMEAR = 0
SIGMA = 0.03
METAGGA = R2SCAN
ICORELEVEL = 2
CLNT = 2
CLN = 2
CLL = 1
CLZ = 1
NELECT = 384.0

       N       E                     dE             d eps       ncg     rms          rms(c)
DAV:   8    -0.787460496415E+03    0.11623E-03   -0.24895E-04  2624   0.491E-02    0.184E-02
DAV:   9    -0.787460450337E+03    0.46078E-04   -0.22919E-04  2640   0.459E-02
   1 F= -.78746045E+03 E0= -.78746045E+03  d E =-.252124E-21
the core state eigenenergies are
  25-  1s  -2779.6647  2s   -257.7175  2p   -196.6053

       N       E                     dE             d eps       ncg     rms          rms(c)
DAV:  14    -0.871439301137E+03   -0.17900E-04   -0.68625E-04  3256   0.565E-02    0.445E-02
DAV:  15    -0.871439264345E+03    0.36792E-04   -0.22339E-04  2944   0.468E-02
   1 F= -.87143926E+03 E0= -.87143926E+03  d E =-.488158E-25
```

VASP's list of core levels for the supercell without the hole has it at -196.6053 eV. So the hole adds (-871.439) − (-787.460) + (-196.605) + 0.532 = -280.052 eV to the level's depth.

A hole in Cl12's 2p shell, on a 2×2×2 mesh. The settings with the hole are below, and then the last cycles without it and with it.

```
ENCUT = 450
LREAL = Auto
NBANDS = 201
ISMEAR = 0
SIGMA = 0.03
METAGGA = R2SCAN
ICORELEVEL = 2
CLNT = 2
CLN = 2
CLL = 1
CLZ = 1
NELECT = 384.0

       N       E                     dE             d eps       ncg     rms          rms(c)
DAV:   8    -0.787460588782E+03    0.11425E-03   -0.25538E-04  2624   0.488E-02    0.183E-02
DAV:   9    -0.787460544483E+03    0.44298E-04   -0.22235E-04  2624   0.448E-02
   1 F= -.78746054E+03 E0= -.78746054E+03  d E =-.155673E-21
the core state eigenenergies are
  25-  1s  -2779.6752  2s   -257.7265  2p   -196.6144

       N       E                     dE             d eps       ncg     rms          rms(c)
DAV:  15    -0.871446861005E+03    0.12430E-03   -0.22478E-04  2664   0.492E-02    0.259E-02
DAV:  16    -0.871446866934E+03   -0.59293E-05   -0.12419E-04  2312   0.229E-02
   1 F= -.87144687E+03 E0= -.87144687E+03  d E =-.190534E-22
```

VASP's list of core levels for the supercell without the hole has it at -196.6144 eV. So the hole adds (-871.447) − (-787.461) + (-196.614) + 0.532 = -280.069 eV to the level's depth.

A hole in Se1's 3d shell, on a 2×2×2 mesh. The settings with the hole are below, and then the last cycles without it and with it.

```
ENCUT = 450
LREAL = Auto
NBANDS = 201
ISMEAR = 0
SIGMA = 0.03
METAGGA = R2SCAN
ICORELEVEL = 2
CLNT = 3
CLN = 3
CLL = 2
CLZ = 1
NELECT = 384.0

       N       E                     dE             d eps       ncg     rms          rms(c)
DAV:   8    -0.787471095940E+03    0.11697E-03   -0.23643E-04  2568   0.492E-02    0.183E-02
DAV:   9    -0.787471050095E+03    0.45844E-04   -0.23994E-04  2680   0.463E-02
   1 F= -.78747105E+03 E0= -.78747105E+03  d E =-.108711E-21
the core state eigenenergies are
  37-  1s -12572.3526  2s  -1626.4087  2p  -1434.3032  3s   -218.4614  3p   -157.1524
       3d    -55.4150

       N       E                     dE             d eps       ncg     rms          rms(c)
DAV:  15    -0.832979628691E+03    0.57519E-04   -0.15984E-04  2576   0.390E-02    0.227E-02
DAV:  16    -0.832979582836E+03    0.45855E-04   -0.13338E-04  2272   0.357E-02
   1 F= -.83297958E+03 E0= -.83297958E+03  d E =-.842262E-16
```

VASP's list of core levels for the supercell without the hole has it at -55.4150 eV. So the hole adds (-832.980) − (-787.471) + (-55.415) + 0.532 = -100.392 eV to the level's depth.

A hole in Se2's 3d shell, on a 2×2×2 mesh. The settings with the hole are below, and then the last cycles without it and with it.

```
ENCUT = 450
LREAL = Auto
NBANDS = 201
ISMEAR = 0
SIGMA = 0.03
METAGGA = R2SCAN
ICORELEVEL = 2
CLNT = 3
CLN = 3
CLL = 2
CLZ = 1
NELECT = 384.0

       N       E                     dE             d eps       ncg     rms          rms(c)
DAV:   8    -0.787471450673E+03    0.11852E-03   -0.24225E-04  2600   0.498E-02    0.180E-02
DAV:   9    -0.787471407342E+03    0.43331E-04   -0.24663E-04  2720   0.460E-02
   1 F= -.78747141E+03 E0= -.78747141E+03  d E =-.267751E-21
the core state eigenenergies are
  37-  1s -12572.6536  2s  -1626.7090  2p  -1434.6035  3s   -218.7611  3p   -157.4520
       3d    -55.7144

       N       E                     dE             d eps       ncg     rms          rms(c)
DAV:  15    -0.832649500487E+03    0.72692E-04   -0.28727E-04  3008   0.500E-02    0.265E-02
DAV:  16    -0.832649502947E+03   -0.24600E-05   -0.15667E-04  2464   0.289E-02
   1 F= -.83264950E+03 E0= -.83264950E+03  d E =-.505548E-39
```

VASP's list of core levels for the supercell without the hole has it at -55.7144 eV. So the hole adds (-832.650) − (-787.471) + (-55.714) + 0.532 = -100.361 eV to the level's depth.

A hole in Se4's 3d shell, on a 2×2×2 mesh. The settings with the hole are below, and then the last cycles without it and with it.

```
ENCUT = 450
LREAL = Auto
NBANDS = 201
ISMEAR = 0
SIGMA = 0.03
METAGGA = R2SCAN
ICORELEVEL = 2
CLNT = 3
CLN = 3
CLL = 2
CLZ = 1
NELECT = 384.0

       N       E                     dE             d eps       ncg     rms          rms(c)
DAV:   8    -0.787471089929E+03    0.11819E-03   -0.23887E-04  2576   0.496E-02    0.180E-02
DAV:   9    -0.787471046076E+03    0.43853E-04   -0.24689E-04  2720   0.463E-02
   1 F= -.78747105E+03 E0= -.78747105E+03  d E =-.226017E-21
the core state eigenenergies are
  37-  1s -12572.6801  2s  -1626.7342  2p  -1434.6289  3s   -218.7840  3p   -157.4747
       3d    -55.7369

       N       E                     dE             d eps       ncg     rms          rms(c)
DAV:  15    -0.832626991094E+03    0.17425E-03   -0.39403E-04  3160   0.633E-02    0.284E-02
DAV:  16    -0.832627000584E+03   -0.94903E-05   -0.25099E-04  2848   0.315E-02
   1 F= -.83262700E+03 E0= -.83262700E+03  d E =-.541588E-40
```

VASP's list of core levels for the supercell without the hole has it at -55.7369 eV. So the hole adds (-832.627) − (-787.471) + (-55.737) + 0.532 = -100.361 eV to the level's depth.

A hole in Zr3's 3d shell, on a 2×2×2 mesh. The settings with the hole are below, and then the last cycles without it and with it.

```
ENCUT = 450
LREAL = Auto
NBANDS = 201
ISMEAR = 0
SIGMA = 0.03
METAGGA = R2SCAN
ICORELEVEL = 2
CLNT = 4
CLN = 3
CLL = 2
CLZ = 1
NELECT = 384.0

       N       E                     dE             d eps       ncg     rms          rms(c)
DAV:   8    -0.789232976563E+03    0.10895E-03   -0.22646E-04  2528   0.511E-02    0.192E-02
DAV:   9    -0.789232919989E+03    0.56575E-04   -0.17125E-04  2360   0.479E-02
   1 F= -.78923292E+03 E0= -.78923292E+03  d E =-.229408E-26
the core state eigenenergies are
  41-  1s -17909.5301  2s  -2497.9374  2p  -2232.3650  3s   -415.5286  3p   -327.7262
       3d   -183.3019

       N       E                     dE             d eps       ncg     rms          rms(c)
DAV:  15    -0.959594774678E+03    0.11684E-03   -0.37360E-04  3072   0.653E-02    0.282E-02
DAV:  16    -0.959594731933E+03    0.42746E-04   -0.28125E-04  2928   0.411E-02
   1 F= -.95959473E+03 E0= -.95959473E+03  d E =-.255947E-48
```

VASP's list of core levels for the supercell without the hole has it at -183.3019 eV. So the hole adds (-959.595) − (-789.233) + (-183.302) + 0.532 = -353.132 eV to the level's depth.

A hole in Zr4's 3d shell, on a 2×2×2 mesh. The settings with the hole are below, and then the last cycles without it and with it.

```
ENCUT = 450
LREAL = Auto
NBANDS = 201
ISMEAR = 0
SIGMA = 0.03
METAGGA = R2SCAN
ICORELEVEL = 2
CLNT = 4
CLN = 3
CLL = 2
CLZ = 1
NELECT = 384.0

       N       E                     dE             d eps       ncg     rms          rms(c)
DAV:   9    -0.789234224519E+03    0.78542E-04   -0.13316E-04  2240   0.505E-02    0.934E-03
DAV:  10    -0.789234231869E+03   -0.73506E-05   -0.23423E-04  2392   0.311E-02
   1 F= -.78923423E+03 E0= -.78923423E+03  d E =-.829065E-27
the core state eigenenergies are
  41-  1s -17909.5054  2s  -2497.9393  2p  -2232.3664  3s   -415.5030  3p   -327.7008
       3d   -183.2798

       N       E                     dE             d eps       ncg     rms          rms(c)
DAV:  16    -0.959273485314E+03    0.19292E-03   -0.65338E-04  3992   0.650E-02    0.738E-02
DAV:  17    -0.959273473763E+03    0.11551E-04   -0.32968E-04  2800   0.413E-02
   1 F= -.95927347E+03 E0= -.95927347E+03  d E =-.257693E-17
```

VASP's list of core levels for the supercell without the hole has it at -183.2798 eV. So the hole adds (-959.273) − (-789.234) + (-183.280) + 0.532 = -352.787 eV to the level's depth.

A hole in Zr5's 3d shell, on a 2×2×2 mesh. The settings with the hole are below, and then the last cycles without it and with it.

```
ENCUT = 450
LREAL = Auto
NBANDS = 201
ISMEAR = 0
SIGMA = 0.03
METAGGA = R2SCAN
ICORELEVEL = 2
CLNT = 4
CLN = 3
CLL = 2
CLZ = 1
NELECT = 384.0

       N       E                     dE             d eps       ncg     rms          rms(c)
DAV:   8    -0.789231639590E+03    0.10846E-03   -0.23367E-04  2488   0.487E-02    0.182E-02
DAV:   9    -0.789231595762E+03    0.43828E-04   -0.21141E-04  2564   0.458E-02
   1 F= -.78923160E+03 E0= -.78923160E+03  d E =-.977223E-23
the core state eigenenergies are
  41-  1s -17909.6053  2s  -2498.0348  2p  -2232.4616  3s   -415.6106  3p   -327.8084
       3d   -183.3865

       N       E                     dE             d eps       ncg     rms          rms(c)
DAV:  16    -0.959554546597E+03    0.10225E-03   -0.26760E-04  3128   0.459E-02    0.268E-02
DAV:  17    -0.959554584456E+03   -0.37859E-04   -0.99645E-05  2144   0.313E-02
   1 F= -.95955458E+03 E0= -.95955458E+03  d E =-.142696E-49
```

VASP's list of core levels for the supercell without the hole has it at -183.3865 eV. So the hole adds (-959.555) − (-789.232) + (-183.387) + 0.532 = -353.178 eV to the level's depth.

A hole in Xe1's 3d shell, on a 2×2×2 mesh. The settings with the hole are below, and then the last cycles without it and with it.

```
ENCUT = 450
LREAL = Auto
NBANDS = 201
ISMEAR = 0
SIGMA = 0.03
METAGGA = R2SCAN
ICORELEVEL = 2
CLNT = 5
CLN = 3
CLL = 2
CLZ = 1
NELECT = 384.0

       N       E                     dE             d eps       ncg     rms          rms(c)
DAV:   8    -0.787465510416E+03    0.11896E-03   -0.23697E-04  2576   0.495E-02    0.181E-02
DAV:   9    -0.787465465172E+03    0.45244E-04   -0.24685E-04  2688   0.465E-02
   1 F= -.78746547E+03 E0= -.78746547E+03  d E =-.185615E-21
the core state eigenenergies are
  46-  1s -34489.9461  2s  -5391.9131  2p  -4844.2582  3s  -1111.1743  3p   -933.1225
       3d   -669.3707  4s   -202.1191  4p   -145.1550  4d    -61.5123

       N       E                     dE             d eps       ncg     rms          rms(c)
DAV:  15    -0.783645106363E+03    0.61646E-04   -0.37042E-04  3072   0.561E-02    0.795E-02
DAV:  16    -0.783645071347E+03    0.35017E-04   -0.53702E-04  3720   0.531E-02
   1 F= -.78364507E+03 E0= -.78364507E+03  d E =-.666568E-12
```

VASP's list of core levels for the supercell without the hole has it at -669.3707 eV. So the hole adds (-783.645) − (-787.465) + (-669.371) + 0.532 = -665.019 eV to the level's depth.

A hole in Xe2's 3d shell, on a 2×2×2 mesh. The settings with the hole are below, and then the last cycles without it and with it.

```
ENCUT = 450
LREAL = Auto
NBANDS = 201
ISMEAR = 0
SIGMA = 0.03
METAGGA = R2SCAN
ICORELEVEL = 2
CLNT = 5
CLN = 3
CLL = 2
CLZ = 1
NELECT = 384.0

       N       E                     dE             d eps       ncg     rms          rms(c)
DAV:   8    -0.787465510416E+03    0.11896E-03   -0.23697E-04  2576   0.495E-02    0.181E-02
DAV:   9    -0.787465465171E+03    0.45245E-04   -0.24685E-04  2688   0.465E-02
   1 F= -.78746547E+03 E0= -.78746547E+03  d E =-.185615E-21
the core state eigenenergies are
  46-  1s -34489.6443  2s  -5391.6126  2p  -4843.9575  3s  -1110.8755  3p   -932.8237
       3d   -669.0717  4s   -201.8231  4p   -144.8593  4d    -61.2174

       N       E                     dE             d eps       ncg     rms          rms(c)
DAV:  14    -0.783871439722E+03    0.69337E-04   -0.37744E-04  3272   0.479E-02    0.634E-02
DAV:  15    -0.783871408961E+03    0.30761E-04   -0.44368E-04  3416   0.487E-02
   1 F= -.78387141E+03 E0= -.78387141E+03  d E =-.114535E-37
```

VASP's list of core levels for the supercell without the hole has it at -669.0717 eV. So the hole adds (-783.871) − (-787.465) + (-669.072) + 0.532 = -664.946 eV to the level's depth.

A hole in Xe6's 3d shell, on a 2×2×2 mesh. The settings with the hole are below, and then the last cycles without it and with it.

```
ENCUT = 450
LREAL = Auto
NBANDS = 201
ISMEAR = 0
SIGMA = 0.03
METAGGA = R2SCAN
ICORELEVEL = 2
CLNT = 5
CLN = 3
CLL = 2
CLZ = 1
NELECT = 384.0

       N       E                     dE             d eps       ncg     rms          rms(c)
DAV:   8    -0.787465510416E+03    0.11896E-03   -0.23697E-04  2576   0.495E-02    0.181E-02
DAV:   9    -0.787465465172E+03    0.45244E-04   -0.24685E-04  2688   0.465E-02
   1 F= -.78746547E+03 E0= -.78746547E+03  d E =-.185615E-21
the core state eigenenergies are
  46-  1s -34489.8593  2s  -5391.8280  2p  -4844.1729  3s  -1111.0915  3p   -933.0397
       3d   -669.2876  4s   -202.0401  4p   -145.0764  4d    -61.4348

       N       E                     dE             d eps       ncg     rms          rms(c)
DAV:  14    -0.783666128998E+03   -0.12109E-03   -0.43630E-04  3456   0.457E-02    0.989E-02
DAV:  15    -0.783666164161E+03   -0.35163E-04   -0.37601E-04  3176   0.547E-02
   1 F= -.78366616E+03 E0= -.78366616E+03  d E =-.403181E-13
```

VASP's list of core levels for the supercell without the hole has it at -669.2876 eV. So the hole adds (-783.666) − (-787.465) + (-669.288) + 0.532 = -664.956 eV to the level's depth.

A hole in Xe8's 3d shell, on a 2×2×2 mesh. The settings with the hole are below, and then the last cycles without it and with it.

```
ENCUT = 450
LREAL = Auto
NBANDS = 201
ISMEAR = 0
SIGMA = 0.03
METAGGA = R2SCAN
ICORELEVEL = 2
CLNT = 5
CLN = 3
CLL = 2
CLZ = 1
NELECT = 384.0

       N       E                     dE             d eps       ncg     rms          rms(c)
DAV:   8    -0.787465510416E+03    0.11896E-03   -0.23697E-04  2576   0.495E-02    0.181E-02
DAV:   9    -0.787465465171E+03    0.45245E-04   -0.24685E-04  2688   0.465E-02
   1 F= -.78746547E+03 E0= -.78746547E+03  d E =-.185615E-21
the core state eigenenergies are
  46-  1s -34490.0456  2s  -5392.0136  2p  -4844.3586  3s  -1111.2763  3p   -933.2246
       3d   -669.4725  4s   -202.2237  4p   -145.2599  4d    -61.6179

       N       E                     dE             d eps       ncg     rms          rms(c)
DAV:  14    -0.783555968562E+03    0.12158E-03   -0.61653E-04  3224   0.718E-02    0.981E-02
DAV:  15    -0.783555987948E+03   -0.19386E-04   -0.43310E-04  3328   0.392E-02
   1 F= -.78355599E+03 E0= -.78355599E+03  d E =-.175733E-11
```

VASP's list of core levels for the supercell without the hole has it at -669.4725 eV. So the hole adds (-783.556) − (-787.465) + (-669.472) + 0.532 = -665.031 eV to the level's depth.

A hole in Xe9's 3d shell, on a 2×2×2 mesh. The settings with the hole are below, and then the last cycles without it and with it.

```
ENCUT = 450
LREAL = Auto
NBANDS = 201
ISMEAR = 0
SIGMA = 0.03
METAGGA = R2SCAN
ICORELEVEL = 2
CLNT = 5
CLN = 3
CLL = 2
CLZ = 1
NELECT = 384.0

       N       E                     dE             d eps       ncg     rms          rms(c)
DAV:   8    -0.787465510416E+03    0.11896E-03   -0.23697E-04  2576   0.495E-02    0.181E-02
DAV:   9    -0.787465465171E+03    0.45245E-04   -0.24685E-04  2688   0.465E-02
   1 F= -.78746547E+03 E0= -.78746547E+03  d E =-.185615E-21
the core state eigenenergies are
  46-  1s -34489.9092  2s  -5391.8774  2p  -4844.2223  3s  -1111.1403  3p   -933.0885
       3d   -669.3365  4s   -202.0879  4p   -145.1241  4d    -61.4822

       N       E                     dE             d eps       ncg     rms          rms(c)
DAV:  13    -0.783645287463E+03    0.22746E-04   -0.26845E-03  3824   0.120E-01    0.114E-01
DAV:  14    -0.783645250923E+03    0.36540E-04   -0.36284E-04  3056   0.423E-02
   1 F= -.78364525E+03 E0= -.78364525E+03  d E =-.385162E-33
```

VASP's list of core levels for the supercell without the hole has it at -669.3365 eV. So the hole adds (-783.645) − (-787.465) + (-669.337) + 0.532 = -664.984 eV to the level's depth.

A hole in Xe10's 3d shell, on a 2×2×2 mesh. The settings with the hole are below, and then the last cycles without it and with it.

```
ENCUT = 450
LREAL = Auto
NBANDS = 201
ISMEAR = 0
SIGMA = 0.03
METAGGA = R2SCAN
ICORELEVEL = 2
CLNT = 5
CLN = 3
CLL = 2
CLZ = 1
NELECT = 384.0

       N       E                     dE             d eps       ncg     rms          rms(c)
DAV:   8    -0.787465510416E+03    0.11896E-03   -0.23697E-04  2576   0.495E-02    0.181E-02
DAV:   9    -0.787465465171E+03    0.45245E-04   -0.24685E-04  2688   0.465E-02
   1 F= -.78746547E+03 E0= -.78746547E+03  d E =-.185615E-21
the core state eigenenergies are
  46-  1s -34489.8650  2s  -5391.8320  2p  -4844.1771  3s  -1111.0929  3p   -933.0411
       3d   -669.2893  4s   -202.0370  4p   -145.0729  4d    -61.4300

       N       E                     dE             d eps       ncg     rms          rms(c)
DAV:  13    -0.783667767911E+03   -0.16511E-03   -0.69749E-04  3800   0.566E-02    0.734E-02
DAV:  14    -0.783667818358E+03   -0.50447E-04   -0.40563E-04  3072   0.556E-02
   1 F= -.78366782E+03 E0= -.78366782E+03  d E =-.630672E-17
```

VASP's list of core levels for the supercell without the hole has it at -669.2893 eV. So the hole adds (-783.668) − (-787.465) + (-669.289) + 0.532 = -664.960 eV to the level's depth.

A hole in Xe11's 3d shell, on a 2×2×2 mesh. The settings with the hole are below, and then the last cycles without it and with it.

```
ENCUT = 450
LREAL = Auto
NBANDS = 201
ISMEAR = 0
SIGMA = 0.03
METAGGA = R2SCAN
ICORELEVEL = 2
CLNT = 5
CLN = 3
CLL = 2
CLZ = 1
NELECT = 384.0

       N       E                     dE             d eps       ncg     rms          rms(c)
DAV:   8    -0.787465510416E+03    0.11896E-03   -0.23697E-04  2576   0.495E-02    0.181E-02
DAV:   9    -0.787465465171E+03    0.45245E-04   -0.24685E-04  2688   0.465E-02
   1 F= -.78746547E+03 E0= -.78746547E+03  d E =-.185615E-21
the core state eigenenergies are
  46-  1s -34490.0034  2s  -5391.9702  2p  -4844.3154  3s  -1111.2311  3p   -933.1793
       3d   -669.4275  4s   -202.1753  4p   -145.2112  4d    -61.5683

       N       E                     dE             d eps       ncg     rms          rms(c)
DAV:  14    -0.783591124940E+03    0.17127E-03   -0.80256E-04  3232   0.795E-02    0.824E-02
DAV:  15    -0.783591159957E+03   -0.35017E-04   -0.38604E-04  2904   0.356E-02
   1 F= -.78359116E+03 E0= -.78359116E+03  d E =-.596226E-38
```

VASP's list of core levels for the supercell without the hole has it at -669.4275 eV. So the hole adds (-783.591) − (-787.465) + (-669.428) + 0.532 = -665.021 eV to the level's depth.

A hole in Xe12's 3d shell, on a 2×2×2 mesh. The settings with the hole are below, and then the last cycles without it and with it.

```
ENCUT = 450
LREAL = Auto
NBANDS = 201
ISMEAR = 0
SIGMA = 0.03
METAGGA = R2SCAN
ICORELEVEL = 2
CLNT = 5
CLN = 3
CLL = 2
CLZ = 1
NELECT = 384.0

       N       E                     dE             d eps       ncg     rms          rms(c)
DAV:   8    -0.787465510422E+03    0.11896E-03   -0.23697E-04  2576   0.495E-02    0.181E-02
DAV:   9    -0.787465465177E+03    0.45245E-04   -0.24685E-04  2688   0.465E-02
   1 F= -.78746547E+03 E0= -.78746547E+03  d E =-.185615E-21
the core state eigenenergies are
  46-  1s -34489.8882  2s  -5391.8557  2p  -4844.2007  3s  -1111.1173  3p   -933.0656
       3d   -669.3137  4s   -202.0629  4p   -145.0988  4d    -61.4563

       N       E                     dE             d eps       ncg     rms          rms(c)
DAV:  13    -0.783646821580E+03   -0.56696E-03   -0.80438E-03  3424   0.152E-01    0.108E-01
DAV:  14    -0.783646869023E+03   -0.47443E-04   -0.46866E-04  3632   0.553E-02
   1 F= -.78364687E+03 E0= -.78364687E+03  d E =-.102735E-13
```

VASP's list of core levels for the supercell without the hole has it at -669.3137 eV. So the hole adds (-783.647) − (-787.465) + (-669.314) + 0.532 = -664.963 eV to the level's depth.

| Site | Depth (eV) | Hole taken from | What it adds (eV) | Sum (eV) |
| --- | --- | --- | --- | --- |
| N1 | 389.082 | N8 | -468.430 | -79.347 |
| N2 | 387.909 | N7 | -467.662 | -79.753 |
| N3 | 387.918 | N7 | -467.662 | -79.744 |
| N4 | 387.795 | N7 | -467.662 | -79.866 |
| N5 | 387.749 | N7 | -467.662 | -79.913 |
| N6 | 387.926 | N7 | -467.662 | -79.736 |
| N7 | 387.695 | N7 | -467.662 | -79.967 |
| N8 | 389.125 | N8 | -468.430 | -79.305 |
| N9 | 387.727 | N7 | -467.662 | -79.935 |
| N10 | 387.883 | N7 | -467.662 | -79.779 |
| N11 | 387.912 | N7 | -467.662 | -79.750 |
| N12 | 387.790 | N7 | -467.662 | -79.872 |
| N13 | 387.782 | N7 | -467.662 | -79.880 |
| N14 | 387.734 | N7 | -467.662 | -79.928 |
| N15 | 387.881 | N7 | -467.662 | -79.780 |
| N16 | 387.920 | N7 | -467.662 | -79.742 |
| N17 | 387.703 | N7 | -467.662 | -79.959 |
| N18 | 387.925 | N7 | -467.662 | -79.736 |
| N19 | 387.749 | N7 | -467.662 | -79.912 |
| N20 | 389.111 | N20 | -468.471 | -79.360 |
| N21 | 387.904 | N7 | -467.662 | -79.758 |
| N22 | 387.917 | N7 | -467.662 | -79.744 |
| N23 | 387.788 | N7 | -467.662 | -79.873 |
| N24 | 389.097 | N8 | -468.430 | -79.333 |
| Cl1 | 194.111 | Cl1 | -280.127 | -86.016 |
| Cl2 | 194.113 | Cl8 | -280.093 | -85.980 |
| Cl3 | 193.518 | Cl5 | -280.078 | -86.561 |
| Cl4 | 193.409 | Cl5 | -280.078 | -86.670 |
| Cl5 | 193.390 | Cl5 | -280.078 | -86.689 |
| Cl6 | 193.454 | Cl6 | -280.018 | -86.565 |
| Cl7 | 193.447 | Cl6 | -280.018 | -86.572 |
| Cl8 | 194.353 | Cl8 | -280.093 | -85.740 |
| Cl9 | 194.662 | Cl9 | -280.052 | -85.390 |
| Cl10 | 194.353 | Cl1 | -280.127 | -85.774 |
| Cl11 | 193.527 | Cl5 | -280.078 | -86.551 |
| Cl12 | 194.672 | Cl12 | -280.069 | -85.397 |
| Se1 | 53.478 | Se1 | -100.392 | -46.914 |
| Se2 | 53.777 | Se2 | -100.361 | -46.583 |
| Se3 | 53.487 | Se1 | -100.392 | -46.904 |
| Se4 | 53.799 | Se4 | -100.361 | -46.562 |
| Zr1 | 181.395 | Zr4 | -352.787 | -171.393 |
| Zr2 | 181.404 | Zr3 | -353.132 | -171.728 |
| Zr3 | 181.399 | Zr3 | -353.132 | -171.733 |
| Zr4 | 181.379 | Zr4 | -352.787 | -171.409 |
| Zr5 | 181.479 | Zr5 | -353.178 | -171.698 |
| Xe1 | 667.427 | Xe1 | -665.019 | 2.408 |
| Xe2 | 667.126 | Xe2 | -664.946 | 2.181 |
| Xe3 | 667.361 | Xe12 | -664.963 | 2.398 |
| Xe4 | 667.515 | Xe8 | -665.031 | 2.484 |
| Xe5 | 667.432 | Xe8 | -665.031 | 2.401 |
| Xe6 | 667.345 | Xe6 | -664.956 | 2.388 |
| Xe7 | 667.219 | Xe10 | -664.960 | 2.259 |
| Xe8 | 667.529 | Xe8 | -665.031 | 2.498 |
| Xe9 | 667.386 | Xe9 | -664.984 | 2.402 |
| Xe10 | 667.341 | Xe10 | -664.960 | 2.381 |
| Xe11 | 667.483 | Xe11 | -665.021 | 2.462 |
| Xe12 | 667.366 | Xe12 | -664.963 | 2.403 |

### N2, a competing phase

Within 0.02 Å its space group is Pa-3, and its cell of 8 atoms has these vectors in Å, which fix x, y and z: a₁ = (5.4785, 0.0000, 0.0000); a₂ = (0.0000, 5.4785, 0.0000); a₃ = (0.0000, 0.0000, 5.4785). Each atom's number in VASP's tables for this cell (a supercell has its own), its site and its fractional coordinates are:

```
  1 N1    0.55780 0.55780 0.55780
  2 N1    0.94220 0.44220 0.05780
  3 N1    0.05780 0.94220 0.44220
  4 N1    0.44220 0.05780 0.94220
  5 N1    0.44220 0.44220 0.44220
  6 N1    0.05780 0.55780 0.94220
  7 N1    0.94220 0.05780 0.55780
  8 N1    0.55780 0.94220 0.05780
```

| Site | Atoms in the cell | Neighbours (within 1.2 times either atom's nearest, as they are or scaled by covalent radii, with no atom but hydrogen between; a cation among anions lists only those) |
| --- | --- | --- |
| N1 | 8 | 1 N at 1.10 Å |

The ground state in r²SCAN, on a 4×4×4 mesh, where the highest filled level is at -6.0416 and the lowest empty one at 1.9358 eV. Its core levels, by atom, are:

```
       N       E                     dE             d eps       ncg     rms          rms(c)
DAV:   9    -0.736229214693E+02    0.14152E-05   -0.40187E-08   480   0.312E-03
   1 F= -.73622921E+02 E0= -.73622921E+02  d E =-.597918E-13

the core state eigenenergies are
   1-  1s   -390.4497
   2-  1s   -390.4497
   3-  1s   -390.4497
   4-  1s   -390.4497
   5-  1s   -390.4497
   6-  1s   -390.4497
   7-  1s   -390.4497
   8-  1s   -390.4497
```

The ground state in LAK, on a 4×4×4 mesh, where the highest filled level is at -6.1290 and the lowest empty one at 1.8874 eV. Its core levels, by atom, are:

```
       N       E                     dE             d eps       ncg     rms          rms(c)
DAV:  13    -0.671877873396E+02   -0.31217E-06   -0.10995E-09   424   0.530E-04
   1 F= -.67187787E+02 E0= -.67187787E+02  d E =-.892279E-19

the core state eigenenergies are
   1-  1s   -391.0385
   2-  1s   -391.0385
   3-  1s   -391.0385
   4-  1s   -391.0385
   5-  1s   -391.0385
   6-  1s   -391.0385
   7-  1s   -391.0385
   8-  1s   -391.0385
```

A level's depth is the highest filled level less its own energy:

| Site | Shell | Depth in r²SCAN (eV) | Depth in LAK (eV) |
| --- | --- | --- | --- |
| N1 | 1s | 384.408 | 384.909 |

Its holes are made in a supercell of 32 atoms, in which a hole's images lie at least 9.5 Å away. The electron leaves the cell, whose charge a uniform background cancels.

The charge's images are screened by the electrons' permittivity, which r²SCAN gives, for independent particles and at zero frequency, as:

```
  frequency dependent      REAL DIELECTRIC FUNCTION (independent particle, no local field effects) density-density
     E(ev)        X           Y           Z          XY          YZ          ZX
  --------------------------------------------------------------------------------------------------------------
    0.000000    1.913795    1.913795    1.913795   -0.000000   -0.000000   -0.000000
```

With it, Ewald's sum for a point charge in this supercell gives 1.250 eV, which the images have taken off the hole's energy and is added back.

A hole in N1's 1s shell, on a 2×2×2 mesh. The settings with the hole are below, and then the last cycles without it and with it.

```
ENCUT = 450
LREAL = Auto
NBANDS = 88
ISMEAR = 0
SIGMA = 0.03
METAGGA = R2SCAN
ICORELEVEL = 2
CLNT = 1
CLN = 1
CLL = 0
CLZ = 1
NELECT = 160.0

       N       E                     dE             d eps       ncg     rms          rms(c)
DAV:   8    -0.291333132334E+03    0.40834E-04   -0.21407E-06   432   0.808E-03    0.953E-04
DAV:   9    -0.291333114692E+03    0.17642E-04   -0.76148E-07   440   0.560E-03
   1 F= -.29133311E+03 E0= -.29133311E+03  d E =-.397691E-21
the core state eigenenergies are
   1-  1s   -391.1617

       N       E                     dE             d eps       ncg     rms          rms(c)
DAV:  13    -0.367910171904E+03   -0.77608E-04   -0.27621E-04   800   0.830E-02    0.507E-02
DAV:  14    -0.367910171942E+03   -0.38603E-07   -0.16689E-04   696   0.669E-02
   1 F= -.36791017E+03 E0= -.36791017E+03  d E =-.185542E-16
```

VASP's list of core levels for the supercell without the hole has it at -391.1617 eV. So the hole adds (-367.910) − (-291.333) + (-391.162) + 1.250 = -466.489 eV to the level's depth.

| Site | Depth (eV) | Hole taken from | What it adds (eV) | Sum (eV) |
| --- | --- | --- | --- | --- |
| N1 | 384.408 | N1 | -466.489 | -82.081 |

### Xe, a competing phase

Within 0.02 Å its space group is Fm-3m, and its cell of 1 atom has these vectors in Å, which fix x, y and z: a₁ = (0.0000, 3.0654, 3.0654); a₂ = (3.0654, 0.0000, 3.0654); a₃ = (3.0654, 3.0654, 0.0000). Each atom's number in VASP's tables for this cell (a supercell has its own), its site and its fractional coordinates are:

```
  1 Xe1   0.50000 0.50000 0.50000
```

| Site | Atoms in the cell | Neighbours (within 1.2 times either atom's nearest, as they are or scaled by covalent radii, with no atom but hydrogen between; a cation among anions lists only those) |
| --- | --- | --- |
| Xe1 | 1 | 12 Xe at 4.34 Å |

The ground state in r²SCAN, on a 7×7×7 mesh, where the highest filled level is at -4.0806 and the lowest empty one at 2.8734 eV. Its core levels, by atom, are:

```
       N       E                     dE             d eps       ncg     rms          rms(c)
DAV:   6    -0.238501550707E+02    0.96689E-07   -0.19947E-08  1120   0.801E-04
   1 F= -.23850155E+02 E0= -.23850155E+02  d E =-.882743E-11

the core state eigenenergies are
   1-  1s -34491.2546  2s  -5393.2214  2p  -4845.5665  3s  -1112.4823  3p   -934.4305
       3d   -670.6787  4s   -203.4267  4p   -146.4625  4d    -62.8196
```

The ground state in LAK, on a 7×7×7 mesh, where the highest filled level is at -4.0243 and the lowest empty one at 2.6195 eV. Its core levels, by atom, are:

```
       N       E                     dE             d eps       ncg     rms          rms(c)
DAV:   8     0.361157079204E+02   -0.15652E-07   -0.16933E-08   816   0.635E-04
   1 F= 0.36115708E+02 E0= 0.36115708E+02  d E =-.785467E-19

the core state eigenenergies are
   1-  1s -34516.3936  2s  -5407.6841  2p  -4861.1651  3s  -1118.3602  3p   -940.4906
       3d   -677.5283  4s   -206.4971  4p   -149.4206  4d    -65.2849
```

A level's depth is the highest filled level less its own energy:

| Site | Shell | Depth in r²SCAN (eV) | Depth in LAK (eV) |
| --- | --- | --- | --- |
| Xe1 | 3d | 666.598 | 673.504 |

Its holes are made in a supercell of 27 atoms, in which a hole's images lie at least 13.0 Å away. The electron leaves the cell, whose charge a uniform background cancels.

The charge's images are screened by the electrons' permittivity, which r²SCAN gives, for independent particles and at zero frequency, as:

```
  frequency dependent      REAL DIELECTRIC FUNCTION (independent particle, no local field effects) density-density
     E(ev)        X           Y           Z          XY          YZ          ZX
  --------------------------------------------------------------------------------------------------------------
    0.000000    2.459175    2.459175    2.459175    0.000000    0.000000   -0.000000
```

With it, Ewald's sum for a point charge in this supercell gives 0.730 eV, which the images have taken off the hole's energy and is added back.

A hole in Xe1's 3d shell, on a 2×2×2 mesh. The settings with the hole are below, and then the last cycles without it and with it.

```
ENCUT = 450
LREAL = Auto
NBANDS = 116
ISMEAR = 0
SIGMA = 0.03
METAGGA = R2SCAN
ICORELEVEL = 2
CLNT = 1
CLN = 3
CLL = 2
CLZ = 1
NELECT = 216.0

       N       E                     dE             d eps       ncg     rms          rms(c)
DAV:   5    -0.643950543131E+03   -0.11766E-03   -0.56631E-05   616   0.289E-02    0.189E-02
DAV:   6    -0.643950547909E+03   -0.47780E-05   -0.11413E-05   608   0.922E-03
   1 F= -.64395055E+03 E0= -.64395055E+03  d E =-.349603E-14
the core state eigenenergies are
   1-  1s -34491.2525  2s  -5393.2194  2p  -4845.5645  3s  -1112.4805  3p   -934.4288
       3d   -670.6769  4s   -203.4252  4p   -146.4611  4d    -62.8184

       N       E                     dE             d eps       ncg     rms          rms(c)
DAV:  13    -0.638895031303E+03   -0.16755E-03   -0.64667E-04  1000   0.715E-02    0.430E-02
DAV:  14    -0.638895005376E+03    0.25927E-04   -0.77862E-05   632   0.223E-02
   1 F= -.63889501E+03 E0= -.63889501E+03  d E =-.275558E-23
```

VASP's list of core levels for the supercell without the hole has it at -670.6769 eV. So the hole adds (-638.895) − (-643.951) + (-670.677) + 0.730 = -664.892 eV to the level's depth.

| Site | Depth (eV) | Hole taken from | What it adds (eV) | Sum (eV) |
| --- | --- | --- | --- | --- |
| Xe1 | 666.598 | Xe1 | -664.892 | 1.707 |

### ZrSe2Cl2, a competing phase

Within 0.02 Å its space group is P-1, and its cell of 10 atoms has these vectors in Å, which fix x, y and z: a₁ = (6.4827, 0.0014, -0.0196); a₂ = (-3.2288, 6.1060, 0.0123); a₃ = (-2.6206, -1.5739, 6.4551). Each atom's number in VASP's tables for this cell (a supercell has its own), its site and its fractional coordinates are:

(This output is printed above, under “NMR shieldings of Zr5Se4Xe12N24Cl12, polymorph S41”.)

(This table is printed above, under “NMR shieldings of Zr5Se4Xe12N24Cl12, polymorph S41”.)

The ground state in r²SCAN, on a 5×4×4 mesh, where the highest filled level is at 2.7097 and the lowest empty one at 4.2924 eV. Its core levels, by atom, are:

```
       N       E                     dE             d eps       ncg     rms          rms(c)
DAV:   8    -0.145889219500E+03   -0.77111E-06   -0.15537E-06  2952   0.864E-03
   1 F= -.14588922E+03 E0= -.14588922E+03  d E =-.190656E-18

the core state eigenenergies are
   1-  1s  -2775.1925  2s   -253.2396  2p   -192.1279
   2-  1s  -2775.1925  2s   -253.2396  2p   -192.1279
   3-  1s  -2775.2023  2s   -253.2526  2p   -192.1407
   4-  1s  -2775.2023  2s   -253.2526  2p   -192.1407
   5-  1s -12569.6549  2s  -1623.6732  2p  -1431.5720  3s   -215.6920  3p   -154.3817
       3d    -52.6360
   6-  1s -12569.6549  2s  -1623.6732  2p  -1431.5720  3s   -215.6920  3p   -154.3817
       3d    -52.6360
   7-  1s -12569.6488  2s  -1623.6722  2p  -1431.5701  3s   -215.7048  3p   -154.3949
       3d    -52.6502
   8-  1s -12569.6488  2s  -1623.6722  2p  -1431.5701  3s   -215.7048  3p   -154.3949
       3d    -52.6502
   9-  1s -17905.6742  2s  -2494.0451  2p  -2228.4777  3s   -411.5716  3p   -323.7685
       3d   -179.3456
  10-  1s -17905.6742  2s  -2494.0451  2p  -2228.4777  3s   -411.5716  3p   -323.7685
       3d   -179.3456
```

The ground state in LAK, on a 5×4×4 mesh, where the highest filled level is at 2.7871 and the lowest empty one at 4.4701 eV. Its core levels, by atom, are:

```
       N       E                     dE             d eps       ncg     rms          rms(c)
DAV:  10     0.748540277547E+02    0.15228E-06   -0.12450E-06  2864   0.911E-03
   1 F= 0.74854028E+02 E0= 0.74854028E+02  d E =-.505728E-35

the core state eigenenergies are
   1-  1s  -2779.9204  2s   -255.8182  2p   -194.5561
   2-  1s  -2779.9204  2s   -255.8182  2p   -194.5561
   3-  1s  -2779.9306  2s   -255.8314  2p   -194.5691
   4-  1s  -2779.9306  2s   -255.8314  2p   -194.5691
   5-  1s -12583.9232  2s  -1630.9197  2p  -1439.6388  3s   -219.1459  3p   -157.5369
       3d    -55.0285
   6-  1s -12583.9232  2s  -1630.9197  2p  -1439.6388  3s   -219.1459  3p   -157.5369
       3d    -55.0286
   7-  1s -12583.9062  2s  -1630.9099  2p  -1439.6278  3s   -219.1529  3p   -157.5442
       3d    -55.0371
   8-  1s -12583.9062  2s  -1630.9099  2p  -1439.6278  3s   -219.1529  3p   -157.5442
       3d    -55.0371
   9-  1s -17923.8699  2s  -2503.8635  2p  -2239.2586  3s   -416.1118  3p   -328.1355
       3d   -183.3732
  10-  1s -17923.8699  2s  -2503.8635  2p  -2239.2586  3s   -416.1118  3p   -328.1355
       3d   -183.3732
```

A level's depth is the highest filled level less its own energy:

| Site | Shell | Depth in r²SCAN (eV) | Depth in LAK (eV) |
| --- | --- | --- | --- |
| Cl1 | 2p | 194.838 | 197.343 |
| Cl2 | 2p | 194.850 | 197.356 |
| Se1 | 3d | 55.346 | 57.816 |
| Se2 | 3d | 55.360 | 57.824 |
| Zr1 | 3d | 182.055 | 186.160 |

Its holes are made in a supercell of 40 atoms, in which a hole's images lie at least 10.0 Å away. The electron leaves the cell, whose charge a uniform background cancels.

The charge's images are screened by the electrons' permittivity, which r²SCAN gives, for independent particles and at zero frequency, as:

```
  frequency dependent      REAL DIELECTRIC FUNCTION (independent particle, no local field effects) density-density
     E(ev)        X           Y           Z          XY          YZ          ZX
  --------------------------------------------------------------------------------------------------------------
    0.000000    6.418464    6.008889    5.879725    0.039377   -0.020781    0.292618
```

With it, Ewald's sum for a point charge in this supercell gives 0.336 eV, which the images have taken off the hole's energy and is added back.

A hole in Cl1's 2p shell, on a 3×2×2 mesh. The settings with the hole are below, and then the last cycles without it and with it.

```
ENCUT = 450
LREAL = Auto
NBANDS = 160
ISMEAR = 0
SIGMA = 0.03
METAGGA = R2SCAN
ICORELEVEL = 2
CLNT = 1
CLN = 2
CLL = 1
CLZ = 1
NELECT = 304.0

       N       E                     dE             d eps       ncg     rms          rms(c)
DAV:   5    -0.569244667626E+03   -0.18209E-03   -0.32775E-03  3176   0.117E-01    0.111E-01
DAV:   6    -0.569244676438E+03   -0.88120E-05   -0.37428E-04  2776   0.483E-02
   1 F= -.56924468E+03 E0= -.56924468E+03  d E =-.891786E-41
the core state eigenenergies are
   1-  1s  -2775.0601  2s   -253.1070  2p   -191.9953

       N       E                     dE             d eps       ncg     rms          rms(c)
DAV:  12    -0.658129048563E+03   -0.19409E-03   -0.44094E-04  2704   0.477E-02    0.511E-02
DAV:  13    -0.658129058702E+03   -0.10139E-04   -0.29126E-04  2464   0.355E-02
   1 F= -.65812906E+03 E0= -.65812906E+03  d E =-.131102E-10
```

VASP's list of core levels for the supercell without the hole has it at -191.9953 eV. So the hole adds (-658.129) − (-569.245) + (-191.995) + 0.336 = -280.543 eV to the level's depth.

A hole in Se2's 3d shell, on a 3×2×2 mesh. The settings with the hole are below, and then the last cycles without it and with it.

```
ENCUT = 450
LREAL = Auto
NBANDS = 160
ISMEAR = 0
SIGMA = 0.03
METAGGA = R2SCAN
ICORELEVEL = 2
CLNT = 2
CLN = 3
CLL = 2
CLZ = 1
NELECT = 304.0

       N       E                     dE             d eps       ncg     rms          rms(c)
DAV:   5    -0.569255743262E+03   -0.17945E-03   -0.32922E-03  3144   0.117E-01    0.110E-01
DAV:   6    -0.569255751951E+03   -0.86892E-05   -0.38573E-04  2824   0.486E-02
   1 F= -.56925575E+03 E0= -.56925575E+03  d E =-.901869E-41
the core state eigenenergies are
  17-  1s -12569.5125  2s  -1623.5350  2p  -1431.4331  3s   -215.5663  3p   -154.2563
       3d    -52.5115

       N       E                     dE             d eps       ncg     rms          rms(c)
DAV:  12    -0.617834207900E+03   -0.11707E-03   -0.33302E-04  2720   0.393E-02    0.429E-02
DAV:  13    -0.617834236533E+03   -0.28633E-04   -0.69454E-05  1656   0.209E-02
   1 F= -.61783424E+03 E0= -.61783424E+03  d E =-.206441E-11
```

VASP's list of core levels for the supercell without the hole has it at -52.5115 eV. So the hole adds (-617.834) − (-569.256) + (-52.511) + 0.336 = -100.754 eV to the level's depth.

A hole in Zr1's 3d shell, on a 3×2×2 mesh. The settings with the hole are below, and then the last cycles without it and with it.

```
ENCUT = 450
LREAL = Auto
NBANDS = 160
ISMEAR = 0
SIGMA = 0.03
METAGGA = R2SCAN
ICORELEVEL = 2
CLNT = 3
CLN = 3
CLL = 2
CLZ = 1
NELECT = 304.0

       N       E                     dE             d eps       ncg     rms          rms(c)
DAV:   6    -0.571015292482E+03    0.39039E-04   -0.64551E-04  3408   0.712E-02    0.493E-02
DAV:   7    -0.571015305695E+03   -0.13212E-04   -0.13456E-04  1960   0.308E-02
   1 F= -.57101531E+03 E0= -.57101531E+03  d E =-.994077E-41
the core state eigenenergies are
  33-  1s -17905.4478  2s  -2493.8393  2p  -2228.2690  3s   -411.3995  3p   -323.5967
       3d   -179.1733

       N       E                     dE             d eps       ncg     rms          rms(c)
DAV:  16    -0.745838433961E+03   -0.45208E-04   -0.21793E-04  2464   0.374E-02    0.993E-02
DAV:  17    -0.745838422144E+03    0.11817E-04   -0.16642E-04  2328   0.391E-02
   1 F= -.74583842E+03 E0= -.74583842E+03  d E =-.569750E-14
```

VASP's list of core levels for the supercell without the hole has it at -179.1733 eV. So the hole adds (-745.838) − (-571.015) + (-179.173) + 0.336 = -353.660 eV to the level's depth.

| Site | Depth (eV) | Hole taken from | What it adds (eV) | Sum (eV) |
| --- | --- | --- | --- | --- |
| Cl1 | 194.838 | Cl1 | -280.543 | -85.706 |
| Cl2 | 194.850 | Cl1 | -280.543 | -85.693 |
| Se1 | 55.346 | Se2 | -100.754 | -45.408 |
| Se2 | 55.360 | Se2 | -100.754 | -45.394 |
| Zr1 | 182.055 | Zr1 | -353.660 | -171.605 |

### ZrCl4, a competing phase

Within 0.02 Å its space group is P2/c, and its cell of 10 atoms has these vectors in Å, which fix x, y and z: a₁ = (-2.0404, 0.0000, 5.8683); a₂ = (6.3052, 0.0000, 0.0078); a₃ = (0.0000, 7.3409, 0.0000). Each atom's number in VASP's tables for this cell (a supercell has its own), its site and its fractional coordinates are:

(This output is printed above, under “NMR shieldings of Zr5Se4Xe12N24Cl12, polymorph S41”.)

(This table is printed above, under “NMR shieldings of Zr5Se4Xe12N24Cl12, polymorph S41”.)

The ground state in r²SCAN, on a 4×4×3 mesh, where the highest filled level is at -0.2849 and the lowest empty one at 3.6550 eV. Its core levels, by atom, are:

```
       N       E                     dE             d eps       ncg     rms          rms(c)
DAV:   9    -0.118255232433E+03    0.34321E-06   -0.12554E-06  1372   0.848E-03
   1 F= -.11825523E+03 E0= -.11825523E+03  d E =-.203819E-15

the core state eigenenergies are
   1-  1s  -2776.0870  2s   -254.1402  2p   -193.0281
   2-  1s  -2776.6417  2s   -254.6973  2p   -193.5849
   3-  1s  -2776.6417  2s   -254.6973  2p   -193.5849
   4-  1s  -2776.0870  2s   -254.1402  2p   -193.0281
   5-  1s  -2776.6417  2s   -254.6973  2p   -193.5849
   6-  1s  -2776.0870  2s   -254.1402  2p   -193.0281
   7-  1s  -2776.0870  2s   -254.1402  2p   -193.0281
   8-  1s  -2776.6417  2s   -254.6973  2p   -193.5849
   9-  1s -17907.3483  2s  -2495.7765  2p  -2230.2054  3s   -413.3083  3p   -325.5059
       3d   -181.0864
  10-  1s -17907.3483  2s  -2495.7765  2p  -2230.2054  3s   -413.3083  3p   -325.5059
       3d   -181.0864
```

The ground state in LAK, on a 4×4×3 mesh, where the highest filled level is at -0.3335 and the lowest empty one at 3.7306 eV. Its core levels, by atom, are:

```
       N       E                     dE             d eps       ncg     rms          rms(c)
DAV:   8     0.115246113097E+02   -0.58430E-06   -0.10126E-05  2220   0.207E-02
   1 F= 0.11524611E+02 E0= 0.11524611E+02  d E =-.249457E-30

the core state eigenenergies are
   1-  1s  -2780.9773  2s   -256.8649  2p   -195.6035
   2-  1s  -2781.5017  2s   -257.3999  2p   -196.1378
   3-  1s  -2781.5017  2s   -257.3999  2p   -196.1378
   4-  1s  -2780.9773  2s   -256.8649  2p   -195.6035
   5-  1s  -2781.5017  2s   -257.3999  2p   -196.1378
   6-  1s  -2780.9773  2s   -256.8649  2p   -195.6035
   7-  1s  -2780.9773  2s   -256.8649  2p   -195.6035
   8-  1s  -2781.5017  2s   -257.3999  2p   -196.1378
   9-  1s -17925.6726  2s  -2505.7200  2p  -2241.1131  3s   -417.9761  3p   -330.0010
       3d   -185.2413
  10-  1s -17925.6726  2s  -2505.7200  2p  -2241.1131  3s   -417.9761  3p   -330.0010
       3d   -185.2413
```

A level's depth is the highest filled level less its own energy:

| Site | Shell | Depth in r²SCAN (eV) | Depth in LAK (eV) |
| --- | --- | --- | --- |
| Cl1 | 2p | 192.743 | 195.270 |
| Cl2 | 2p | 193.300 | 195.804 |
| Zr1 | 3d | 180.802 | 184.908 |

Its holes are made in a supercell of 30 atoms, in which a hole's images lie at least 9.6 Å away. The electron leaves the cell, whose charge a uniform background cancels.

The charge's images are screened by the electrons' permittivity, which r²SCAN gives, for independent particles and at zero frequency, as:

```
  frequency dependent      REAL DIELECTRIC FUNCTION (independent particle, no local field effects) density-density
     E(ev)        X           Y           Z          XY          YZ          ZX
  --------------------------------------------------------------------------------------------------------------
    0.000000    3.857666    3.847343    3.996649    0.000000    0.000000    0.191711
```

With it, Ewald's sum for a point charge in this supercell gives 0.567 eV, which the images have taken off the hole's energy and is added back.

A hole in Cl1's 2p shell, on a 2×2×2 mesh. The settings with the hole are below, and then the last cycles without it and with it.

```
ENCUT = 450
LREAL = Auto
NBANDS = 128
ISMEAR = 0
SIGMA = 0.03
METAGGA = R2SCAN
ICORELEVEL = 2
CLNT = 1
CLN = 2
CLL = 1
CLZ = 1
NELECT = 240.0

       N       E                     dE             d eps       ncg     rms          rms(c)
DAV:   6    -0.344151307345E+03   -0.56079E-04   -0.48363E-04  2216   0.592E-02    0.744E-02
DAV:   7    -0.344151310539E+03   -0.31939E-05   -0.25418E-05  1200   0.201E-02
   1 F= -.34415131E+03 E0= -.34415131E+03  d E =-.188149E-43
the core state eigenenergies are
   1-  1s  -2775.8604  2s   -253.9141  2p   -192.8020

       N       E                     dE             d eps       ncg     rms          rms(c)
DAV:  13    -0.432153670699E+03   -0.39121E-04   -0.64867E-05  1384   0.257E-02    0.176E-02
DAV:  14    -0.432153686631E+03   -0.15931E-04   -0.32752E-05  1216   0.161E-02
   1 F= -.43215369E+03 E0= -.43215369E+03  d E =-.690921E-21
```

VASP's list of core levels for the supercell without the hole has it at -192.8020 eV. So the hole adds (-432.154) − (-344.151) + (-192.802) + 0.567 = -280.237 eV to the level's depth.

A hole in Cl2's 2p shell, on a 2×2×2 mesh. The settings with the hole are below, and then the last cycles without it and with it.

```
ENCUT = 450
LREAL = Auto
NBANDS = 128
ISMEAR = 0
SIGMA = 0.03
METAGGA = R2SCAN
ICORELEVEL = 2
CLNT = 1
CLN = 2
CLL = 1
CLZ = 1
NELECT = 240.0

       N       E                     dE             d eps       ncg     rms          rms(c)
DAV:   6    -0.344153674546E+03    0.13539E-04   -0.59326E-04  2640   0.644E-02    0.526E-02
DAV:   7    -0.344153685678E+03   -0.11132E-04   -0.33004E-05  1216   0.181E-02
   1 F= -.34415369E+03 E0= -.34415369E+03  d E =-.354628E-39
the core state eigenenergies are
   1-  1s  -2776.4152  2s   -254.4707  2p   -193.3583

       N       E                     dE             d eps       ncg     rms          rms(c)
DAV:  12    -0.431551816609E+03   -0.15235E-03   -0.52849E-04  2112   0.741E-02    0.401E-02
DAV:  13    -0.431551813576E+03    0.30329E-05   -0.10341E-04  1768   0.250E-02
   1 F= -.43155181E+03 E0= -.43155181E+03  d E =-.127940E-10
```

VASP's list of core levels for the supercell without the hole has it at -193.3583 eV. So the hole adds (-431.552) − (-344.154) + (-193.358) + 0.567 = -280.189 eV to the level's depth.

A hole in Zr1's 3d shell, on a 2×2×2 mesh. The settings with the hole are below, and then the last cycles without it and with it.

```
ENCUT = 450
LREAL = Auto
NBANDS = 128
ISMEAR = 0
SIGMA = 0.03
METAGGA = R2SCAN
ICORELEVEL = 2
CLNT = 2
CLN = 3
CLL = 2
CLZ = 1
NELECT = 240.0

       N       E                     dE             d eps       ncg     rms          rms(c)
DAV:   6    -0.345929473674E+03   -0.51180E-04   -0.82209E-04  2456   0.932E-02    0.784E-02
DAV:   7    -0.345929471897E+03    0.17767E-05   -0.91602E-05  1456   0.377E-02
   1 F= -.34592947E+03 E0= -.34592947E+03  d E =-.231767E-43
the core state eigenenergies are
  25-  1s -17907.0277  2s  -2495.4749  2p  -2229.9012  3s   -413.0373  3p   -325.2352
       3d   -180.8152

       N       E                     dE             d eps       ncg     rms          rms(c)
DAV:  11    -0.518488039214E+03   -0.61169E-04   -0.67945E-04  2784   0.791E-02    0.812E-02
DAV:  12    -0.518488063677E+03   -0.24462E-04   -0.11803E-04  1712   0.391E-02
   1 F= -.51848806E+03 E0= -.51848806E+03  d E =-.509348E-18
```

VASP's list of core levels for the supercell without the hole has it at -180.8152 eV. So the hole adds (-518.488) − (-345.929) + (-180.815) + 0.567 = -352.806 eV to the level's depth.

| Site | Depth (eV) | Hole taken from | What it adds (eV) | Sum (eV) |
| --- | --- | --- | --- | --- |
| Cl1 | 192.743 | Cl1 | -280.237 | -87.494 |
| Cl2 | 193.300 | Cl2 | -280.189 | -86.889 |
| Zr1 | 180.802 | Zr1 | -352.806 | -172.005 |

### ZrNCl, a competing phase

Within 0.02 Å its space group is R-3m, and its cell of 6 atoms has these vectors in Å, which fix x, y and z: a₁ = (-3.6045, 0.0000, 0.0000); a₂ = (1.8022, -3.1216, 0.0000); a₃ = (1.8022, 1.0405, 9.2267). Each atom's number in VASP's tables for this cell (a supercell has its own), its site and its fractional coordinates are:

```
  1 N1    0.60476 0.80238 0.40714
  2 N1    0.39524 0.19762 0.59286
  3 Cl1   0.22487 0.61244 0.83731
  4 Cl1   0.77513 0.38757 0.16270
  5 Zr1   0.76138 0.88069 0.64208
  6 Zr1   0.23862 0.11931 0.35793
```

(This table is printed above, under “NMR shieldings of Zr5Se4Xe12N24Cl12, polymorph S41”.)

The ground state in r²SCAN, on a 8×7×3 mesh, where the highest filled level is at 5.0178 and the lowest empty one at 7.1176 eV. Its core levels, by atom, are:

```
       N       E                     dE             d eps       ncg     rms          rms(c)
DAV:   9    -0.922683367448E+02   -0.37629E-06   -0.15830E-06  4636   0.159E-02
   1 F= -.92268337E+02 E0= -.92268337E+02  d E =-.161369E-11

the core state eigenenergies are
   1-  1s   -380.6140
   2-  1s   -380.6153
   3-  1s  -2772.4944  2s   -250.5441  2p   -189.4321
   4-  1s  -2772.4920  2s   -250.5417  2p   -189.4298
   5-  1s -17902.0359  2s  -2490.4580  2p  -2224.8859  3s   -408.0231  3p   -320.2208
       3d   -175.7989
   6-  1s -17902.0342  2s  -2490.4562  2p  -2224.8841  3s   -408.0213  3p   -320.2190
       3d   -175.7971
```

The ground state in LAK, on a 8×7×3 mesh, where the highest filled level is at 5.1191 and the lowest empty one at 7.3607 eV. Its core levels, by atom, are:

```
       N       E                     dE             d eps       ncg     rms          rms(c)
DAV:  10    -0.208316025525E+00   -0.96464E-06   -0.25621E-06  5116   0.173E-02
   1 F= -.20831603E+00 E0= -.20831603E+00  d E =-.161642E-22

the core state eigenenergies are
   1-  1s   -380.9188
   2-  1s   -380.9200
   3-  1s  -2777.2083  2s   -253.1044  2p   -191.8425
   4-  1s  -2777.2059  2s   -253.1020  2p   -191.8401
   5-  1s -17920.1763  2s  -2500.2188  2p  -2235.6098  3s   -412.5137  3p   -324.5385
       3d   -179.7760
   6-  1s -17920.1745  2s  -2500.2170  2p  -2235.6080  3s   -412.5119  3p   -324.5367
       3d   -179.7743
```

A level's depth is the highest filled level less its own energy:

| Site | Shell | Depth in r²SCAN (eV) | Depth in LAK (eV) |
| --- | --- | --- | --- |
| N1 | 1s | 385.632 | 386.038 |
| Cl1 | 2p | 194.449 | 196.960 |
| Zr1 | 3d | 180.816 | 184.894 |

Its holes are made in a supercell of 42 atoms, in which a hole's images lie at least 9.5 Å away. The electron leaves the cell, whose charge a uniform background cancels.

The charge's images are screened by the electrons' permittivity, which r²SCAN gives, for independent particles and at zero frequency, as:

```
  frequency dependent      REAL DIELECTRIC FUNCTION (independent particle, no local field effects) density-density
     E(ev)        X           Y           Z          XY          YZ          ZX
  --------------------------------------------------------------------------------------------------------------
    0.000000    5.947150    5.947150    5.311210   -0.000000    0.000000    0.000000
```

With it, Ewald's sum for a point charge in this supercell gives 0.400 eV, which the images have taken off the hole's energy and is added back.

A hole in N1's 1s shell, on a 2×3×2 mesh. The settings with the hole are below, and then the last cycles without it and with it.

```
ENCUT = 450
LREAL = Auto
NBANDS = 176
ISMEAR = 0
SIGMA = 0.03
METAGGA = R2SCAN
ICORELEVEL = 2
CLNT = 1
CLN = 1
CLL = 0
CLZ = 1
NELECT = 336.0

       N       E                     dE             d eps       ncg     rms          rms(c)
DAV:   6    -0.620831111751E+03    0.13904E-03   -0.16108E-03  4192   0.135E-01    0.738E-02
DAV:   7    -0.620831148554E+03   -0.36803E-04   -0.31045E-04  2512   0.522E-02
   1 F= -.62083115E+03 E0= -.62083115E+03  d E =-.755636E-28
the core state eigenenergies are
   1-  1s   -380.6924

       N       E                     dE             d eps       ncg     rms          rms(c)
DAV:  12    -0.711304032114E+03   -0.55770E-04   -0.76009E-04  2880   0.627E-02    0.841E-02
DAV:  13    -0.711304055341E+03   -0.23227E-04   -0.19517E-04  2488   0.415E-02
   1 F= -.71130406E+03 E0= -.71130406E+03  d E =-.321382E-17
```

VASP's list of core levels for the supercell without the hole has it at -380.6924 eV. So the hole adds (-711.304) − (-620.831) + (-380.692) + 0.400 = -470.765 eV to the level's depth.

A hole in Cl1's 2p shell, on a 2×3×2 mesh. The settings with the hole are below, and then the last cycles without it and with it.

```
ENCUT = 450
LREAL = Auto
NBANDS = 176
ISMEAR = 0
SIGMA = 0.03
METAGGA = R2SCAN
ICORELEVEL = 2
CLNT = 2
CLN = 2
CLL = 1
CLZ = 1
NELECT = 336.0

       N       E                     dE             d eps       ncg     rms          rms(c)
DAV:   7    -0.620829653971E+03   -0.50511E-04   -0.29632E-03  3088   0.117E-01    0.618E-02
DAV:   8    -0.620829615061E+03    0.38909E-04   -0.28209E-04  2360   0.403E-02
   1 F= -.62082962E+03 E0= -.62082962E+03  d E =-.112833E-28
the core state eigenenergies are
  15-  1s  -2772.5744  2s   -250.6256  2p   -189.5135

       N       E                     dE             d eps       ncg     rms          rms(c)
DAV:  12    -0.712132758449E+03   -0.14553E-03   -0.20842E-04  2296   0.392E-02    0.344E-02
DAV:  13    -0.712132783156E+03   -0.24707E-04   -0.91136E-05  1800   0.264E-02
   1 F= -.71213278E+03 E0= -.71213278E+03  d E =-.976771E-18
```

VASP's list of core levels for the supercell without the hole has it at -189.5135 eV. So the hole adds (-712.133) − (-620.830) + (-189.513) + 0.400 = -280.417 eV to the level's depth.

A hole in Zr1's 3d shell, on a 2×3×2 mesh. The settings with the hole are below, and then the last cycles without it and with it.

```
ENCUT = 450
LREAL = Auto
NBANDS = 176
ISMEAR = 0
SIGMA = 0.03
METAGGA = R2SCAN
ICORELEVEL = 2
CLNT = 3
CLN = 3
CLL = 2
CLZ = 1
NELECT = 336.0

       N       E                     dE             d eps       ncg     rms          rms(c)
DAV:   7    -0.622608173080E+03    0.12444E-03   -0.32080E-03  3264   0.141E-01    0.484E-02
DAV:   8    -0.622608154744E+03    0.18336E-04   -0.32033E-04  2624   0.597E-02
   1 F= -.62260815E+03 E0= -.62260815E+03  d E =-.649833E-28
the core state eigenenergies are
  29-  1s -17902.0212  2s  -2490.4640  2p  -2224.8890  3s   -408.0630  3p   -320.2611
       3d   -175.8385

       N       E                     dE             d eps       ncg     rms          rms(c)
DAV:  10    -0.800306256897E+03    0.79691E-04   -0.17573E-03  3496   0.106E-01    0.736E-02
DAV:  11    -0.800306273140E+03   -0.16243E-04   -0.11530E-04  1936   0.344E-02
   1 F= -.80030627E+03 E0= -.80030627E+03  d E =-.142152E-22
```

VASP's list of core levels for the supercell without the hole has it at -175.8385 eV. So the hole adds (-800.306) − (-622.608) + (-175.839) + 0.400 = -353.137 eV to the level's depth.

| Site | Depth (eV) | Hole taken from | What it adds (eV) | Sum (eV) |
| --- | --- | --- | --- | --- |
| N1 | 385.632 | N1 | -470.765 | -85.133 |
| Cl1 | 194.449 | Cl1 | -280.417 | -85.968 |
| Zr1 | 180.816 | Zr1 | -353.137 | -172.321 |

### Shifts

The mean of N's sums in N2, weighted by atoms, is -82.081 eV. So N1's line lies at -79.347 − (-82.081) = +2.73 eV from it. The column without the hole is the same difference of the depths alone, and the error bar is how much that changes in LAK.

| Element | Reference | Mean of its sums (eV) |
| --- | --- | --- |
| N | N2 | -82.081 |
| Cl | ZrSe2Cl2 | -85.699 |
| Se | ZrSe2Cl2 | -45.401 |
| Zr | ZrSe2Cl2 | -171.605 |
| Xe | Xe | 1.707 |

| Line | Phase | Site | Atoms | Reference | Shift (eV) | That shell's level, without the hole (eV) | Own hole |
| --- | --- | --- | --- | --- | --- | --- | --- |
| N 1s | S41 | N1 | 1 | N2 | +2.73 ± 0.56 | +4.67 | no |
| N 1s | S41 | N2 | 1 | N2 | +2.33 ± 0.54 | +3.50 | no |
| N 1s | S41 | N3 | 1 | N2 | +2.34 ± 0.53 | +3.51 | no |
| N 1s | S41 | N4 | 1 | N2 | +2.21 ± 0.53 | +3.39 | no |
| N 1s | S41 | N5 | 1 | N2 | +2.17 ± 0.53 | +3.34 | no |
| N 1s | S41 | N6 | 1 | N2 | +2.35 ± 0.53 | +3.52 | no |
| N 1s | S41 | N7 | 1 | N2 | +2.11 ± 0.54 | +3.29 | yes |
| N 1s | S41 | N8 | 1 | N2 | +2.78 ± 0.55 | +4.72 | yes |
| N 1s | S41 | N9 | 1 | N2 | +2.15 ± 0.54 | +3.32 | no |
| N 1s | S41 | N10 | 1 | N2 | +2.30 ± 0.56 | +3.47 | no |
| N 1s | S41 | N11 | 1 | N2 | +2.33 ± 0.55 | +3.50 | no |
| N 1s | S41 | N12 | 1 | N2 | +2.21 ± 0.55 | +3.38 | no |
| N 1s | S41 | N13 | 1 | N2 | +2.20 ± 0.53 | +3.37 | no |
| N 1s | S41 | N14 | 1 | N2 | +2.15 ± 0.54 | +3.33 | no |
| N 1s | S41 | N15 | 1 | N2 | +2.30 ± 0.56 | +3.47 | no |
| N 1s | S41 | N16 | 1 | N2 | +2.34 ± 0.54 | +3.51 | no |
| N 1s | S41 | N17 | 1 | N2 | +2.12 ± 0.54 | +3.30 | no |
| N 1s | S41 | N18 | 1 | N2 | +2.34 ± 0.53 | +3.52 | no |
| N 1s | S41 | N19 | 1 | N2 | +2.17 ± 0.54 | +3.34 | no |
| N 1s | S41 | N20 | 1 | N2 | +2.72 ± 0.57 | +4.70 | yes |
| N 1s | S41 | N21 | 1 | N2 | +2.32 ± 0.56 | +3.50 | no |
| N 1s | S41 | N22 | 1 | N2 | +2.34 ± 0.54 | +3.51 | no |
| N 1s | S41 | N23 | 1 | N2 | +2.21 ± 0.54 | +3.38 | no |
| N 1s | S41 | N24 | 1 | N2 | +2.75 ± 0.55 | +4.69 | no |
| N 1s | ZrNCl | N1 | 2 | N2 | -3.05 ± 0.10 | +1.22 | yes |
| Cl 2p | S41 | Cl1 | 1 | ZrSe2Cl2 | -0.32 ± 0.06 | -0.73 | yes |
| Cl 2p | S41 | Cl2 | 1 | ZrSe2Cl2 | -0.28 ± 0.05 | -0.73 | no |
| Cl 2p | S41 | Cl3 | 1 | ZrSe2Cl2 | -0.86 ± 0.09 | -1.33 | no |
| Cl 2p | S41 | Cl4 | 1 | ZrSe2Cl2 | -0.97 ± 0.08 | -1.44 | no |
| Cl 2p | S41 | Cl5 | 1 | ZrSe2Cl2 | -0.99 ± 0.07 | -1.45 | yes |
| Cl 2p | S41 | Cl6 | 1 | ZrSe2Cl2 | -0.87 ± 0.08 | -1.39 | yes |
| Cl 2p | S41 | Cl7 | 1 | ZrSe2Cl2 | -0.87 ± 0.08 | -1.40 | no |
| Cl 2p | S41 | Cl8 | 1 | ZrSe2Cl2 | -0.04 ± 0.05 | -0.49 | yes |
| Cl 2p | S41 | Cl9 | 1 | ZrSe2Cl2 | +0.31 ± 0.04 | -0.18 | yes |
| Cl 2p | S41 | Cl10 | 1 | ZrSe2Cl2 | -0.07 ± 0.04 | -0.49 | no |
| Cl 2p | S41 | Cl11 | 1 | ZrSe2Cl2 | -0.85 ± 0.09 | -1.32 | no |
| Cl 2p | S41 | Cl12 | 1 | ZrSe2Cl2 | +0.30 ± 0.04 | -0.17 | yes |
| Cl 2p | ZrSe2Cl2 | Cl1 | 2 | ZrSe2Cl2 | -0.01 ± <0.01 | -0.01 | yes |
| Cl 2p | ZrSe2Cl2 | Cl2 | 2 | ZrSe2Cl2 | +0.01 ± <0.01 | +0.01 | no |
| Cl 2p | ZrCl4 | Cl1 | 4 | ZrSe2Cl2 | -1.79 ± 0.02 | -2.10 | yes |
| Cl 2p | ZrCl4 | Cl2 | 4 | ZrSe2Cl2 | -1.19 ± <0.01 | -1.54 | yes |
| Cl 2p | ZrNCl | Cl1 | 2 | ZrSe2Cl2 | -0.27 ± 0.01 | -0.40 | yes |
| Se 3d | S41 | Se1 | 1 | ZrSe2Cl2 | -1.51 ± 0.03 | -1.87 | yes |
| Se 3d | S41 | Se2 | 1 | ZrSe2Cl2 | -1.18 ± 0.03 | -1.58 | yes |
| Se 3d | S41 | Se3 | 1 | ZrSe2Cl2 | -1.50 ± 0.03 | -1.87 | no |
| Se 3d | S41 | Se4 | 1 | ZrSe2Cl2 | -1.16 ± 0.03 | -1.55 | yes |
| Se 3d | ZrSe2Cl2 | Se1 | 2 | ZrSe2Cl2 | -0.01 ± <0.01 | -0.01 | no |
| Se 3d | ZrSe2Cl2 | Se2 | 2 | ZrSe2Cl2 | +0.01 ± <0.01 | +0.01 | yes |
| Zr 3d | S41 | Zr1 | 1 | ZrSe2Cl2 | +0.21 ± 0.05 | -0.66 | no |
| Zr 3d | S41 | Zr2 | 1 | ZrSe2Cl2 | -0.12 ± 0.02 | -0.65 | no |
| Zr 3d | S41 | Zr3 | 1 | ZrSe2Cl2 | -0.13 ± 0.02 | -0.66 | yes |
| Zr 3d | S41 | Zr4 | 1 | ZrSe2Cl2 | +0.20 ± 0.05 | -0.68 | yes |
| Zr 3d | S41 | Zr5 | 1 | ZrSe2Cl2 | -0.09 ± 0.01 | -0.58 | yes |
| Zr 3d | ZrCl4 | Zr1 | 2 | ZrSe2Cl2 | -0.40 ± <0.01 | -1.25 | yes |
| Zr 3d | ZrNCl | Zr1 | 2 | ZrSe2Cl2 | -0.72 ± 0.03 | -1.24 | yes |
| Xe 3d | S41 | Xe1 | 1 | Xe | +0.70 ± 0.04 | +0.83 | yes |
| Xe 3d | S41 | Xe2 | 1 | Xe | +0.47 ± 0.06 | +0.53 | yes |
| Xe 3d | S41 | Xe3 | 1 | Xe | +0.69 ± 0.06 | +0.76 | no |
| Xe 3d | S41 | Xe4 | 1 | Xe | +0.78 ± 0.06 | +0.92 | no |
| Xe 3d | S41 | Xe5 | 1 | Xe | +0.69 ± 0.06 | +0.83 | no |
| Xe 3d | S41 | Xe6 | 1 | Xe | +0.68 ± 0.05 | +0.75 | yes |
| Xe 3d | S41 | Xe7 | 1 | Xe | +0.55 ± 0.06 | +0.62 | no |
| Xe 3d | S41 | Xe8 | 1 | Xe | +0.79 ± 0.05 | +0.93 | yes |
| Xe 3d | S41 | Xe9 | 1 | Xe | +0.70 ± 0.06 | +0.79 | yes |
| Xe 3d | S41 | Xe10 | 1 | Xe | +0.67 ± 0.05 | +0.74 | yes |
| Xe 3d | S41 | Xe11 | 1 | Xe | +0.76 ± 0.04 | +0.89 | yes |
| Xe 3d | S41 | Xe12 | 1 | Xe | +0.70 ± 0.06 | +0.77 | yes |

Where a hole closes the gap in one of two crystals that are compared, that crystal's correction for images is added to the ± of that line's shifts and spacings, and where it does in both, the difference between their corrections is.

The spacing of two elements' lines needs no valence top, and no correction for images while both holes stay compact, so its change from a competing phase is the surer mark. Its error bar is how much the same change, taken from the depths alone, differs in LAK.

| Lines | Phase | Competing phase | Difference of the mean sums (eV) | The same in the competing phase (eV) | Change (eV) |
| --- | --- | --- | --- | --- | --- |
| Cl 2p − N 1s | S41 | ZrNCl | -6.410 | -0.835 | -5.57 ± 0.58 |
| Zr 3d − N 1s | S41 | ZrNCl | -91.843 | -87.188 | -4.66 ± 0.60 |
| Se 3d − Cl 2p | S41 | ZrSe2Cl2 | 39.418 | 40.298 | -0.88 ± 0.04 |
| Zr 3d − Cl 2p | S41 | ZrSe2Cl2 | -85.433 | -85.905 | +0.47 ± 0.05 |
| Zr 3d − Cl 2p | S41 | ZrCl4 | -85.433 | -84.813 | -0.62 ± 0.04 |
| Zr 3d − Cl 2p | S41 | ZrNCl | -85.433 | -86.353 | +0.92 ± 0.02 |
| Zr 3d − Se 3d | S41 | ZrSe2Cl2 | -124.851 | -126.204 | +1.35 ± 0.01 |

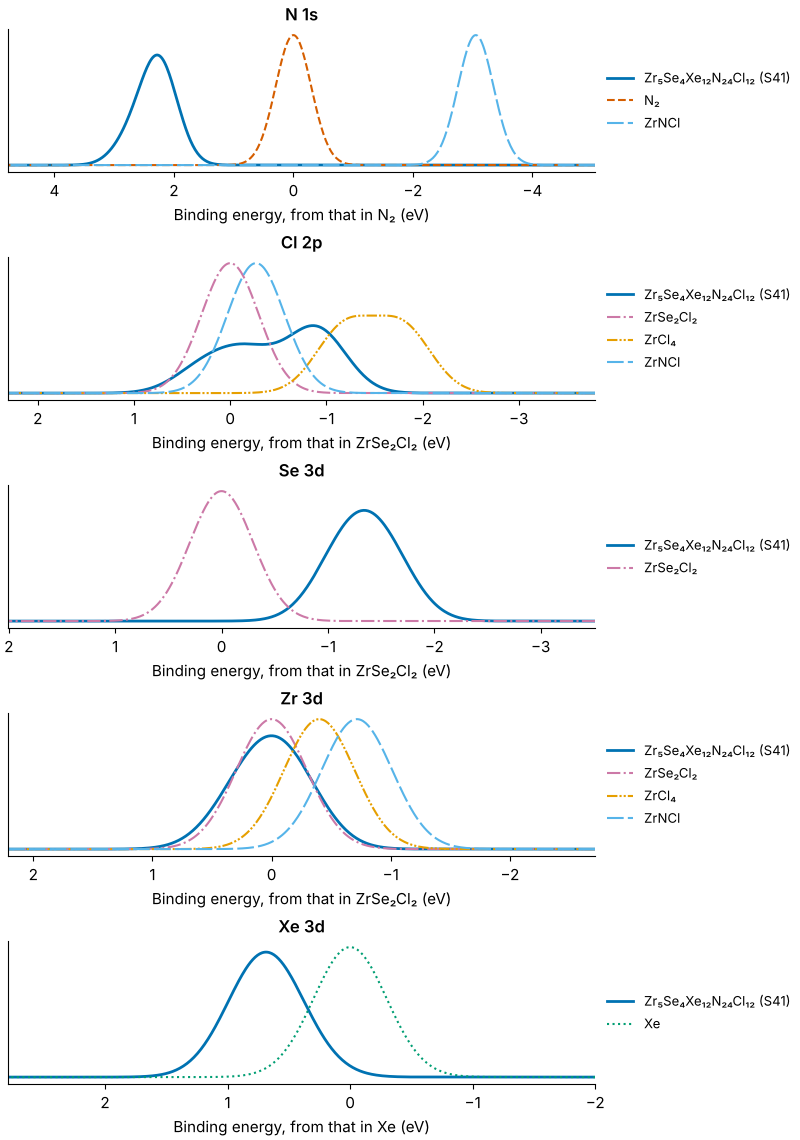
The core-level photoemission lines of Zr5Se4Xe12N24Cl12 (S41) and of its competing phases, with a core hole, in r²SCAN. Each crystal's energies are counted from its own valence top, or Fermi level if it has no gap, so unless both are metals, an offset between two crystals' lines includes the difference between those zeros. Each panel's zero is the mean line of the phase that its axis names. Lines are drawn 0.7 eV wide, without spin–orbit partners or satellites.

### Wall times

Each is the whole time from the start to the converged result. Like runs can differ several times over from one machine to another.

```
VASP, r²SCAN, core levels, Zr5Se4Xe12N24Cl12 (S41), 57 atoms, 500 eV, 3×2×2 k-points: 27.1 min on 16 virtual CPU cores (AMD EPYC)
VASP, LAK, core levels, Zr5Se4Xe12N24Cl12 (S41), 57 atoms, 500 eV, 3×2×2 k-points: 23.4 min on 16 virtual CPU cores (AMD EPYC)
VASP, r²SCAN, permittivity, Zr5Se4Xe12N24Cl12 (S41), 57 atoms, 450 eV, 3×2×2 k-points: 18.7 min on 60 virtual CPU cores (AMD EPYC)
VASP, r²SCAN, ground state, a hole in N7's 1s and its K edge, Zr5Se4Xe12N24Cl12 (S41), 57 atoms, 450 eV, 2×2×2 k-points, then 1216 bands on 3×2×2: 47.6 min on 16 virtual CPU cores (AMD EPYC)
VASP, r²SCAN, ground state, a hole in N8's 1s and its K edge, Zr5Se4Xe12N24Cl12 (S41), 57 atoms, 450 eV, 2×2×2 k-points, then 1216 bands on 3×2×2: 24.7 min on 16 virtual CPU cores (AMD EPYC)
VASP, r²SCAN, ground state, a hole in N20's 1s and its K edge, Zr5Se4Xe12N24Cl12 (S41), 57 atoms, 450 eV, 2×2×2 k-points, then 1216 bands on 3×2×2: 139.8 min on 16 virtual CPU cores (AMD EPYC)
VASP, r²SCAN, ground state and a hole in Cl1's 2p, Zr5Se4Xe12N24Cl12 (S41), 57 atoms, 450 eV, 2×2×2 k-points: 17.8 min on 16 virtual CPU cores (AMD EPYC)
VASP, r²SCAN, ground state and a hole in Cl5's 2p, Zr5Se4Xe12N24Cl12 (S41), 57 atoms, 450 eV, 2×2×2 k-points: 7.6 min on 16 virtual CPU cores (AMD EPYC)
VASP, r²SCAN, ground state and a hole in Cl6's 2p, Zr5Se4Xe12N24Cl12 (S41), 57 atoms, 450 eV, 2×2×2 k-points: 13.1 min on 16 virtual CPU cores (AMD EPYC)
VASP, r²SCAN, ground state and a hole in Cl8's 2p, Zr5Se4Xe12N24Cl12 (S41), 57 atoms, 450 eV, 2×2×2 k-points: 11.8 min on 16 virtual CPU cores (AMD EPYC)
VASP, r²SCAN, ground state and a hole in Cl9's 2p, Zr5Se4Xe12N24Cl12 (S41), 57 atoms, 450 eV, 2×2×2 k-points: 14.4 min on 16 virtual CPU cores (AMD EPYC)
VASP, r²SCAN, ground state and a hole in Cl12's 2p, Zr5Se4Xe12N24Cl12 (S41), 57 atoms, 450 eV, 2×2×2 k-points: 17.2 min on 16 virtual CPU cores (AMD EPYC)
VASP, r²SCAN, ground state and a hole in Se1's 3d, Zr5Se4Xe12N24Cl12 (S41), 57 atoms, 450 eV, 2×2×2 k-points: 10.8 min on 16 virtual CPU cores (AMD EPYC)
VASP, r²SCAN, ground state and a hole in Se2's 3d, Zr5Se4Xe12N24Cl12 (S41), 57 atoms, 450 eV, 2×2×2 k-points: 15.7 min on 16 virtual CPU cores (AMD EPYC)
VASP, r²SCAN, ground state and a hole in Se4's 3d, Zr5Se4Xe12N24Cl12 (S41), 57 atoms, 450 eV, 2×2×2 k-points: 12.9 min on 16 virtual CPU cores (AMD EPYC)
VASP, r²SCAN, ground state and a hole in Zr3's 3d, Zr5Se4Xe12N24Cl12 (S41), 57 atoms, 450 eV, 2×2×2 k-points: 21.5 min on 16 virtual CPU cores (AMD EPYC)
VASP, r²SCAN, ground state and a hole in Zr4's 3d, Zr5Se4Xe12N24Cl12 (S41), 57 atoms, 450 eV, 2×2×2 k-points: 14.6 min on 16 virtual CPU cores (AMD EPYC)
VASP, r²SCAN, ground state and a hole in Zr5's 3d, Zr5Se4Xe12N24Cl12 (S41), 57 atoms, 450 eV, 2×2×2 k-points: 18.9 min on 16 virtual CPU cores (AMD EPYC)
VASP, r²SCAN, ground state and a hole in Xe1's 3d, Zr5Se4Xe12N24Cl12 (S41), 57 atoms, 450 eV, 2×2×2 k-points: 20.4 min on 16 virtual CPU cores (AMD EPYC)
VASP, r²SCAN, ground state and a hole in Xe2's 3d, Zr5Se4Xe12N24Cl12 (S41), 57 atoms, 450 eV, 2×2×2 k-points: 14.2 min on 16 virtual CPU cores (AMD EPYC)
VASP, r²SCAN, ground state and a hole in Xe6's 3d, Zr5Se4Xe12N24Cl12 (S41), 57 atoms, 450 eV, 2×2×2 k-points: 16.6 min on 16 virtual CPU cores (AMD EPYC)
VASP, r²SCAN, ground state and a hole in Xe8's 3d, Zr5Se4Xe12N24Cl12 (S41), 57 atoms, 450 eV, 2×2×2 k-points: 26.7 min on 16 virtual CPU cores (AMD EPYC)
VASP, r²SCAN, ground state and a hole in Xe9's 3d, Zr5Se4Xe12N24Cl12 (S41), 57 atoms, 450 eV, 2×2×2 k-points: 17.5 min on 16 virtual CPU cores (AMD EPYC)
VASP, r²SCAN, ground state and a hole in Xe10's 3d, Zr5Se4Xe12N24Cl12 (S41), 57 atoms, 450 eV, 2×2×2 k-points: 6.6 min on 16 virtual CPU cores (AMD EPYC)
VASP, r²SCAN, ground state and a hole in Xe11's 3d, Zr5Se4Xe12N24Cl12 (S41), 57 atoms, 450 eV, 2×2×2 k-points: 21.3 min on 16 virtual CPU cores (AMD EPYC)
VASP, r²SCAN, ground state and a hole in Xe12's 3d, Zr5Se4Xe12N24Cl12 (S41), 57 atoms, 450 eV, 2×2×2 k-points: 9.9 min on 16 virtual CPU cores (Intel(R) Xeon(R) Processor)
VASP, r²SCAN, core levels, N2, 8 atoms, 500 eV, 4×4×4 k-points: 0.20 min on 16 virtual CPU cores (AMD EPYC)
VASP, LAK, core levels, N2, 8 atoms, 500 eV, 4×4×4 k-points: 0.55 min on 16 virtual CPU cores (AMD EPYC)
VASP, r²SCAN, permittivity, N2, 8 atoms, 450 eV, 4×4×4 k-points: 0.37 min on 16 virtual CPU cores (AMD EPYC)
VASP, r²SCAN, ground state, a hole in N1's 1s and its K edge, N2, 32 atoms, 450 eV, 2×2×2 k-points, then 464 bands on 3×3×3: 6.2 min on 16 virtual CPU cores (AMD EPYC)
VASP, r²SCAN, core levels, Xe, 1 atoms, 500 eV, 7×7×7 k-points: 0.28 min on 16 virtual CPU cores (AMD EPYC)
VASP, LAK, core levels, Xe, 1 atoms, 500 eV, 7×7×7 k-points: 0.93 min on 16 virtual CPU cores (Intel(R) Xeon(R) Processor)
VASP, r²SCAN, permittivity, Xe, 1 atoms, 450 eV, 6×6×6 k-points: 0.38 min on 16 virtual CPU cores (AMD EPYC)
VASP, r²SCAN, ground state and a hole in Xe1's 3d, Xe, 27 atoms, 450 eV, 2×2×2 k-points: 4.4 min on 16 virtual CPU cores (AMD EPYC)
VASP, r²SCAN, core levels, ZrSe2Cl2, 10 atoms, 500 eV, 5×4×4 k-points: 1.4 min on 16 virtual CPU cores (AMD EPYC)
VASP, LAK, core levels, ZrSe2Cl2, 10 atoms, 500 eV, 5×4×4 k-points: 1.6 min on 16 virtual CPU cores (AMD EPYC)
VASP, r²SCAN, permittivity, ZrSe2Cl2, 10 atoms, 450 eV, 5×5×4 k-points: 5.5 min on 16 virtual CPU cores (AMD EPYC)
VASP, r²SCAN, ground state and a hole in Cl1's 2p, ZrSe2Cl2, 40 atoms, 450 eV, 3×2×2 k-points: 3.7 min on 16 virtual CPU cores (AMD EPYC)
VASP, r²SCAN, ground state and a hole in Se2's 3d, ZrSe2Cl2, 40 atoms, 450 eV, 3×2×2 k-points: 5.0 min on 16 virtual CPU cores (AMD EPYC)
VASP, r²SCAN, ground state and a hole in Zr1's 3d, ZrSe2Cl2, 40 atoms, 450 eV, 3×2×2 k-points: 11.7 min on 16 virtual CPU cores (AMD EPYC)
VASP, r²SCAN, core levels, ZrCl4, 10 atoms, 500 eV, 4×4×3 k-points: 0.97 min on 16 virtual CPU cores (AMD EPYC)
VASP, LAK, core levels, ZrCl4, 10 atoms, 500 eV, 4×4×3 k-points: 1.3 min on 16 virtual CPU cores (AMD EPYC)
VASP, r²SCAN, permittivity, ZrCl4, 10 atoms, 450 eV, 4×4×3 k-points: 2.5 min on 16 virtual CPU cores (Intel(R) Xeon(R) Processor @ 2.80GHz)
VASP, r²SCAN, ground state and a hole in Cl1's 2p, ZrCl4, 30 atoms, 450 eV, 2×2×2 k-points: 4.2 min on 16 virtual CPU cores (AMD EPYC)
VASP, r²SCAN, ground state and a hole in Cl2's 2p, ZrCl4, 30 atoms, 450 eV, 2×2×2 k-points: 3.6 min on 16 virtual CPU cores (AMD EPYC)
VASP, r²SCAN, ground state and a hole in Zr1's 3d, ZrCl4, 30 atoms, 450 eV, 2×2×2 k-points: 3.8 min on 16 virtual CPU cores (AMD EPYC)
VASP, r²SCAN, core levels, ZrNCl, 6 atoms, 500 eV, 8×7×3 k-points: 0.70 min on 16 virtual CPU cores (AMD EPYC)
VASP, LAK, core levels, ZrNCl, 6 atoms, 500 eV, 8×7×3 k-points: 0.80 min on 16 virtual CPU cores (AMD EPYC)
VASP, r²SCAN, permittivity, ZrNCl, 6 atoms, 450 eV, 9×9×3 k-points: 1.1 min on 16 virtual CPU cores (AMD EPYC)
VASP, r²SCAN, ground state, a hole in N1's 1s and its K edge, ZrNCl, 42 atoms, 450 eV, 2×3×2 k-points, then 592 bands on 3×4×3: 16.4 min on 16 virtual CPU cores (AMD EPYC)
VASP, r²SCAN, ground state and a hole in Cl1's 2p, ZrNCl, 42 atoms, 450 eV, 2×3×2 k-points: 4.9 min on 16 virtual CPU cores (AMD EPYC)
VASP, r²SCAN, ground state and a hole in Zr1's 3d, ZrNCl, 42 atoms, 450 eV, 2×3×2 k-points: 4.4 min on 16 virtual CPU cores (AMD EPYC)
```

## Valence photoemission of Zr5Se4Xe12N24Cl12, polymorph S41

An X-ray ejects a valence electron from close to a nucleus, where its orbital is much as in the free atom. So the spectrum is the density of filled states, with each element's s, p, d and f parts weighted by that atomic shell's cross-section: I(E) = Σ (σ/s) × D(E), with s the share that is explained below. The weights fall at different rates as the photons harden, so two photon energies tell the orbitals apart.

The states are from r²SCAN, at a cutoff of 500 eV, on the structure that r²SCAN+rVV10 relaxed, and are repeated in LAK, a meta-GGA of another design, for an error bar. Their energies are Kohn–Sham levels, which put localised bands at too small a binding energy. Spin–orbit splitting, satellites, lifetimes and the angle of emission are left out. Spectra are broadened to 0.6 eV at half height.

A cross-section is for a whole electron, while D(E) counts only the part of each state that lies inside the atoms' spheres. So each cross-section is divided by the share of the free atom's orbital that lies inside the same sphere. That is rough where the share is small, as for a cation's empty outer shells.

Nothing bound by more than 34 eV is shown.

Polymorph S41 has the space group P1 and 57 atoms in its cell.

For reference, N2, Xe, ZrSe2Cl2, ZrCl4 and ZrNCl are relaxed in the same way and put through the same calculation. They made up the lowest mixture of competing phases at 0 K in the learned potential of the structure search. DFT may favour another mixture, so a sample that split could hold other phases, with other spectra.

The cross-sections are calculated for free atoms in their ground configurations, in the Hartree–Fock–Slater model, without relativity. For each electron of a shell l they are σ = (4π²αω/3)[l R(l − 1)² + (l + 1) R(l + 1)²]/(2l + 1), with R the radial dipole integral to the continuum. Each orbital is given the cross-section of the element's outermost shell of that kind. Where the filled s or p shell beneath is in the valence too, states within 6 eV of that deep band's peak are given the deep shell's cross-section instead. A d or f part with no such shell in the valence is mostly the neighbours' tails, and gets no weight.

| Shell | Level in the free atom (eV) | Barns per electron at 1.5 keV | Barns per electron at 6 keV | Radius set for the sphere (Å) | Share inside it |
| --- | --- | --- | --- | --- | --- |
| N 2s | -23.1 | 576 | 10.3 | 0.85 | 0.757 |
| N 2p | -11.5 | 28.1 | 0.124 | 0.85 | 0.681 |
| Cl 3s | -24.7 | 1230 | 44.4 | 1.1 | 0.851 |
| Cl 3p | -12.3 | 378 | 3.89 | 1.1 | 0.719 |
| Se 4s | -20.4 | 1070 | 63.6 | 1.2 | 0.805 |
| Se 4p | -9.6 | 695 | 18 | 1.2 | 0.602 |
| Zr 5s | -5.9 | 234 | 14.9 | 1.45 | 0.235 |
| Zr 5p | -3.2 | 102 | 3.34 | 1.45 | 0.0668 |
| Zr 4p | -37.1 | 2290 | 75.9 | 1.45 | 0.988 |
| Zr 4d | -7.0 | 586 | 4.87 | 1.45 | 0.821 |
| Xe 5s | -21.8 | 1110 | 76.7 | 1.4 | 0.882 |
| Xe 5p | -11.4 | 899 | 43 | 1.4 | 0.739 |

### Zr5Se4Xe12N24Cl12, polymorph S41

In r²SCAN, on a 3×2×2 mesh, the highest filled level is at -1.6748 eV. The settings and the last cycles are below, and then, as a sample of VASP's projections, those of the highest filled band at the first k-point. The atoms are 24 N, 12 Cl, 4 Se, 5 Zr, 12 Xe, in that order.

```
ENCUT = 500
ISMEAR = 0
SIGMA = 0.03
METAGGA = R2SCAN
LORBIT = 1
RWIGS = 0.85 1.1 1.2 1.45 1.4

       N       E                     dE             d eps       ncg     rms          rms(c)
DAV:   8    -0.798794792322E+03    0.60506E-04   -0.34908E-04  3800   0.388E-02    0.216E-02
DAV:   9    -0.798794759993E+03    0.32329E-04   -0.74444E-05  2872   0.306E-02
   1 F= -.79879476E+03 E0= -.79879476E+03  d E =-.636043E-42

band   192 # energy   -1.70712066 # occ.  2.00000000
ion      s     py     pz     px    dxy    dyz    dz2    dxz  x2-y2  fy3x2   fxyz   fyz2    fz3   fxz2   fzx2    fx3    tot
    1  0.000  0.000  0.000  0.000  0.000  0.000  0.000  0.000  0.000  0.000  0.000  0.000  0.000  0.000  0.000  0.000  0.000
    2  0.000  0.000  0.000  0.000  0.000  0.000  0.000  0.000  0.000  0.000  0.000  0.000  0.000  0.000  0.000  0.000  0.000
    3  0.000  0.000  0.000  0.000  0.000  0.000  0.000  0.000  0.000  0.000  0.000  0.000  0.000  0.000  0.000  0.000  0.000
    4  0.000  0.000  0.000  0.000  0.000  0.000  0.000  0.000  0.000  0.000  0.000  0.000  0.000  0.000  0.000  0.000  0.000
    5  0.000  0.000  0.000  0.000  0.000  0.000  0.000  0.000  0.000  0.000  0.000  0.000  0.000  0.000  0.000  0.000  0.000
    6  0.000  0.000  0.000  0.000  0.000  0.000  0.000  0.000  0.000  0.000  0.000  0.000  0.000  0.000  0.000  0.000  0.000
    7  0.000  0.000  0.000  0.000  0.000  0.000  0.000  0.000  0.000  0.000  0.000  0.000  0.000  0.000  0.000  0.000  0.000
    8  0.000  0.000  0.000  0.000  0.000  0.000  0.000  0.000  0.000  0.000  0.000  0.000  0.000  0.000  0.000  0.000  0.000
    9  0.000  0.000  0.000  0.000  0.000  0.000  0.000  0.000  0.000  0.000  0.000  0.000  0.000  0.000  0.000  0.000  0.000
   10  0.000  0.000  0.000  0.000  0.000  0.000  0.000  0.000  0.000  0.000  0.000  0.000  0.000  0.000  0.000  0.000  0.000
   11  0.000  0.000  0.000  0.000  0.000  0.000  0.000  0.000  0.000  0.000  0.000  0.000  0.000  0.000  0.000  0.000  0.000
   12  0.000  0.000  0.000  0.000  0.000  0.000  0.000  0.000  0.000  0.000  0.000  0.000  0.000  0.000  0.000  0.000  0.000
   13  0.000  0.000  0.000  0.000  0.000  0.000  0.000  0.000  0.000  0.000  0.000  0.000  0.000  0.000  0.000  0.000  0.000
   14  0.000  0.000  0.000  0.000  0.000  0.000  0.000  0.000  0.000  0.000  0.000  0.000  0.000  0.000  0.000  0.000  0.000
   15  0.000  0.000  0.000  0.000  0.000  0.000  0.000  0.000  0.000  0.000  0.000  0.000  0.000  0.000  0.000  0.000  0.000
   16  0.000  0.000  0.000  0.000  0.000  0.000  0.000  0.000  0.000  0.000  0.000  0.000  0.000  0.000  0.000  0.000  0.000
   17  0.000  0.000  0.000  0.000  0.000  0.000  0.000  0.000  0.000  0.000  0.000  0.000  0.000  0.000  0.000  0.000  0.000
   18  0.000  0.000  0.000  0.000  0.000  0.000  0.000  0.000  0.000  0.000  0.000  0.000  0.000  0.000  0.000  0.000  0.000
   19  0.000  0.000  0.000  0.000  0.000  0.000  0.000  0.000  0.000  0.000  0.000  0.000  0.000  0.000  0.000  0.000  0.000
   20  0.000  0.000  0.000  0.000  0.000  0.000  0.000  0.000  0.000  0.000  0.000  0.000  0.000  0.000  0.000  0.000  0.000
   21  0.000  0.000  0.000  0.000  0.000  0.000  0.000  0.000  0.000  0.000  0.000  0.000  0.000  0.000  0.000  0.000  0.000
   22  0.000  0.000  0.000  0.000  0.000  0.000  0.000  0.000  0.000  0.000  0.000  0.000  0.000  0.000  0.000  0.000  0.000
   23  0.000  0.000  0.000  0.000  0.000  0.000  0.000  0.000  0.000  0.000  0.000  0.000  0.000  0.000  0.000  0.000  0.000
   24  0.000  0.000  0.000  0.000  0.000  0.000  0.000  0.000  0.000  0.000  0.000  0.000  0.000  0.000  0.000  0.000  0.000
   25  0.000  0.001  0.007  0.000  0.000  0.000  0.000  0.000  0.000  0.000  0.000  0.000  0.000  0.000  0.000  0.000  0.008
   26  0.000  0.001  0.007  0.000  0.000  0.000  0.000  0.000  0.000  0.000  0.000  0.000  0.000  0.000  0.000  0.000  0.009
   27  0.000  0.001  0.000  0.000  0.000  0.000  0.000  0.000  0.000  0.000  0.000  0.000  0.000  0.000  0.000  0.000  0.001
   28  0.000  0.000  0.001  0.001  0.000  0.000  0.000  0.000  0.000  0.000  0.000  0.000  0.000  0.000  0.000  0.000  0.002
   29  0.000  0.000  0.001  0.001  0.000  0.000  0.000  0.000  0.000  0.000  0.000  0.000  0.000  0.000  0.000  0.000  0.002
   30  0.000  0.006  0.002  0.000  0.000  0.000  0.000  0.000  0.000  0.000  0.000  0.000  0.000  0.000  0.000  0.000  0.008
   31  0.000  0.005  0.002  0.000  0.000  0.000  0.000  0.000  0.000  0.000  0.000  0.000  0.000  0.000  0.000  0.000  0.007
   32  0.000  0.001  0.006  0.005  0.000  0.000  0.000  0.000  0.000  0.000  0.000  0.000  0.000  0.000  0.000  0.000  0.012
   33  0.000  0.001  0.001  0.000  0.000  0.000  0.000  0.000  0.000  0.000  0.000  0.000  0.000  0.000  0.000  0.000  0.002
   34  0.000  0.001  0.006  0.005  0.000  0.000  0.000  0.000  0.000  0.000  0.000  0.000  0.000  0.000  0.000  0.000  0.012
   35  0.000  0.001  0.000  0.000  0.000  0.000  0.000  0.000  0.000  0.000  0.000  0.000  0.000  0.000  0.000  0.000  0.002
   36  0.000  0.001  0.001  0.000  0.000  0.000  0.000  0.000  0.000  0.000  0.000  0.000  0.000  0.000  0.000  0.000  0.002
   37  0.001  0.020  0.117  0.002  0.000  0.000  0.000  0.000  0.000  0.000  0.000  0.000  0.000  0.000  0.000  0.000  0.140
   38  0.000  0.029  0.017  0.010  0.000  0.000  0.000  0.000  0.000  0.000  0.000  0.000  0.000  0.000  0.000  0.000  0.056
   39  0.000  0.022  0.120  0.002  0.000  0.000  0.000  0.000  0.000  0.000  0.000  0.000  0.000  0.000  0.000  0.000  0.145
   40  0.000  0.030  0.014  0.010  0.000  0.000  0.000  0.000  0.000  0.000  0.000  0.000  0.000  0.000  0.000  0.000  0.055
   41  0.000  0.000  0.000  0.000  0.000  0.000  0.000  0.000  0.000  0.000  0.000  0.000  0.000  0.000  0.000  0.000  0.001
   42  0.000  0.001  0.000  0.000  0.007  0.000  0.011  0.000  0.006  0.000  0.000  0.001  0.000  0.000  0.000  0.001  0.027
   43  0.000  0.001  0.000  0.000  0.008  0.000  0.010  0.000  0.006  0.000  0.000  0.001  0.000  0.000  0.000  0.001  0.026
   44  0.000  0.000  0.000  0.000  0.000  0.000  0.000  0.000  0.000  0.000  0.000  0.000  0.000  0.000  0.000  0.000  0.001
   45  0.000  0.003  0.006  0.000  0.000  0.000  0.000  0.000  0.000  0.002  0.000  0.000  0.002  0.001  0.000  0.000  0.015
   46  0.000  0.001  0.006  0.000  0.000  0.000  0.000  0.000  0.000  0.000  0.000  0.000  0.000  0.000  0.000  0.000  0.007
   47  0.000  0.000  0.000  0.000  0.000  0.000  0.000  0.000  0.000  0.000  0.000  0.000  0.000  0.000  0.000  0.000  0.000
   48  0.000  0.000  0.000  0.000  0.000  0.000  0.000  0.000  0.000  0.000  0.000  0.000  0.000  0.000  0.000  0.000  0.000
   49  0.000  0.000  0.010  0.003  0.000  0.000  0.000  0.000  0.000  0.000  0.000  0.000  0.000  0.000  0.000  0.000  0.014
   50  0.000  0.000  0.000  0.000  0.000  0.000  0.000  0.000  0.000  0.000  0.000  0.000  0.000  0.000  0.000  0.000  0.000
   51  0.000  0.000  0.000  0.000  0.000  0.000  0.000  0.000  0.000  0.000  0.000  0.000  0.000  0.000  0.000  0.000  0.000
   52  0.000  0.000  0.000  0.000  0.000  0.000  0.000  0.000  0.000  0.000  0.000  0.000  0.000  0.000  0.000  0.000  0.000
   53  0.000  0.000  0.012  0.003  0.000  0.000  0.000  0.000  0.000  0.000  0.000  0.000  0.000  0.000  0.000  0.000  0.015
   54  0.000  0.000  0.000  0.000  0.000  0.000  0.000  0.000  0.000  0.000  0.000  0.000  0.000  0.000  0.000  0.000  0.000
   55  0.000  0.000  0.000  0.000  0.000  0.000  0.000  0.000  0.000  0.000  0.000  0.000  0.000  0.000  0.000  0.000  0.001
   56  0.000  0.000  0.007  0.000  0.000  0.000  0.000  0.000  0.000  0.000  0.000  0.000  0.000  0.000  0.000  0.000  0.007
   57  0.000  0.000  0.000  0.000  0.000  0.000  0.000  0.000  0.000  0.000  0.000  0.000  0.000  0.000  0.000  0.000  0.000
tot    0.003  0.128  0.344  0.044  0.015  0.001  0.022  0.001  0.013  0.002  0.000  0.001  0.002  0.001  0.000  0.002  0.580
```

In LAK, on a 3×2×2 mesh, the highest filled level is at -1.6807 eV. The settings and the last cycles are below, and then, as a sample of VASP's projections, those of the highest filled band at the first k-point. The atoms are 24 N, 12 Cl, 4 Se, 5 Zr, 12 Xe, in that order.

```
ENCUT = 500
ISMEAR = 0
SIGMA = 0.03
METAGGA = LAK
LORBIT = 1
RWIGS = 0.85 1.1 1.2 1.45 1.4

       N       E                     dE             d eps       ncg     rms          rms(c)
DAV:   9     0.329272999028E+03    0.99010E-04   -0.16304E-04  3368   0.488E-02    0.106E-02
DAV:  10     0.329272993602E+03   -0.54260E-05   -0.23434E-04  3792   0.371E-02
   1 F= 0.32927299E+03 E0= 0.32927299E+03  d E =-.599786E-29

band   192 # energy   -1.71034325 # occ.  2.00000000
ion      s     py     pz     px    dxy    dyz    dz2    dxz  x2-y2  fy3x2   fxyz   fyz2    fz3   fxz2   fzx2    fx3    tot
    1  0.000  0.000  0.000  0.000  0.000  0.000  0.000  0.000  0.000  0.000  0.000  0.000  0.000  0.000  0.000  0.000  0.000
    2  0.000  0.000  0.000  0.000  0.000  0.000  0.000  0.000  0.000  0.000  0.000  0.000  0.000  0.000  0.000  0.000  0.000
    3  0.000  0.000  0.000  0.000  0.000  0.000  0.000  0.000  0.000  0.000  0.000  0.000  0.000  0.000  0.000  0.000  0.000
    4  0.000  0.000  0.000  0.000  0.000  0.000  0.000  0.000  0.000  0.000  0.000  0.000  0.000  0.000  0.000  0.000  0.000
    5  0.000  0.000  0.000  0.000  0.000  0.000  0.000  0.000  0.000  0.000  0.000  0.000  0.000  0.000  0.000  0.000  0.000
    6  0.000  0.000  0.000  0.000  0.000  0.000  0.000  0.000  0.000  0.000  0.000  0.000  0.000  0.000  0.000  0.000  0.000
    7  0.000  0.000  0.000  0.000  0.000  0.000  0.000  0.000  0.000  0.000  0.000  0.000  0.000  0.000  0.000  0.000  0.000
    8  0.000  0.000  0.000  0.000  0.000  0.000  0.000  0.000  0.000  0.000  0.000  0.000  0.000  0.000  0.000  0.000  0.000
    9  0.000  0.000  0.000  0.000  0.000  0.000  0.000  0.000  0.000  0.000  0.000  0.000  0.000  0.000  0.000  0.000  0.000
   10  0.000  0.000  0.000  0.000  0.000  0.000  0.000  0.000  0.000  0.000  0.000  0.000  0.000  0.000  0.000  0.000  0.000
   11  0.000  0.000  0.000  0.000  0.000  0.000  0.000  0.000  0.000  0.000  0.000  0.000  0.000  0.000  0.000  0.000  0.000
   12  0.000  0.000  0.000  0.000  0.000  0.000  0.000  0.000  0.000  0.000  0.000  0.000  0.000  0.000  0.000  0.000  0.000
   13  0.000  0.000  0.000  0.000  0.000  0.000  0.000  0.000  0.000  0.000  0.000  0.000  0.000  0.000  0.000  0.000  0.000
   14  0.000  0.000  0.000  0.000  0.000  0.000  0.000  0.000  0.000  0.000  0.000  0.000  0.000  0.000  0.000  0.000  0.000
   15  0.000  0.000  0.000  0.000  0.000  0.000  0.000  0.000  0.000  0.000  0.000  0.000  0.000  0.000  0.000  0.000  0.000
   16  0.000  0.000  0.000  0.000  0.000  0.000  0.000  0.000  0.000  0.000  0.000  0.000  0.000  0.000  0.000  0.000  0.000
   17  0.000  0.000  0.000  0.000  0.000  0.000  0.000  0.000  0.000  0.000  0.000  0.000  0.000  0.000  0.000  0.000  0.000
   18  0.000  0.000  0.000  0.000  0.000  0.000  0.000  0.000  0.000  0.000  0.000  0.000  0.000  0.000  0.000  0.000  0.000
   19  0.000  0.000  0.000  0.000  0.000  0.000  0.000  0.000  0.000  0.000  0.000  0.000  0.000  0.000  0.000  0.000  0.000
   20  0.000  0.000  0.000  0.000  0.000  0.000  0.000  0.000  0.000  0.000  0.000  0.000  0.000  0.000  0.000  0.000  0.000
   21  0.000  0.000  0.000  0.000  0.000  0.000  0.000  0.000  0.000  0.000  0.000  0.000  0.000  0.000  0.000  0.000  0.000
   22  0.000  0.000  0.000  0.000  0.000  0.000  0.000  0.000  0.000  0.000  0.000  0.000  0.000  0.000  0.000  0.000  0.000
   23  0.000  0.000  0.000  0.000  0.000  0.000  0.000  0.000  0.000  0.000  0.000  0.000  0.000  0.000  0.000  0.000  0.000
   24  0.000  0.000  0.000  0.000  0.000  0.000  0.000  0.000  0.000  0.000  0.000  0.000  0.000  0.000  0.000  0.000  0.000
   25  0.000  0.001  0.006  0.000  0.000  0.000  0.000  0.000  0.000  0.000  0.000  0.000  0.000  0.000  0.000  0.000  0.007
   26  0.000  0.002  0.006  0.000  0.000  0.000  0.000  0.000  0.000  0.000  0.000  0.000  0.000  0.000  0.000  0.000  0.008
   27  0.000  0.001  0.000  0.000  0.000  0.000  0.000  0.000  0.000  0.000  0.000  0.000  0.000  0.000  0.000  0.000  0.002
   28  0.000  0.000  0.001  0.001  0.000  0.000  0.000  0.000  0.000  0.000  0.000  0.000  0.000  0.000  0.000  0.000  0.002
   29  0.000  0.000  0.001  0.001  0.000  0.000  0.000  0.000  0.000  0.000  0.000  0.000  0.000  0.000  0.000  0.000  0.002
   30  0.000  0.005  0.001  0.000  0.000  0.000  0.000  0.000  0.000  0.000  0.000  0.000  0.000  0.000  0.000  0.000  0.006
   31  0.000  0.004  0.001  0.000  0.000  0.000  0.000  0.000  0.000  0.000  0.000  0.000  0.000  0.000  0.000  0.000  0.005
   32  0.000  0.001  0.006  0.005  0.000  0.000  0.000  0.000  0.000  0.000  0.000  0.000  0.000  0.000  0.000  0.000  0.013
   33  0.000  0.001  0.001  0.000  0.000  0.000  0.000  0.000  0.000  0.000  0.000  0.000  0.000  0.000  0.000  0.000  0.002
   34  0.000  0.002  0.006  0.005  0.000  0.000  0.000  0.000  0.000  0.000  0.000  0.000  0.000  0.000  0.000  0.000  0.013
   35  0.000  0.001  0.000  0.000  0.000  0.000  0.000  0.000  0.000  0.000  0.000  0.000  0.000  0.000  0.000  0.000  0.002
   36  0.000  0.002  0.001  0.000  0.000  0.000  0.000  0.000  0.000  0.000  0.000  0.000  0.000  0.000  0.000  0.000  0.003
   37  0.000  0.032  0.113  0.000  0.000  0.000  0.000  0.000  0.000  0.000  0.000  0.000  0.000  0.000  0.000  0.000  0.147
   38  0.000  0.023  0.011  0.009  0.000  0.000  0.000  0.000  0.000  0.000  0.000  0.000  0.000  0.000  0.000  0.000  0.043
   39  0.000  0.035  0.119  0.000  0.000  0.000  0.000  0.000  0.000  0.000  0.000  0.000  0.000  0.000  0.000  0.000  0.155
   40  0.000  0.024  0.009  0.008  0.000  0.000  0.000  0.000  0.000  0.000  0.000  0.000  0.000  0.000  0.000  0.000  0.042
   41  0.000  0.000  0.000  0.000  0.000  0.000  0.000  0.000  0.000  0.000  0.000  0.000  0.000  0.000  0.000  0.000  0.001
   42  0.000  0.001  0.000  0.000  0.006  0.000  0.012  0.000  0.008  0.000  0.000  0.001  0.000  0.000  0.000  0.001  0.029
   43  0.000  0.001  0.000  0.000  0.007  0.000  0.011  0.000  0.007  0.000  0.000  0.001  0.000  0.000  0.000  0.001  0.028
   44  0.000  0.000  0.000  0.000  0.000  0.000  0.000  0.000  0.000  0.000  0.000  0.000  0.000  0.000  0.000  0.000  0.001
   45  0.000  0.003  0.005  0.000  0.000  0.000  0.000  0.000  0.000  0.002  0.000  0.000  0.001  0.001  0.000  0.000  0.012
   46  0.000  0.001  0.006  0.000  0.000  0.000  0.000  0.000  0.000  0.000  0.000  0.000  0.000  0.000  0.000  0.000  0.007
   47  0.000  0.000  0.000  0.000  0.000  0.000  0.000  0.000  0.000  0.000  0.000  0.000  0.000  0.000  0.000  0.000  0.000
   48  0.000  0.000  0.000  0.000  0.000  0.000  0.000  0.000  0.000  0.000  0.000  0.000  0.000  0.000  0.000  0.000  0.000
   49  0.000  0.001  0.010  0.003  0.000  0.000  0.000  0.000  0.000  0.000  0.000  0.000  0.000  0.000  0.000  0.000  0.014
   50  0.000  0.000  0.000  0.000  0.000  0.000  0.000  0.000  0.000  0.000  0.000  0.000  0.000  0.000  0.000  0.000  0.000
   51  0.000  0.000  0.000  0.000  0.000  0.000  0.000  0.000  0.000  0.000  0.000  0.000  0.000  0.000  0.000  0.000  0.000
   52  0.000  0.000  0.000  0.000  0.000  0.000  0.000  0.000  0.000  0.000  0.000  0.000  0.000  0.000  0.000  0.000  0.000
   53  0.000  0.000  0.012  0.003  0.000  0.000  0.000  0.000  0.000  0.000  0.000  0.000  0.000  0.000  0.000  0.000  0.016
   54  0.000  0.000  0.000  0.000  0.000  0.000  0.000  0.000  0.000  0.000  0.000  0.000  0.000  0.000  0.000  0.000  0.000
   55  0.000  0.000  0.000  0.000  0.000  0.000  0.000  0.000  0.000  0.000  0.000  0.000  0.000  0.000  0.000  0.000  0.001
   56  0.000  0.000  0.007  0.000  0.000  0.000  0.000  0.000  0.000  0.000  0.000  0.000  0.000  0.000  0.000  0.000  0.007
   57  0.000  0.000  0.000  0.000  0.000  0.000  0.000  0.000  0.000  0.000  0.000  0.000  0.000  0.000  0.000  0.000  0.000
tot    0.002  0.140  0.325  0.039  0.014  0.001  0.024  0.001  0.015  0.002  0.000  0.001  0.002  0.001  0.000  0.002  0.570
```

The filled states of r²SCAN, per eV and atom, summed from VASP's projections with a Gaussian of standard deviation 0.15 eV, and the two spectra in barns per eV and atom, are below. Rows with next to no filled states are left out.

| Binding energy (eV) | N s | N p | N d | N f | Cl s | Cl p | Se s | Se p | Zr s | Zr p | Zr d | Xe s | Xe p | At 1.5 keV | At 6 keV |
| --- | --- | --- | --- | --- | --- | --- | --- | --- | --- | --- | --- | --- | --- | --- | --- |
| -0.4 | 0.000 | 0.000 | 0.000 | 0.000 | 0.000 | 0.000 | 0.000 | 0.001 | 0.000 | 0.000 | 0.000 | 0.000 | 0.000 | 14.5 | 0.36 |
| -0.2 | 0.000 | 0.000 | 0.000 | 0.000 | 0.000 | 0.004 | 0.000 | 0.018 | 0.000 | 0.000 | 0.002 | 0.000 | 0.001 | 46.4 | 1.14 |
| 0.0 | 0.000 | 0.000 | 0.000 | 0.000 | 0.000 | 0.019 | 0.000 | 0.076 | 0.000 | 0.002 | 0.013 | 0.000 | 0.005 | 86.6 | 2.12 |
| 0.2 | 0.000 | 0.001 | 0.000 | 0.000 | 0.000 | 0.023 | 0.000 | 0.081 | 0.000 | 0.002 | 0.015 | 0.000 | 0.004 | 107 | 2.66 |
| 0.4 | 0.000 | 0.000 | 0.000 | 0.000 | 0.000 | 0.016 | 0.000 | 0.034 | 0.000 | 0.001 | 0.008 | 0.000 | 0.005 | 138 | 3.81 |
| 0.6 | 0.000 | 0.001 | 0.000 | 0.000 | 0.000 | 0.061 | 0.001 | 0.084 | 0.002 | 0.004 | 0.023 | 0.000 | 0.033 | 259 | 8.3 |
| 0.8 | 0.001 | 0.003 | 0.000 | 0.000 | 0.000 | 0.139 | 0.002 | 0.103 | 0.002 | 0.006 | 0.031 | 0.000 | 0.165 | 497 | 18.1 |
| 1.0 | 0.001 | 0.004 | 0.000 | 0.000 | 0.000 | 0.231 | 0.002 | 0.071 | 0.002 | 0.006 | 0.024 | 0.000 | 0.508 | 792 | 31.4 |
| 1.2 | 0.001 | 0.006 | 0.000 | 0.000 | 0.001 | 0.227 | 0.001 | 0.061 | 0.002 | 0.005 | 0.028 | 0.000 | 0.760 | 995 | 41.3 |
| 1.4 | 0.001 | 0.008 | 0.000 | 0.000 | 0.001 | 0.157 | 0.001 | 0.050 | 0.001 | 0.004 | 0.029 | 0.000 | 0.754 | 1010 | 42.7 |
| 1.6 | 0.001 | 0.009 | 0.000 | 0.000 | 0.001 | 0.125 | 0.001 | 0.040 | 0.001 | 0.003 | 0.027 | 0.000 | 0.599 | 882 | 37.3 |
| 1.8 | 0.002 | 0.010 | 0.000 | 0.000 | 0.001 | 0.174 | 0.001 | 0.029 | 0.002 | 0.003 | 0.024 | 0.000 | 0.455 | 738 | 30 |
| 2.0 | 0.002 | 0.011 | 0.000 | 0.000 | 0.001 | 0.246 | 0.001 | 0.028 | 0.003 | 0.004 | 0.027 | 0.000 | 0.361 | 612 | 23.3 |
| 2.2 | 0.001 | 0.008 | 0.000 | 0.000 | 0.001 | 0.252 | 0.001 | 0.033 | 0.004 | 0.007 | 0.029 | 0.000 | 0.231 | 478 | 16.4 |
| 2.4 | 0.001 | 0.006 | 0.000 | 0.000 | 0.002 | 0.240 | 0.001 | 0.029 | 0.005 | 0.011 | 0.029 | 0.000 | 0.084 | 343 | 10 |
| 2.6 | 0.001 | 0.006 | 0.000 | 0.000 | 0.002 | 0.209 | 0.001 | 0.019 | 0.003 | 0.009 | 0.034 | 0.000 | 0.022 | 254 | 5.79 |
| 2.8 | 0.001 | 0.011 | 0.000 | 0.000 | 0.002 | 0.261 | 0.001 | 0.019 | 0.003 | 0.007 | 0.047 | 0.000 | 0.016 | 217 | 3.96 |
| 3.0 | 0.002 | 0.015 | 0.000 | 0.000 | 0.002 | 0.234 | 0.000 | 0.014 | 0.002 | 0.005 | 0.038 | 0.000 | 0.011 | 195 | 3.18 |
| 3.2 | 0.004 | 0.039 | 0.001 | 0.000 | 0.002 | 0.203 | 0.000 | 0.010 | 0.002 | 0.004 | 0.036 | 0.000 | 0.005 | 174 | 2.69 |
| 3.4 | 0.018 | 0.169 | 0.003 | 0.001 | 0.002 | 0.170 | 0.001 | 0.007 | 0.004 | 0.003 | 0.031 | 0.000 | 0.004 | 159 | 2.47 |
| 3.6 | 0.037 | 0.362 | 0.007 | 0.001 | 0.002 | 0.129 | 0.001 | 0.004 | 0.006 | 0.002 | 0.019 | 0.000 | 0.005 | 149 | 2.39 |
| 3.8 | 0.037 | 0.370 | 0.007 | 0.001 | 0.002 | 0.121 | 0.000 | 0.003 | 0.006 | 0.002 | 0.019 | 0.000 | 0.006 | 134 | 2.18 |
| 4.0 | 0.016 | 0.165 | 0.003 | 0.001 | 0.001 | 0.116 | 0.000 | 0.002 | 0.005 | 0.002 | 0.021 | 0.000 | 0.003 | 110 | 1.76 |
| 4.2 | 0.003 | 0.034 | 0.001 | 0.000 | 0.001 | 0.102 | 0.000 | 0.002 | 0.005 | 0.001 | 0.017 | 0.000 | 0.001 | 79.5 | 1.26 |
| 4.4 | 0.001 | 0.025 | 0.001 | 0.000 | 0.001 | 0.054 | 0.000 | 0.001 | 0.004 | 0.001 | 0.008 | 0.000 | 0.000 | 50.5 | 0.774 |
| 4.6 | 0.000 | 0.240 | 0.009 | 0.003 | 0.000 | 0.008 | 0.000 | 0.000 | 0.001 | 0.000 | 0.001 | 0.000 | 0.001 | 34.7 | 0.446 |
| 4.8 | 0.001 | 0.788 | 0.030 | 0.009 | 0.000 | 0.003 | 0.000 | 0.000 | 0.000 | 0.000 | 0.000 | 0.000 | 0.003 | 35.5 | 0.372 |
| 5.0 | 0.004 | 0.870 | 0.033 | 0.010 | 0.000 | 0.003 | 0.000 | 0.000 | 0.000 | 0.000 | 0.000 | 0.000 | 0.003 | 38.3 | 0.415 |
| 5.2 | 0.014 | 0.449 | 0.015 | 0.005 | 0.000 | 0.004 | 0.000 | 0.000 | 0.001 | 0.000 | 0.001 | 0.000 | 0.001 | 32.3 | 0.405 |
| 5.4 | 0.012 | 0.138 | 0.004 | 0.001 | 0.000 | 0.002 | 0.000 | 0.000 | 0.001 | 0.000 | 0.001 | 0.000 | 0.000 | 20.1 | 0.289 |
| 5.6 | 0.002 | 0.016 | 0.000 | 0.000 | 0.000 | 0.000 | 0.000 | 0.000 | 0.000 | 0.000 | 0.000 | 0.000 | 0.000 | 9.34 | 0.141 |
| 5.8 | 0.000 | 0.030 | 0.001 | 0.000 | 0.000 | 0.000 | 0.000 | 0.000 | 0.000 | 0.000 | 0.000 | 0.000 | 0.000 | 6 | 0.0704 |
| 6.0 | 0.002 | 0.180 | 0.007 | 0.002 | 0.000 | 0.001 | 0.000 | 0.000 | 0.000 | 0.000 | 0.000 | 0.000 | 0.000 | 7.81 | 0.0729 |
| 6.2 | 0.002 | 0.203 | 0.008 | 0.003 | 0.000 | 0.002 | 0.000 | 0.000 | 0.000 | 0.000 | 0.001 | 0.000 | 0.000 | 8 | 0.0733 |
| 6.4 | 0.000 | 0.042 | 0.002 | 0.001 | 0.000 | 0.000 | 0.000 | 0.000 | 0.000 | 0.000 | 0.000 | 0.000 | 0.000 | 6.52 | 0.0762 |
| 6.6 | 0.001 | 0.002 | 0.000 | 0.000 | 0.000 | 0.000 | 0.000 | 0.000 | 0.000 | 0.000 | 0.000 | 0.000 | 0.000 | 16 | 0.27 |
| 6.8 | 0.025 | 0.008 | 0.000 | 0.000 | 0.000 | 0.000 | 0.000 | 0.000 | 0.000 | 0.000 | 0.000 | 0.000 | 0.000 | 59.1 | 1.04 |
| 7.0 | 0.179 | 0.058 | 0.001 | 0.000 | 0.000 | 0.000 | 0.000 | 0.000 | 0.000 | 0.000 | 0.000 | 0.000 | 0.000 | 139 | 2.45 |
| 7.2 | 0.366 | 0.118 | 0.003 | 0.000 | 0.000 | 0.000 | 0.000 | 0.000 | 0.000 | 0.000 | 0.000 | 0.000 | 0.000 | 195 | 3.44 |
| 7.4 | 0.259 | 0.084 | 0.002 | 0.000 | 0.000 | 0.000 | 0.000 | 0.000 | 0.000 | 0.000 | 0.000 | 0.000 | 0.000 | 164 | 2.89 |
| 7.6 | 0.051 | 0.017 | 0.000 | 0.000 | 0.000 | 0.000 | 0.000 | 0.000 | 0.000 | 0.000 | 0.000 | 0.000 | 0.000 | 81.6 | 1.44 |
| 7.8 | 0.002 | 0.001 | 0.000 | 0.000 | 0.000 | 0.000 | 0.000 | 0.000 | 0.000 | 0.000 | 0.000 | 0.000 | 0.000 | 23.6 | 0.417 |
| 8.6 | 0.011 | 0.004 | 0.000 | 0.000 | 0.000 | 0.000 | 0.000 | 0.000 | 0.000 | 0.000 | 0.000 | 0.000 | 0.000 | 20.2 | 0.378 |
| 8.8 | 0.066 | 0.025 | 0.000 | 0.000 | 0.000 | 0.000 | 0.001 | 0.000 | 0.000 | 0.001 | 0.001 | 0.000 | 0.000 | 38.2 | 0.714 |
| 9.0 | 0.072 | 0.028 | 0.001 | 0.000 | 0.000 | 0.000 | 0.001 | 0.000 | 0.000 | 0.001 | 0.001 | 0.000 | 0.000 | 39.4 | 0.736 |
| 9.2 | 0.014 | 0.005 | 0.000 | 0.000 | 0.000 | 0.000 | 0.000 | 0.000 | 0.000 | 0.000 | 0.000 | 0.000 | 0.000 | 22.1 | 0.413 |
| 9.4 | 0.001 | 0.000 | 0.000 | 0.000 | 0.000 | 0.000 | 0.000 | 0.000 | 0.000 | 0.000 | 0.000 | 0.000 | 0.000 | 6.75 | 0.126 |
| 10.6 | 0.000 | 0.000 | 0.000 | 0.000 | 0.000 | 0.000 | 0.001 | 0.000 | 0.000 | 0.000 | 0.000 | 0.000 | 0.000 | 15 | 0.864 |
| 10.8 | 0.000 | 0.000 | 0.000 | 0.000 | 0.000 | 0.000 | 0.019 | 0.000 | 0.000 | 0.001 | 0.001 | 0.000 | 0.000 | 49.6 | 2.86 |
| 11.0 | 0.000 | 0.000 | 0.000 | 0.000 | 0.000 | 0.000 | 0.086 | 0.000 | 0.001 | 0.002 | 0.003 | 0.000 | 0.000 | 97.8 | 5.63 |
| 11.2 | 0.000 | 0.000 | 0.000 | 0.000 | 0.000 | 0.000 | 0.106 | 0.001 | 0.001 | 0.002 | 0.004 | 0.000 | 0.000 | 127 | 7.3 |
| 11.4 | 0.000 | 0.000 | 0.000 | 0.000 | 0.000 | 0.000 | 0.086 | 0.000 | 0.001 | 0.002 | 0.002 | 0.000 | 0.000 | 128 | 7.39 |
| 11.6 | 0.000 | 0.000 | 0.000 | 0.000 | 0.001 | 0.000 | 0.096 | 0.001 | 0.001 | 0.002 | 0.002 | 0.000 | 0.000 | 112 | 6.47 |
| 11.8 | 0.000 | 0.000 | 0.000 | 0.000 | 0.001 | 0.000 | 0.058 | 0.000 | 0.001 | 0.001 | 0.001 | 0.000 | 0.000 | 75.7 | 4.38 |
| 12.0 | 0.000 | 0.000 | 0.000 | 0.000 | 0.000 | 0.000 | 0.009 | 0.000 | 0.000 | 0.000 | 0.000 | 0.000 | 0.000 | 33.7 | 1.95 |
| 12.8 | 0.000 | 0.000 | 0.000 | 0.000 | 0.000 | 0.000 | 0.000 | 0.000 | 0.000 | 0.000 | 0.000 | 0.012 | 0.000 | 84.1 | 5.82 |
| 13.0 | 0.000 | 0.000 | 0.000 | 0.000 | 0.000 | 0.000 | 0.000 | 0.000 | 0.000 | 0.000 | 0.000 | 0.128 | 0.000 | 261 | 18.1 |
| 13.2 | 0.000 | 0.000 | 0.000 | 0.000 | 0.001 | 0.000 | 0.000 | 0.000 | 0.000 | 0.000 | 0.000 | 0.464 | 0.000 | 509 | 35.1 |
| 13.4 | 0.000 | 0.000 | 0.000 | 0.000 | 0.001 | 0.000 | 0.000 | 0.000 | 0.000 | 0.000 | 0.000 | 0.705 | 0.000 | 625 | 42.6 |
| 13.6 | 0.000 | 0.000 | 0.000 | 0.000 | 0.013 | 0.000 | 0.000 | 0.000 | 0.000 | 0.000 | 0.000 | 0.355 | 0.000 | 530 | 33.7 |
| 13.8 | 0.000 | 0.000 | 0.000 | 0.000 | 0.141 | 0.000 | 0.000 | 0.000 | 0.000 | 0.003 | 0.003 | 0.056 | 0.000 | 425 | 21.6 |
| 14.0 | 0.000 | 0.000 | 0.000 | 0.000 | 0.351 | 0.001 | 0.000 | 0.000 | 0.002 | 0.006 | 0.006 | 0.003 | 0.000 | 393 | 15.7 |
| 14.2 | 0.000 | 0.000 | 0.000 | 0.000 | 0.232 | 0.001 | 0.000 | 0.000 | 0.002 | 0.004 | 0.003 | 0.001 | 0.000 | 303 | 11.1 |
| 14.4 | 0.000 | 0.000 | 0.000 | 0.000 | 0.046 | 0.000 | 0.000 | 0.000 | 0.001 | 0.001 | 0.000 | 0.000 | 0.000 | 175 | 6.33 |
| 14.6 | 0.000 | 0.000 | 0.000 | 0.000 | 0.051 | 0.000 | 0.000 | 0.000 | 0.000 | 0.001 | 0.000 | 0.000 | 0.000 | 140 | 5.03 |
| 14.8 | 0.000 | 0.000 | 0.000 | 0.000 | 0.142 | 0.000 | 0.000 | 0.000 | 0.001 | 0.002 | 0.001 | 0.000 | 0.000 | 196 | 7.04 |
| 15.0 | 0.000 | 0.000 | 0.000 | 0.000 | 0.208 | 0.001 | 0.000 | 0.000 | 0.001 | 0.003 | 0.002 | 0.000 | 0.000 | 245 | 8.82 |
| 15.2 | 0.000 | 0.000 | 0.000 | 0.000 | 0.166 | 0.000 | 0.000 | 0.000 | 0.001 | 0.002 | 0.002 | 0.000 | 0.000 | 230 | 8.25 |
| 15.4 | 0.000 | 0.000 | 0.000 | 0.000 | 0.112 | 0.000 | 0.000 | 0.000 | 0.001 | 0.001 | 0.001 | 0.000 | 0.000 | 171 | 6.15 |
| 15.6 | 0.000 | 0.000 | 0.000 | 0.000 | 0.074 | 0.000 | 0.000 | 0.000 | 0.001 | 0.001 | 0.001 | 0.000 | 0.000 | 105 | 3.77 |
| 15.8 | 0.000 | 0.000 | 0.000 | 0.000 | 0.017 | 0.000 | 0.000 | 0.000 | 0.000 | 0.000 | 0.000 | 0.000 | 0.000 | 47.4 | 1.71 |
| 16.0 | 0.000 | 0.000 | 0.000 | 0.000 | 0.001 | 0.000 | 0.000 | 0.000 | 0.000 | 0.000 | 0.000 | 0.000 | 0.000 | 13.8 | 0.498 |
| 22.0 | 0.002 | 0.001 | 0.000 | 0.000 | 0.000 | 0.000 | 0.000 | 0.000 | 0.000 | 0.000 | 0.000 | 0.000 | 0.000 | 29.6 | 0.519 |
| 22.2 | 0.054 | 0.022 | 0.003 | 0.001 | 0.000 | 0.000 | 0.000 | 0.000 | 0.000 | 0.000 | 0.000 | 0.000 | 0.000 | 112 | 1.97 |
| 22.4 | 0.357 | 0.147 | 0.017 | 0.004 | 0.000 | 0.000 | 0.000 | 0.000 | 0.000 | 0.000 | 0.000 | 0.000 | 0.000 | 243 | 4.26 |
| 22.6 | 0.599 | 0.246 | 0.029 | 0.007 | 0.000 | 0.000 | 0.000 | 0.000 | 0.000 | 0.000 | 0.000 | 0.000 | 0.000 | 302 | 5.29 |
| 22.8 | 0.270 | 0.111 | 0.013 | 0.003 | 0.000 | 0.000 | 0.000 | 0.000 | 0.000 | 0.000 | 0.000 | 0.000 | 0.000 | 216 | 3.78 |
| 23.0 | 0.027 | 0.011 | 0.001 | 0.000 | 0.000 | 0.000 | 0.000 | 0.000 | 0.000 | 0.000 | 0.000 | 0.000 | 0.000 | 88.7 | 1.56 |
| 23.2 | 0.001 | 0.000 | 0.000 | 0.000 | 0.000 | 0.000 | 0.000 | 0.000 | 0.000 | 0.000 | 0.000 | 0.000 | 0.000 | 25.8 | 0.453 |
| 23.4 | 0.007 | 0.003 | 0.000 | 0.000 | 0.000 | 0.000 | 0.000 | 0.000 | 0.000 | 0.000 | 0.000 | 0.000 | 0.000 | 25.7 | 0.451 |
| 23.6 | 0.077 | 0.031 | 0.004 | 0.001 | 0.000 | 0.000 | 0.000 | 0.000 | 0.000 | 0.000 | 0.000 | 0.000 | 0.000 | 52.1 | 0.917 |
| 23.8 | 0.135 | 0.055 | 0.007 | 0.002 | 0.000 | 0.000 | 0.000 | 0.000 | 0.000 | 0.000 | 0.000 | 0.000 | 0.000 | 63.4 | 1.11 |
| 24.0 | 0.041 | 0.017 | 0.002 | 0.000 | 0.000 | 0.000 | 0.000 | 0.000 | 0.000 | 0.000 | 0.000 | 0.000 | 0.000 | 41.8 | 0.735 |
| 24.2 | 0.002 | 0.001 | 0.000 | 0.000 | 0.000 | 0.000 | 0.000 | 0.000 | 0.000 | 0.000 | 0.000 | 0.000 | 0.000 | 14.9 | 0.263 |
| 27.2 | 0.000 | 0.000 | 0.000 | 0.000 | 0.000 | 0.000 | 0.000 | 0.000 | 0.000 | 0.009 | 0.000 | 0.000 | 0.000 | 266 | 8.81 |
| 27.4 | 0.000 | 0.000 | 0.000 | 0.000 | 0.001 | 0.000 | 0.000 | 0.000 | 0.000 | 0.204 | 0.000 | 0.000 | 0.000 | 867 | 28.7 |
| 27.6 | 0.000 | 0.000 | 0.000 | 0.000 | 0.003 | 0.002 | 0.001 | 0.001 | 0.000 | 0.953 | 0.000 | 0.000 | 0.000 | 1590 | 52.5 |
| 27.8 | 0.000 | 0.000 | 0.000 | 0.000 | 0.003 | 0.002 | 0.001 | 0.001 | 0.000 | 1.020 | 0.000 | 0.000 | 0.000 | 1640 | 54.2 |
| 28.0 | 0.000 | 0.000 | 0.000 | 0.000 | 0.001 | 0.000 | 0.000 | 0.000 | 0.000 | 0.272 | 0.000 | 0.000 | 0.000 | 962 | 31.8 |
| 28.2 | 0.000 | 0.000 | 0.000 | 0.000 | 0.000 | 0.000 | 0.000 | 0.000 | 0.000 | 0.017 | 0.000 | 0.000 | 0.000 | 321 | 10.6 |

The peaks at 1.5 keV are below. A peak's place in LAK is the energy that has the same share of the electrons above it.

| Phase | Binding energy (eV) | In LAK (eV) | Height (b/eV per atom) | Made of |
| --- | --- | --- | --- | --- |
| S41 | 1.3 ± <0.1 | 1.3 | 1020 | Xe p 81% |
| S41 | 7.2 ± 0.2 | 7.4 | 195 | N s 98% |
| S41 | 11.3 ± <0.1 | 11.3 | 130 | Se s 94% |
| S41 | 13.4 ± <0.1 | 13.4 | 625 | Xe s 97% |
| S41 | 15.1 ± 0.3 | 15.4 | 245 | Cl s 98% |
| S41 | 22.6 ± 0.4 | 23.0 | 302 | N s 98% |
| S41 | 27.7 ± 0.3 | 28.0 | 1730 | Zr p 100% |

### N2, a competing phase

In r²SCAN, on a 5×5×5 mesh, the highest filled level is at -6.0448 eV. The settings and the last cycles are below, and then, as a sample of VASP's projections, those of the highest filled band at the first k-point. The atoms are 8 N, in that order.

```
ENCUT = 500
ISMEAR = 0
SIGMA = 0.03
METAGGA = R2SCAN
LORBIT = 1
RWIGS = 0.85

       N       E                     dE             d eps       ncg     rms          rms(c)
DAV:   4    -0.736230687811E+02    0.10270E-06   -0.31512E-04  1040   0.155E-01    0.360E-02
DAV:   5    -0.736230649068E+02    0.38743E-05   -0.21765E-05   792   0.393E-02
   1 F= -.73623065E+02 E0= -.73623065E+02  d E =-.407854E-29

band    20 # energy   -6.07641707 # occ.  2.00000000
ion      s     py     pz     px    dxy    dyz    dz2    dxz  x2-y2    tot
    1  0.010  0.029  0.027  0.030  0.001  0.001  0.000  0.000  0.000  0.097
    2  0.010  0.029  0.028  0.030  0.001  0.001  0.000  0.001  0.000  0.098
    3  0.010  0.028  0.027  0.029  0.001  0.001  0.000  0.000  0.000  0.095
    4  0.010  0.028  0.027  0.029  0.001  0.001  0.000  0.000  0.000  0.094
    5  0.010  0.029  0.027  0.030  0.001  0.001  0.000  0.000  0.000  0.097
    6  0.010  0.029  0.028  0.030  0.001  0.001  0.000  0.001  0.000  0.098
    7  0.010  0.028  0.027  0.029  0.001  0.001  0.000  0.000  0.000  0.095
    8  0.010  0.028  0.027  0.029  0.001  0.001  0.000  0.000  0.000  0.094
tot    0.078  0.227  0.216  0.235  0.005  0.004  0.000  0.004  0.000  0.769
```

In LAK, on a 5×5×5 mesh, the highest filled level is at -6.1322 eV. The settings and the last cycles are below, and then, as a sample of VASP's projections, those of the highest filled band at the first k-point. The atoms are 8 N, in that order.

```
ENCUT = 500
ISMEAR = 0
SIGMA = 0.03
METAGGA = LAK
LORBIT = 1
RWIGS = 0.85

       N       E                     dE             d eps       ncg     rms          rms(c)
DAV:   6    -0.671877761333E+02   -0.23601E-03   -0.10631E-05   880   0.343E-02    0.515E-03
DAV:   7    -0.671877772687E+02   -0.11355E-05   -0.34411E-06   616   0.189E-02
   1 F= -.67187777E+02 E0= -.67187777E+02  d E =-.312965E-16

band    20 # energy   -6.16673709 # occ.  2.00000000
ion      s     py     pz     px    dxy    dyz    dz2    dxz  x2-y2    tot
    1  0.010  0.028  0.027  0.029  0.001  0.001  0.000  0.000  0.000  0.096
    2  0.010  0.028  0.027  0.029  0.001  0.001  0.000  0.000  0.000  0.096
    3  0.010  0.028  0.027  0.029  0.001  0.001  0.000  0.000  0.000  0.096
    4  0.010  0.028  0.027  0.029  0.001  0.001  0.000  0.000  0.000  0.096
    5  0.010  0.028  0.027  0.029  0.001  0.001  0.000  0.000  0.000  0.096
    6  0.010  0.028  0.027  0.029  0.001  0.001  0.000  0.000  0.000  0.096
    7  0.010  0.028  0.027  0.029  0.001  0.001  0.000  0.000  0.000  0.096
    8  0.010  0.028  0.027  0.029  0.001  0.001  0.000  0.000  0.000  0.096
tot    0.076  0.228  0.217  0.235  0.005  0.004  0.000  0.004  0.000  0.769
```

The filled states of r²SCAN, per eV and atom, summed from VASP's projections with a Gaussian of standard deviation 0.15 eV, and the two spectra in barns per eV and atom, are below. Rows with next to no filled states are left out.

| Binding energy (eV) | N s | N p | N d | At 1.5 keV | At 6 keV |
| --- | --- | --- | --- | --- | --- |
| -0.4 | 0.001 | 0.010 | 0.000 | 15.9 | 0.212 |
| -0.2 | 0.025 | 0.231 | 0.005 | 51.9 | 0.689 |
| 0.0 | 0.113 | 1.060 | 0.021 | 97.1 | 1.28 |
| 0.2 | 0.127 | 1.257 | 0.027 | 107 | 1.41 |
| 0.4 | 0.054 | 0.584 | 0.013 | 73.7 | 0.958 |
| 0.6 | 0.014 | 0.183 | 0.005 | 34.7 | 0.436 |
| 0.8 | 0.004 | 0.067 | 0.002 | 18.2 | 0.179 |
| 1.0 | 0.002 | 0.262 | 0.010 | 27.5 | 0.171 |
| 1.2 | 0.005 | 1.314 | 0.052 | 53.8 | 0.313 |
| 1.4 | 0.013 | 1.963 | 0.076 | 76.1 | 0.47 |
| 1.6 | 0.023 | 1.825 | 0.069 | 75.9 | 0.504 |
| 1.8 | 0.016 | 1.081 | 0.040 | 52.6 | 0.366 |
| 2.0 | 0.003 | 0.198 | 0.007 | 23.7 | 0.168 |
| 2.2 | 0.000 | 0.008 | 0.000 | 6.48 | 0.0461 |
| 3.2 | 0.000 | 0.000 | 0.000 | 29.3 | 0.516 |
| 3.4 | 0.029 | 0.009 | 0.000 | 144 | 2.53 |
| 3.6 | 0.405 | 0.134 | 0.004 | 392 | 6.9 |
| 3.8 | 1.235 | 0.412 | 0.011 | 589 | 10.4 |
| 4.0 | 0.740 | 0.248 | 0.006 | 487 | 8.57 |
| 4.2 | 0.082 | 0.027 | 0.001 | 221 | 3.89 |
| 4.4 | 0.002 | 0.001 | 0.000 | 54.8 | 0.964 |
| 18.6 | 0.002 | 0.001 | 0.000 | 88 | 1.54 |
| 18.8 | 0.131 | 0.054 | 0.006 | 352 | 6.17 |
| 19.0 | 1.194 | 0.491 | 0.058 | 761 | 13.3 |
| 19.2 | 1.874 | 0.770 | 0.090 | 891 | 15.6 |
| 19.4 | 0.510 | 0.209 | 0.025 | 565 | 9.91 |
| 19.6 | 0.024 | 0.010 | 0.001 | 194 | 3.4 |

The peaks at 1.5 keV are below. A peak's place in LAK is the energy that has the same share of the electrons above it.

| Phase | Binding energy (eV) | In LAK (eV) | Height (b/eV per atom) | Made of |
| --- | --- | --- | --- | --- |
| N2 | 0.1 ± <0.1 | 0.1 | 109 | N s 65%, N p 35% |
| N2 | 1.5 ± <0.1 | 1.5 | 79.4 | N p 85%, N s 15% |
| N2 | 3.8 ± 0.2 | 4.0 | 589 | N s 98% |
| N2 | 19.2 ± 0.4 | 19.6 | 891 | N s 98% |

### Xe, a competing phase

In r²SCAN, on a 8×8×8 mesh, the highest filled level is at -4.0806 eV. The settings and the last cycles are below, and then, as a sample of VASP's projections, those of the highest filled band at the first k-point. The atoms are 1 Xe, in that order.

```
ENCUT = 500
ISMEAR = 0
SIGMA = 0.03
METAGGA = R2SCAN
LORBIT = 1
RWIGS = 1.4

       N       E                     dE             d eps       ncg     rms          rms(c)
DAV:   5    -0.238501580798E+02   -0.33711E-05   -0.24260E-06  1328   0.901E-03    0.444E-03
DAV:   6    -0.238501579927E+02    0.87093E-07   -0.15971E-08  1504   0.720E-04
   1 F= -.23850158E+02 E0= -.23850158E+02  d E =-.591433E-11

band     4 # energy   -4.08058200 # occ.  1.99999999
ion      s     py     pz     px    dxy    dyz    dz2    dxz  x2-y2  fy3x2   fxyz   fyz2    fz3   fxz2   fzx2    fx3    tot
    1  0.000  0.119  0.476  0.119  0.000  0.000  0.000  0.000  0.000  0.000  0.000  0.000  0.000  0.000  0.000  0.000  0.713
```

In LAK, on a 8×8×8 mesh, the highest filled level is at -4.0243 eV. The settings and the last cycles are below, and then, as a sample of VASP's projections, those of the highest filled band at the first k-point. The atoms are 1 Xe, in that order.

```
ENCUT = 500
ISMEAR = 0
SIGMA = 0.03
METAGGA = LAK
LORBIT = 1
RWIGS = 1.4

       N       E                     dE             d eps       ncg     rms          rms(c)
DAV:   6     0.361157047076E+02    0.24006E-05   -0.58705E-07  1360   0.501E-03    0.479E-04
DAV:   7     0.361157051123E+02    0.40473E-06   -0.63868E-09  1440   0.618E-04
   1 F= 0.36115705E+02 E0= 0.36115705E+02  d E =-.526687E-19

band     4 # energy   -4.02430690 # occ.  2.00000000
ion      s     py     pz     px    dxy    dyz    dz2    dxz  x2-y2  fy3x2   fxyz   fyz2    fz3   fxz2   fzx2    fx3    tot
    1  0.000  0.118  0.475  0.118  0.000  0.000  0.000  0.000  0.000  0.000  0.000  0.000  0.000  0.000  0.000  0.000  0.711
```

The filled states of r²SCAN, per eV and atom, summed from VASP's projections with a Gaussian of standard deviation 0.15 eV, and the two spectra in barns per eV and atom, are below. Rows with next to no filled states are left out.

| Binding energy (eV) | Xe s | Xe p | At 1.5 keV | At 6 keV |
| --- | --- | --- | --- | --- |
| -0.4 | 0.000 | 0.005 | 150 | 7.17 |
| -0.2 | 0.000 | 0.151 | 650 | 31.1 |
| 0.0 | 0.000 | 1.143 | 1760 | 84.1 |
| 0.2 | 0.001 | 3.023 | 3080 | 148 |
| 0.4 | 0.001 | 3.699 | 3720 | 178 |
| 0.6 | 0.002 | 2.919 | 3360 | 161 |
| 0.8 | 0.003 | 1.903 | 2570 | 123 |
| 1.0 | 0.004 | 1.353 | 2050 | 98.5 |
| 1.2 | 0.005 | 1.587 | 1980 | 95.1 |
| 1.4 | 0.005 | 2.015 | 1880 | 90.4 |
| 1.6 | 0.002 | 1.147 | 1330 | 63.9 |
| 1.8 | 0.000 | 0.252 | 618 | 29.6 |
| 2.0 | 0.000 | 0.019 | 179 | 8.6 |
| 12.0 | 0.008 | 0.000 | 303 | 21 |
| 12.2 | 0.313 | 0.000 | 1180 | 81.6 |
| 12.4 | 2.416 | 0.000 | 2540 | 176 |
| 12.6 | 3.824 | 0.000 | 3070 | 213 |
| 12.8 | 1.468 | 0.000 | 2100 | 146 |
| 13.0 | 0.166 | 0.000 | 826 | 57.3 |
| 13.2 | 0.005 | 0.000 | 188 | 13.1 |

The peaks at 1.5 keV are below. A peak's place in LAK is the energy that has the same share of the electrons above it.

| Phase | Binding energy (eV) | In LAK (eV) | Height (b/eV per atom) | Made of |
| --- | --- | --- | --- | --- |
| Xe | 0.4 ± <0.1 | 0.4 | 3720 | Xe p 100% |
| Xe | 12.6 ± <0.1 | 12.6 | 3070 | Xe s 100% |

### ZrSe2Cl2, a competing phase

In r²SCAN, on a 5×5×4 mesh, the highest filled level is at 3.0337 eV. The settings and the last cycles are below, and then, as a sample of VASP's projections, those of the highest filled band at the first k-point. The atoms are 4 Cl, 4 Se, 2 Zr, in that order.

```
ENCUT = 500
ISMEAR = 0
SIGMA = 0.03
METAGGA = R2SCAN
LORBIT = 1
RWIGS = 1.1 1.2 1.45

       N       E                     dE             d eps       ncg     rms          rms(c)
DAV:   6    -0.145913592378E+03    0.28050E-04   -0.22917E-04  6036   0.862E-02    0.116E-02
DAV:   7    -0.145913592440E+03   -0.62030E-07   -0.16260E-05  3925   0.257E-02
   1 F= -.14591359E+03 E0= -.14591359E+03  d E =-.399091E-36

band    38 # energy    2.90798046 # occ.  2.00000000
ion      s     py     pz     px    dxy    dyz    dz2    dxz  x2-y2  fy3x2   fxyz   fyz2    fz3   fxz2   fzx2    fx3    tot
    1  0.000  0.002  0.002  0.000  0.000  0.000  0.001  0.000  0.000  0.000  0.000  0.000  0.000  0.000  0.000  0.000  0.005
    2  0.000  0.002  0.002  0.000  0.000  0.000  0.001  0.000  0.000  0.000  0.000  0.000  0.000  0.000  0.000  0.000  0.005
    3  0.000  0.000  0.003  0.000  0.000  0.000  0.001  0.000  0.000  0.000  0.000  0.000  0.000  0.000  0.000  0.000  0.004
    4  0.000  0.000  0.003  0.000  0.000  0.000  0.001  0.000  0.000  0.000  0.000  0.000  0.000  0.000  0.000  0.000  0.004
    5  0.000  0.002  0.089  0.003  0.000  0.000  0.000  0.000  0.000  0.000  0.000  0.000  0.000  0.000  0.000  0.000  0.095
    6  0.000  0.002  0.089  0.003  0.000  0.000  0.000  0.000  0.000  0.000  0.000  0.000  0.000  0.000  0.000  0.000  0.095
    7  0.000  0.003  0.052  0.054  0.000  0.000  0.000  0.001  0.001  0.000  0.000  0.000  0.000  0.000  0.000  0.000  0.111
    8  0.000  0.003  0.052  0.054  0.000  0.000  0.000  0.001  0.001  0.000  0.000  0.000  0.000  0.000  0.000  0.000  0.111
    9  0.000  0.001  0.000  0.000  0.000  0.000  0.083  0.009  0.013  0.001  0.000  0.001  0.000  0.000  0.000  0.000  0.109
   10  0.000  0.001  0.000  0.000  0.000  0.000  0.083  0.009  0.013  0.001  0.000  0.001  0.000  0.000  0.000  0.000  0.109
tot    0.001  0.014  0.290  0.115  0.001  0.001  0.168  0.020  0.029  0.002  0.001  0.003  0.001  0.000  0.000  0.000  0.645
```

In LAK, on a 5×5×4 mesh, the highest filled level is at 3.1101 eV. The settings and the last cycles are below, and then, as a sample of VASP's projections, those of the highest filled band at the first k-point. The atoms are 4 Cl, 4 Se, 2 Zr, in that order.

```
ENCUT = 500
ISMEAR = 0
SIGMA = 0.03
METAGGA = LAK
LORBIT = 1
RWIGS = 1.1 1.2 1.45

       N       E                     dE             d eps       ncg     rms          rms(c)
DAV:   8     0.748643000867E+02    0.12695E-04   -0.67087E-05  5789   0.523E-02    0.974E-03
DAV:   9     0.748642967110E+02   -0.33757E-05   -0.20421E-05  3884   0.266E-02
   1 F= 0.74864297E+02 E0= 0.74864297E+02  d E =-.169765E-39

band    38 # energy    2.98495567 # occ.  2.00000000
ion      s     py     pz     px    dxy    dyz    dz2    dxz  x2-y2  fy3x2   fxyz   fyz2    fz3   fxz2   fzx2    fx3    tot
    1  0.000  0.002  0.002  0.000  0.000  0.000  0.001  0.000  0.000  0.000  0.000  0.000  0.000  0.000  0.000  0.000  0.005
    2  0.000  0.002  0.002  0.000  0.000  0.000  0.001  0.000  0.000  0.000  0.000  0.000  0.000  0.000  0.000  0.000  0.005
    3  0.000  0.000  0.002  0.000  0.000  0.000  0.001  0.000  0.000  0.000  0.000  0.000  0.000  0.000  0.000  0.000  0.003
    4  0.000  0.000  0.002  0.000  0.000  0.000  0.001  0.000  0.000  0.000  0.000  0.000  0.000  0.000  0.000  0.000  0.003
    5  0.000  0.002  0.089  0.003  0.000  0.000  0.000  0.000  0.000  0.000  0.000  0.000  0.000  0.000  0.000  0.000  0.095
    6  0.000  0.002  0.089  0.003  0.000  0.000  0.000  0.000  0.000  0.000  0.000  0.000  0.000  0.000  0.000  0.000  0.095
    7  0.000  0.002  0.053  0.053  0.000  0.000  0.000  0.001  0.001  0.000  0.000  0.000  0.000  0.000  0.000  0.000  0.111
    8  0.000  0.002  0.053  0.053  0.000  0.000  0.000  0.001  0.001  0.000  0.000  0.000  0.000  0.000  0.000  0.000  0.111
    9  0.000  0.001  0.000  0.000  0.000  0.000  0.082  0.009  0.014  0.001  0.000  0.001  0.000  0.000  0.000  0.000  0.108
   10  0.000  0.001  0.000  0.000  0.000  0.000  0.082  0.009  0.014  0.001  0.000  0.001  0.000  0.000  0.000  0.000  0.108
tot    0.001  0.013  0.290  0.114  0.001  0.000  0.166  0.020  0.030  0.002  0.001  0.003  0.001  0.000  0.000  0.000  0.643
```

The filled states of r²SCAN, per eV and atom, summed from VASP's projections with a Gaussian of standard deviation 0.15 eV, and the two spectra in barns per eV and atom, are below. Rows with next to no filled states are left out.

| Binding energy (eV) | Cl s | Cl p | Se s | Se p | Se d | Zr s | Zr p | Zr d | Zr f | At 1.5 keV | At 6 keV |
| --- | --- | --- | --- | --- | --- | --- | --- | --- | --- | --- | --- |
| -0.4 | 0.000 | 0.000 | 0.000 | 0.001 | 0.000 | 0.000 | 0.000 | 0.000 | 0.000 | 22.4 | 0.504 |
| -0.2 | 0.000 | 0.002 | 0.000 | 0.024 | 0.000 | 0.000 | 0.000 | 0.009 | 0.000 | 78.9 | 1.78 |
| 0.0 | 0.000 | 0.013 | 0.001 | 0.134 | 0.001 | 0.000 | 0.000 | 0.049 | 0.002 | 161 | 3.61 |
| 0.2 | 0.000 | 0.017 | 0.001 | 0.184 | 0.002 | 0.000 | 0.000 | 0.068 | 0.003 | 203 | 4.57 |
| 0.4 | 0.000 | 0.011 | 0.000 | 0.091 | 0.001 | 0.000 | 0.001 | 0.032 | 0.001 | 207 | 4.66 |
| 0.6 | 0.001 | 0.031 | 0.000 | 0.140 | 0.001 | 0.000 | 0.004 | 0.041 | 0.002 | 250 | 5.61 |
| 0.8 | 0.001 | 0.056 | 0.000 | 0.250 | 0.002 | 0.000 | 0.006 | 0.084 | 0.003 | 316 | 7 |
| 1.0 | 0.001 | 0.061 | 0.000 | 0.232 | 0.002 | 0.001 | 0.003 | 0.096 | 0.003 | 315 | 6.91 |
| 1.2 | 0.000 | 0.039 | 0.001 | 0.121 | 0.001 | 0.000 | 0.002 | 0.048 | 0.002 | 264 | 5.78 |
| 1.4 | 0.000 | 0.062 | 0.003 | 0.122 | 0.002 | 0.000 | 0.004 | 0.031 | 0.002 | 256 | 5.68 |
| 1.6 | 0.000 | 0.110 | 0.005 | 0.196 | 0.003 | 0.000 | 0.007 | 0.044 | 0.003 | 302 | 6.72 |
| 1.8 | 0.001 | 0.142 | 0.003 | 0.203 | 0.004 | 0.001 | 0.008 | 0.033 | 0.003 | 350 | 7.59 |
| 2.0 | 0.001 | 0.209 | 0.003 | 0.190 | 0.004 | 0.001 | 0.009 | 0.025 | 0.003 | 400 | 8.17 |
| 2.2 | 0.001 | 0.419 | 0.004 | 0.183 | 0.004 | 0.002 | 0.010 | 0.031 | 0.004 | 469 | 8.89 |
| 2.4 | 0.002 | 0.567 | 0.006 | 0.183 | 0.005 | 0.002 | 0.011 | 0.042 | 0.004 | 522 | 9.47 |
| 2.6 | 0.002 | 0.524 | 0.007 | 0.172 | 0.005 | 0.002 | 0.010 | 0.046 | 0.004 | 529 | 9.57 |
| 2.8 | 0.003 | 0.469 | 0.009 | 0.171 | 0.005 | 0.002 | 0.008 | 0.050 | 0.004 | 505 | 9.42 |
| 3.0 | 0.002 | 0.374 | 0.013 | 0.176 | 0.004 | 0.002 | 0.007 | 0.047 | 0.003 | 470 | 9.28 |
| 3.2 | 0.002 | 0.276 | 0.017 | 0.191 | 0.005 | 0.002 | 0.008 | 0.045 | 0.003 | 435 | 9 |
| 3.4 | 0.002 | 0.241 | 0.012 | 0.170 | 0.005 | 0.002 | 0.009 | 0.047 | 0.002 | 408 | 8.52 |
| 3.6 | 0.002 | 0.251 | 0.009 | 0.147 | 0.004 | 0.002 | 0.012 | 0.048 | 0.002 | 414 | 8.38 |
| 3.8 | 0.002 | 0.382 | 0.011 | 0.163 | 0.004 | 0.004 | 0.017 | 0.066 | 0.003 | 449 | 8.72 |
| 4.0 | 0.003 | 0.422 | 0.010 | 0.143 | 0.003 | 0.004 | 0.017 | 0.073 | 0.003 | 467 | 8.75 |
| 4.2 | 0.004 | 0.418 | 0.009 | 0.112 | 0.003 | 0.005 | 0.016 | 0.072 | 0.002 | 459 | 8.39 |
| 4.4 | 0.006 | 0.447 | 0.008 | 0.098 | 0.002 | 0.009 | 0.015 | 0.072 | 0.002 | 447 | 8.24 |
| 4.6 | 0.007 | 0.422 | 0.008 | 0.110 | 0.002 | 0.017 | 0.011 | 0.062 | 0.001 | 430 | 8.37 |
| 4.8 | 0.006 | 0.316 | 0.008 | 0.131 | 0.003 | 0.023 | 0.006 | 0.044 | 0.001 | 394 | 8.32 |
| 5.0 | 0.003 | 0.218 | 0.009 | 0.143 | 0.003 | 0.023 | 0.003 | 0.033 | 0.001 | 337 | 7.62 |
| 5.2 | 0.001 | 0.168 | 0.007 | 0.128 | 0.002 | 0.019 | 0.002 | 0.028 | 0.001 | 251 | 5.87 |
| 5.4 | 0.000 | 0.070 | 0.002 | 0.050 | 0.001 | 0.009 | 0.001 | 0.010 | 0.000 | 141 | 3.34 |
| 5.6 | 0.000 | 0.010 | 0.000 | 0.006 | 0.000 | 0.002 | 0.000 | 0.001 | 0.000 | 52.9 | 1.26 |
| 5.8 | 0.000 | 0.000 | 0.000 | 0.000 | 0.000 | 0.000 | 0.000 | 0.000 | 0.000 | 12.4 | 0.296 |
| 10.6 | 0.000 | 0.000 | 0.019 | 0.000 | 0.000 | 0.000 | 0.000 | 0.000 | 0.000 | 88.5 | 5.17 |
| 10.8 | 0.000 | 0.000 | 0.155 | 0.002 | 0.001 | 0.000 | 0.000 | 0.002 | 0.000 | 215 | 12.6 |
| 11.0 | 0.000 | 0.000 | 0.315 | 0.005 | 0.001 | 0.000 | 0.001 | 0.005 | 0.001 | 330 | 19.2 |
| 11.2 | 0.000 | 0.000 | 0.259 | 0.005 | 0.001 | 0.000 | 0.001 | 0.004 | 0.001 | 370 | 21.5 |
| 11.4 | 0.001 | 0.001 | 0.280 | 0.007 | 0.001 | 0.000 | 0.001 | 0.004 | 0.001 | 356 | 20.7 |
| 11.6 | 0.001 | 0.001 | 0.261 | 0.007 | 0.001 | 0.000 | 0.002 | 0.004 | 0.000 | 283 | 16.4 |
| 11.8 | 0.000 | 0.000 | 0.075 | 0.002 | 0.000 | 0.000 | 0.001 | 0.001 | 0.000 | 155 | 8.95 |
| 12.0 | 0.000 | 0.000 | 0.005 | 0.000 | 0.000 | 0.000 | 0.000 | 0.000 | 0.000 | 51.4 | 2.97 |
| 14.0 | 0.000 | 0.000 | 0.003 | 0.000 | 0.000 | 0.000 | 0.000 | 0.000 | 0.000 | 57.3 | 3.22 |
| 14.2 | 0.001 | 0.000 | 0.064 | 0.004 | 0.001 | 0.000 | 0.001 | 0.001 | 0.000 | 202 | 11.3 |
| 14.4 | 0.008 | 0.000 | 0.328 | 0.021 | 0.003 | 0.001 | 0.007 | 0.005 | 0.000 | 420 | 23.5 |
| 14.6 | 0.024 | 0.000 | 0.497 | 0.030 | 0.004 | 0.003 | 0.011 | 0.006 | 0.001 | 528 | 29.4 |
| 14.8 | 0.018 | 0.000 | 0.276 | 0.016 | 0.002 | 0.003 | 0.006 | 0.002 | 0.000 | 434 | 23.5 |
| 15.0 | 0.023 | 0.000 | 0.051 | 0.003 | 0.000 | 0.001 | 0.001 | 0.001 | 0.000 | 371 | 16.9 |
| 15.2 | 0.268 | 0.000 | 0.003 | 0.000 | 0.000 | 0.000 | 0.002 | 0.004 | 0.001 | 601 | 22.6 |
| 15.4 | 0.876 | 0.001 | 0.003 | 0.000 | 0.000 | 0.001 | 0.008 | 0.010 | 0.002 | 961 | 34.7 |
| 15.6 | 0.868 | 0.002 | 0.006 | 0.000 | 0.000 | 0.002 | 0.010 | 0.009 | 0.001 | 1040 | 37.4 |
| 15.8 | 0.471 | 0.002 | 0.011 | 0.001 | 0.000 | 0.005 | 0.005 | 0.003 | 0.000 | 785 | 28.6 |
| 16.0 | 0.299 | 0.001 | 0.014 | 0.001 | 0.000 | 0.005 | 0.003 | 0.001 | 0.000 | 469 | 17.2 |
| 16.2 | 0.089 | 0.000 | 0.006 | 0.000 | 0.000 | 0.002 | 0.001 | 0.000 | 0.000 | 218 | 8.09 |
| 16.4 | 0.007 | 0.000 | 0.001 | 0.000 | 0.000 | 0.000 | 0.000 | 0.000 | 0.000 | 69.6 | 2.6 |
| 27.6 | 0.000 | 0.000 | 0.000 | 0.000 | 0.000 | 0.000 | 0.001 | 0.000 | 0.000 | 144 | 4.75 |
| 27.8 | 0.000 | 0.000 | 0.000 | 0.000 | 0.000 | 0.000 | 0.043 | 0.000 | 0.000 | 740 | 24.5 |
| 28.0 | 0.001 | 0.000 | 0.000 | 0.000 | 0.000 | 0.000 | 0.652 | 0.000 | 0.000 | 2170 | 71.7 |
| 28.2 | 0.003 | 0.002 | 0.001 | 0.001 | 0.000 | 0.000 | 2.249 | 0.000 | 0.000 | 3650 | 121 |
| 28.4 | 0.003 | 0.002 | 0.002 | 0.001 | 0.000 | 0.000 | 2.086 | 0.000 | 0.000 | 3560 | 118 |
| 28.6 | 0.001 | 0.000 | 0.001 | 0.001 | 0.000 | 0.000 | 0.575 | 0.000 | 0.000 | 2030 | 67.2 |
| 28.8 | 0.000 | 0.000 | 0.000 | 0.000 | 0.000 | 0.000 | 0.043 | 0.000 | 0.000 | 677 | 22.4 |
| 29.0 | 0.000 | 0.000 | 0.000 | 0.000 | 0.000 | 0.000 | 0.001 | 0.000 | 0.000 | 132 | 4.36 |

The peaks at 1.5 keV are below. A peak's place in LAK is the energy that has the same share of the electrons above it.

| Phase | Binding energy (eV) | In LAK (eV) | Height (b/eV per atom) | Made of |
| --- | --- | --- | --- | --- |
| ZrSe2Cl2 | 0.9 ± <0.1 | 0.9 | 326 | Se p 73%, Zr d 16% |
| ZrSe2Cl2 | 2.5 ± <0.1 | 2.5 | 531 | Cl p 50%, Se p 39% |
| ZrSe2Cl2 | 4.0 ± <0.1 | 4.0 | 467 | Cl p 45%, Se p 34%, Zr d 11% |
| ZrSe2Cl2 | 11.2 ± 0.1 | 11.1 | 370 | Se s 97% |
| ZrSe2Cl2 | 14.6 ± <0.1 | 14.6 | 528 | Se s 87% |
| ZrSe2Cl2 | 15.5 ± 0.3 | 15.8 | 1050 | Cl s 97% |
| ZrSe2Cl2 | 28.3 ± 0.3 | 28.6 | 3860 | Zr p 100% |

### ZrCl4, a competing phase

In r²SCAN, on a 5×5×4 mesh, the highest filled level is at 0.3267 eV. The settings and the last cycles are below, and then, as a sample of VASP's projections, those of the highest filled band at the first k-point. The atoms are 8 Cl, 2 Zr, in that order.

```
ENCUT = 500
ISMEAR = 0
SIGMA = 0.03
METAGGA = R2SCAN
LORBIT = 1
RWIGS = 1.1 1.45

       N       E                     dE             d eps       ncg     rms          rms(c)
DAV:   6    -0.118304731183E+03    0.15617E-04   -0.23702E-04  4698   0.721E-02    0.215E-02
DAV:   7    -0.118304726633E+03    0.45499E-05   -0.11853E-05  2964   0.297E-02
   1 F= -.11830473E+03 E0= -.11830473E+03  d E =-.147169E-13

band    40 # energy    0.32671408 # occ.  2.00000000
ion      s     py     pz     px    dxy    dyz    dz2    dxz  x2-y2  fy3x2   fxyz   fyz2    fz3   fxz2   fzx2    fx3    tot
    1  0.000  0.053  0.080  0.008  0.000  0.000  0.000  0.000  0.000  0.000  0.000  0.000  0.000  0.000  0.000  0.000  0.141
    2  0.000  0.026  0.000  0.000  0.000  0.000  0.000  0.000  0.000  0.000  0.000  0.000  0.000  0.000  0.000  0.000  0.026
    3  0.000  0.026  0.000  0.000  0.000  0.000  0.000  0.000  0.000  0.000  0.000  0.000  0.000  0.000  0.000  0.000  0.026
    4  0.000  0.053  0.080  0.008  0.000  0.000  0.000  0.000  0.000  0.000  0.000  0.000  0.000  0.000  0.000  0.000  0.141
    5  0.000  0.026  0.000  0.000  0.000  0.000  0.000  0.000  0.000  0.000  0.000  0.000  0.000  0.000  0.000  0.000  0.026
    6  0.000  0.053  0.080  0.008  0.000  0.000  0.000  0.000  0.000  0.000  0.000  0.000  0.000  0.000  0.000  0.000  0.141
    7  0.000  0.053  0.080  0.008  0.000  0.000  0.000  0.000  0.000  0.000  0.000  0.000  0.000  0.000  0.000  0.000  0.141
    8  0.000  0.026  0.000  0.000  0.000  0.000  0.000  0.000  0.000  0.000  0.000  0.000  0.000  0.000  0.000  0.000  0.026
    9  0.000  0.000  0.000  0.000  0.001  0.000  0.000  0.000  0.000  0.000  0.000  0.000  0.001  0.001  0.001  0.002  0.005
   10  0.000  0.000  0.000  0.000  0.001  0.000  0.000  0.000  0.000  0.000  0.000  0.000  0.001  0.001  0.001  0.002  0.005
tot    0.000  0.316  0.321  0.034  0.001  0.001  0.000  0.000  0.000  0.000  0.000  0.000  0.002  0.001  0.001  0.003  0.681
```

In LAK, on a 5×5×4 mesh, the highest filled level is at 0.2895 eV. The settings and the last cycles are below, and then, as a sample of VASP's projections, those of the highest filled band at the first k-point. The atoms are 8 Cl, 2 Zr, in that order.

```
ENCUT = 500
ISMEAR = 0
SIGMA = 0.03
METAGGA = LAK
LORBIT = 1
RWIGS = 1.1 1.45

       N       E                     dE             d eps       ncg     rms          rms(c)
DAV:   7     0.115403660664E+02   -0.13639E-04   -0.76188E-05  4804   0.482E-02    0.176E-02
DAV:   8     0.115403747040E+02    0.86377E-05   -0.10960E-05  2972   0.281E-02
   1 F= 0.11540375E+02 E0= 0.11540375E+02  d E =-.105781E-23

band    40 # energy    0.28948850 # occ.  2.00000000
ion      s     py     pz     px    dxy    dyz    dz2    dxz  x2-y2  fy3x2   fxyz   fyz2    fz3   fxz2   fzx2    fx3    tot
    1  0.000  0.054  0.079  0.008  0.000  0.000  0.000  0.000  0.000  0.000  0.000  0.000  0.000  0.000  0.000  0.000  0.141
    2  0.000  0.026  0.001  0.000  0.000  0.000  0.000  0.000  0.000  0.000  0.000  0.000  0.000  0.000  0.000  0.000  0.026
    3  0.000  0.026  0.001  0.000  0.000  0.000  0.000  0.000  0.000  0.000  0.000  0.000  0.000  0.000  0.000  0.000  0.026
    4  0.000  0.054  0.079  0.008  0.000  0.000  0.000  0.000  0.000  0.000  0.000  0.000  0.000  0.000  0.000  0.000  0.141
    5  0.000  0.026  0.001  0.000  0.000  0.000  0.000  0.000  0.000  0.000  0.000  0.000  0.000  0.000  0.000  0.000  0.026
    6  0.000  0.054  0.079  0.008  0.000  0.000  0.000  0.000  0.000  0.000  0.000  0.000  0.000  0.000  0.000  0.000  0.141
    7  0.000  0.054  0.079  0.008  0.000  0.000  0.000  0.000  0.000  0.000  0.000  0.000  0.000  0.000  0.000  0.000  0.141
    8  0.000  0.026  0.001  0.000  0.000  0.000  0.000  0.000  0.000  0.000  0.000  0.000  0.000  0.000  0.000  0.000  0.026
    9  0.000  0.000  0.000  0.000  0.001  0.000  0.000  0.000  0.000  0.000  0.000  0.000  0.001  0.001  0.001  0.002  0.005
   10  0.000  0.000  0.000  0.000  0.001  0.000  0.000  0.000  0.000  0.000  0.000  0.000  0.001  0.001  0.001  0.002  0.005
tot    0.000  0.319  0.317  0.033  0.001  0.001  0.000  0.000  0.000  0.000  0.000  0.000  0.001  0.001  0.001  0.003  0.679
```

The filled states of r²SCAN, per eV and atom, summed from VASP's projections with a Gaussian of standard deviation 0.15 eV, and the two spectra in barns per eV and atom, are below. Rows with next to no filled states are left out.

| Binding energy (eV) | Cl s | Cl p | Cl d | Zr s | Zr p | Zr d | Zr f | At 1.5 keV | At 6 keV |
| --- | --- | --- | --- | --- | --- | --- | --- | --- | --- |
| -0.4 | 0.000 | 0.001 | 0.000 | 0.000 | 0.000 | 0.000 | 0.000 | 21.2 | 0.224 |
| -0.2 | 0.000 | 0.045 | 0.000 | 0.000 | 0.000 | 0.000 | 0.000 | 95.1 | 1.01 |
| 0.0 | 0.000 | 0.378 | 0.000 | 0.000 | 0.001 | 0.004 | 0.003 | 261 | 2.77 |
| 0.2 | 0.001 | 1.014 | 0.001 | 0.001 | 0.004 | 0.018 | 0.009 | 463 | 4.94 |
| 0.4 | 0.002 | 1.210 | 0.002 | 0.001 | 0.006 | 0.033 | 0.012 | 575 | 6.2 |
| 0.6 | 0.002 | 0.962 | 0.002 | 0.001 | 0.007 | 0.036 | 0.010 | 585 | 6.44 |
| 0.8 | 0.003 | 0.932 | 0.002 | 0.002 | 0.013 | 0.045 | 0.010 | 596 | 6.78 |
| 1.0 | 0.005 | 1.161 | 0.003 | 0.003 | 0.021 | 0.064 | 0.012 | 624 | 7.35 |
| 1.2 | 0.006 | 1.008 | 0.003 | 0.005 | 0.023 | 0.067 | 0.010 | 603 | 7.37 |
| 1.4 | 0.007 | 0.796 | 0.003 | 0.007 | 0.023 | 0.065 | 0.007 | 544 | 6.91 |
| 1.6 | 0.008 | 0.727 | 0.003 | 0.008 | 0.024 | 0.069 | 0.006 | 500 | 6.53 |
| 1.8 | 0.008 | 0.697 | 0.003 | 0.008 | 0.024 | 0.079 | 0.005 | 477 | 6.27 |
| 2.0 | 0.008 | 0.669 | 0.003 | 0.008 | 0.021 | 0.095 | 0.004 | 449 | 5.87 |
| 2.2 | 0.007 | 0.546 | 0.003 | 0.007 | 0.015 | 0.091 | 0.002 | 416 | 5.36 |
| 2.4 | 0.007 | 0.527 | 0.003 | 0.008 | 0.012 | 0.100 | 0.002 | 403 | 5.13 |
| 2.6 | 0.007 | 0.572 | 0.004 | 0.009 | 0.012 | 0.118 | 0.002 | 417 | 5.3 |
| 2.8 | 0.008 | 0.582 | 0.004 | 0.010 | 0.012 | 0.120 | 0.002 | 439 | 5.68 |
| 3.0 | 0.009 | 0.664 | 0.005 | 0.017 | 0.010 | 0.140 | 0.001 | 437 | 5.94 |
| 3.2 | 0.009 | 0.560 | 0.004 | 0.030 | 0.005 | 0.096 | 0.001 | 367 | 5.4 |
| 3.4 | 0.006 | 0.317 | 0.002 | 0.027 | 0.002 | 0.037 | 0.000 | 236 | 3.78 |
| 3.6 | 0.001 | 0.079 | 0.000 | 0.008 | 0.001 | 0.007 | 0.000 | 107 | 1.83 |
| 3.8 | 0.000 | 0.006 | 0.000 | 0.001 | 0.000 | 0.000 | 0.000 | 31.6 | 0.568 |
| 12.8 | 0.015 | 0.000 | 0.000 | 0.000 | 0.000 | 0.000 | 0.000 | 231 | 8.26 |
| 13.0 | 0.297 | 0.001 | 0.000 | 0.001 | 0.006 | 0.006 | 0.001 | 713 | 25.5 |
| 13.2 | 1.196 | 0.003 | 0.000 | 0.005 | 0.025 | 0.021 | 0.004 | 1250 | 44.9 |
| 13.4 | 1.134 | 0.003 | 0.000 | 0.007 | 0.023 | 0.018 | 0.004 | 1330 | 47.7 |
| 13.6 | 0.404 | 0.001 | 0.000 | 0.002 | 0.007 | 0.005 | 0.002 | 1100 | 39.5 |
| 13.8 | 0.705 | 0.002 | 0.000 | 0.001 | 0.009 | 0.010 | 0.002 | 1100 | 39.4 |
| 14.0 | 1.085 | 0.003 | 0.000 | 0.003 | 0.012 | 0.016 | 0.002 | 1160 | 41.4 |
| 14.2 | 0.578 | 0.002 | 0.000 | 0.005 | 0.005 | 0.007 | 0.001 | 920 | 33.1 |
| 14.4 | 0.346 | 0.002 | 0.000 | 0.007 | 0.002 | 0.002 | 0.000 | 558 | 20.1 |
| 14.6 | 0.144 | 0.001 | 0.000 | 0.003 | 0.001 | 0.000 | 0.000 | 272 | 9.85 |
| 14.8 | 0.017 | 0.000 | 0.000 | 0.000 | 0.000 | 0.000 | 0.000 | 96.4 | 3.5 |
| 26.6 | 0.000 | 0.000 | 0.000 | 0.000 | 0.026 | 0.000 | 0.000 | 775 | 25.6 |
| 26.8 | 0.003 | 0.002 | 0.001 | 0.000 | 0.633 | 0.000 | 0.000 | 2380 | 78.6 |
| 27.0 | 0.013 | 0.008 | 0.002 | 0.000 | 2.689 | 0.000 | 0.000 | 3960 | 131 |
| 27.2 | 0.010 | 0.006 | 0.001 | 0.000 | 2.012 | 0.000 | 0.000 | 3570 | 118 |
| 27.4 | 0.001 | 0.001 | 0.000 | 0.000 | 0.266 | 0.000 | 0.000 | 1750 | 57.9 |
| 27.6 | 0.000 | 0.000 | 0.000 | 0.000 | 0.006 | 0.000 | 0.000 | 466 | 15.4 |

The peaks at 1.5 keV are below. A peak's place in LAK is the energy that has the same share of the electrons above it.

| Phase | Binding energy (eV) | In LAK (eV) | Height (b/eV per atom) | Made of |
| --- | --- | --- | --- | --- |
| ZrCl4 | 1.0 ± <0.1 | 1.0 | 624 | Cl p 87% |
| ZrCl4 | 2.9 ± <0.1 | 2.9 | 444 | Cl p 71%, Zr d 19% |
| ZrCl4 | 13.3 ± 0.2 | 13.5 | 1360 | Cl s 97% |
| ZrCl4 | 14.0 ± 0.2 | 14.2 | 1160 | Cl s 98% |
| ZrCl4 | 27.1 ± 0.3 | 27.4 | 4060 | Zr p 100% |

### ZrNCl, a competing phase

In r²SCAN, on a 9×9×3 mesh, the highest filled level is at 5.4173 eV. The settings and the last cycles are below, and then, as a sample of VASP's projections, those of the highest filled band at the first k-point. The atoms are 2 N, 2 Cl, 2 Zr, in that order.

```
ENCUT = 500
ISMEAR = 0
SIGMA = 0.03
METAGGA = R2SCAN
LORBIT = 1
RWIGS = 0.85 1.1 1.45

       N       E                     dE             d eps       ncg     rms          rms(c)
DAV:   8    -0.922816045539E+02   -0.25255E-05   -0.12517E-04  4822   0.743E-02    0.152E-02
DAV:   9    -0.922816102387E+02   -0.56847E-05   -0.32218E-05  4281   0.382E-02
   1 F= -.92281610E+02 E0= -.92281610E+02  d E =-.186923E-36

band    24 # energy    5.41730095 # occ.  2.00000000
ion      s     py     pz     px    dxy    dyz    dz2    dxz  x2-y2  fy3x2   fxyz   fyz2    fz3   fxz2   fzx2    fx3    tot
    1  0.000  0.000  0.235  0.000  0.000  0.000  0.000  0.000  0.000  0.000  0.000  0.000  0.000  0.000  0.000  0.000  0.235
    2  0.000  0.000  0.235  0.000  0.000  0.000  0.000  0.000  0.000  0.000  0.000  0.000  0.000  0.000  0.000  0.000  0.235
    3  0.003  0.000  0.071  0.000  0.000  0.000  0.000  0.000  0.000  0.000  0.000  0.000  0.000  0.000  0.000  0.000  0.075
    4  0.003  0.000  0.071  0.000  0.000  0.000  0.000  0.000  0.000  0.000  0.000  0.000  0.000  0.000  0.000  0.000  0.075
    5  0.015  0.000  0.003  0.000  0.000  0.000  0.015  0.000  0.000  0.006  0.000  0.000  0.008  0.000  0.000  0.000  0.047
    6  0.015  0.000  0.003  0.000  0.000  0.000  0.015  0.000  0.000  0.006  0.000  0.000  0.008  0.000  0.000  0.000  0.047
tot    0.036  0.000  0.617  0.000  0.000  0.000  0.031  0.000  0.000  0.012  0.000  0.000  0.016  0.000  0.000  0.000  0.712
```

In LAK, on a 9×9×3 mesh, the highest filled level is at 5.5203 eV. The settings and the last cycles are below, and then, as a sample of VASP's projections, those of the highest filled band at the first k-point. The atoms are 2 N, 2 Cl, 2 Zr, in that order.

```
ENCUT = 500
ISMEAR = 0
SIGMA = 0.03
METAGGA = LAK
LORBIT = 1
RWIGS = 0.85 1.1 1.45

       N       E                     dE             d eps       ncg     rms          rms(c)
DAV:   9    -0.203952962698E+00   -0.93654E-05   -0.55668E-05  4741   0.465E-02    0.110E-02
DAV:  10    -0.203949275742E+00    0.36870E-05   -0.23080E-05  4262   0.417E-02
   1 F= -.20394928E+00 E0= -.20394928E+00  d E =-.610988E-13

band    24 # energy    5.52034147 # occ.  2.00000000
ion      s     py     pz     px    dxy    dyz    dz2    dxz  x2-y2  fy3x2   fxyz   fyz2    fz3   fxz2   fzx2    fx3    tot
    1  0.000  0.000  0.238  0.000  0.000  0.000  0.000  0.000  0.000  0.000  0.000  0.000  0.000  0.000  0.000  0.000  0.238
    2  0.000  0.000  0.238  0.000  0.000  0.000  0.000  0.000  0.000  0.000  0.000  0.000  0.000  0.000  0.000  0.000  0.238
    3  0.002  0.000  0.067  0.000  0.000  0.000  0.000  0.000  0.000  0.000  0.000  0.000  0.000  0.000  0.000  0.000  0.070
    4  0.002  0.000  0.067  0.000  0.000  0.000  0.000  0.000  0.000  0.000  0.000  0.000  0.000  0.000  0.000  0.000  0.070
    5  0.015  0.000  0.003  0.000  0.000  0.000  0.015  0.000  0.000  0.006  0.000  0.000  0.008  0.000  0.000  0.000  0.047
    6  0.015  0.000  0.003  0.000  0.000  0.000  0.015  0.000  0.000  0.006  0.000  0.000  0.008  0.000  0.000  0.000  0.047
tot    0.036  0.000  0.615  0.000  0.000  0.000  0.031  0.000  0.000  0.012  0.000  0.000  0.017  0.000  0.000  0.000  0.710
```

The filled states of r²SCAN, per eV and atom, summed from VASP's projections with a Gaussian of standard deviation 0.15 eV, and the two spectra in barns per eV and atom, are below. Rows with next to no filled states are left out.

| Binding energy (eV) | N s | N p | Cl s | Cl p | Zr s | Zr p | Zr d | Zr f | At 1.5 keV | At 6 keV |
| --- | --- | --- | --- | --- | --- | --- | --- | --- | --- | --- |
| -0.2 | 0.000 | 0.002 | 0.000 | 0.000 | 0.000 | 0.000 | 0.000 | 0.000 | 3.16 | 0.0606 |
| 0.0 | 0.000 | 0.014 | 0.000 | 0.004 | 0.001 | 0.000 | 0.002 | 0.001 | 11.3 | 0.21 |
| 0.2 | 0.000 | 0.050 | 0.001 | 0.014 | 0.002 | 0.002 | 0.008 | 0.003 | 29.8 | 0.531 |
| 0.4 | 0.000 | 0.121 | 0.000 | 0.029 | 0.003 | 0.008 | 0.026 | 0.006 | 59.5 | 1.02 |
| 0.6 | 0.000 | 0.216 | 0.000 | 0.052 | 0.005 | 0.015 | 0.053 | 0.011 | 89.8 | 1.48 |
| 0.8 | 0.000 | 0.251 | 0.000 | 0.063 | 0.005 | 0.016 | 0.070 | 0.014 | 103 | 1.61 |
| 1.0 | 0.000 | 0.172 | 0.000 | 0.035 | 0.002 | 0.010 | 0.058 | 0.010 | 102 | 1.48 |
| 1.2 | 0.000 | 0.164 | 0.000 | 0.037 | 0.001 | 0.009 | 0.069 | 0.009 | 117 | 1.61 |
| 1.4 | 0.001 | 0.201 | 0.000 | 0.109 | 0.005 | 0.011 | 0.084 | 0.013 | 169 | 2.28 |
| 1.6 | 0.001 | 0.258 | 0.000 | 0.279 | 0.009 | 0.016 | 0.103 | 0.019 | 235 | 3.16 |
| 1.8 | 0.001 | 0.243 | 0.001 | 0.338 | 0.009 | 0.017 | 0.102 | 0.019 | 275 | 3.65 |
| 2.0 | 0.002 | 0.202 | 0.001 | 0.315 | 0.007 | 0.014 | 0.099 | 0.016 | 287 | 3.77 |
| 2.2 | 0.002 | 0.197 | 0.001 | 0.339 | 0.006 | 0.017 | 0.106 | 0.015 | 294 | 3.89 |
| 2.4 | 0.002 | 0.202 | 0.001 | 0.360 | 0.009 | 0.023 | 0.097 | 0.015 | 289 | 3.89 |
| 2.6 | 0.002 | 0.128 | 0.001 | 0.326 | 0.007 | 0.017 | 0.068 | 0.010 | 266 | 3.57 |
| 2.8 | 0.002 | 0.069 | 0.001 | 0.296 | 0.004 | 0.010 | 0.058 | 0.005 | 249 | 3.28 |
| 3.0 | 0.002 | 0.083 | 0.002 | 0.285 | 0.006 | 0.010 | 0.073 | 0.005 | 271 | 3.6 |
| 3.2 | 0.004 | 0.142 | 0.004 | 0.401 | 0.012 | 0.017 | 0.124 | 0.007 | 326 | 4.42 |
| 3.4 | 0.003 | 0.182 | 0.005 | 0.397 | 0.011 | 0.021 | 0.168 | 0.006 | 369 | 5.13 |
| 3.6 | 0.002 | 0.205 | 0.005 | 0.335 | 0.011 | 0.028 | 0.173 | 0.006 | 393 | 5.69 |
| 3.8 | 0.003 | 0.266 | 0.007 | 0.384 | 0.016 | 0.046 | 0.198 | 0.006 | 401 | 6.05 |
| 4.0 | 0.002 | 0.229 | 0.006 | 0.313 | 0.014 | 0.039 | 0.172 | 0.004 | 372 | 5.69 |
| 4.2 | 0.002 | 0.158 | 0.004 | 0.288 | 0.011 | 0.026 | 0.135 | 0.003 | 313 | 4.8 |
| 4.4 | 0.001 | 0.112 | 0.003 | 0.251 | 0.014 | 0.017 | 0.097 | 0.002 | 249 | 3.95 |
| 4.6 | 0.001 | 0.096 | 0.003 | 0.154 | 0.020 | 0.007 | 0.074 | 0.002 | 189 | 3.3 |
| 4.8 | 0.001 | 0.092 | 0.003 | 0.114 | 0.025 | 0.004 | 0.063 | 0.002 | 138 | 2.7 |
| 5.0 | 0.000 | 0.059 | 0.001 | 0.064 | 0.019 | 0.003 | 0.035 | 0.001 | 91.5 | 1.96 |
| 5.2 | 0.000 | 0.030 | 0.000 | 0.033 | 0.011 | 0.001 | 0.017 | 0.001 | 50.6 | 1.15 |
| 5.4 | 0.000 | 0.009 | 0.000 | 0.010 | 0.003 | 0.000 | 0.005 | 0.000 | 21.8 | 0.515 |
| 5.6 | 0.000 | 0.001 | 0.000 | 0.001 | 0.000 | 0.000 | 0.000 | 0.000 | 6.61 | 0.158 |
| 12.8 | 0.011 | 0.000 | 0.000 | 0.000 | 0.000 | 0.001 | 0.002 | 0.000 | 80.3 | 1.59 |
| 13.0 | 0.161 | 0.000 | 0.000 | 0.000 | 0.001 | 0.018 | 0.022 | 0.003 | 238 | 4.77 |
| 13.2 | 0.528 | 0.000 | 0.003 | 0.000 | 0.006 | 0.056 | 0.069 | 0.011 | 425 | 8.67 |
| 13.4 | 0.582 | 0.001 | 0.009 | 0.000 | 0.017 | 0.059 | 0.068 | 0.013 | 487 | 10.3 |
| 13.6 | 0.362 | 0.001 | 0.015 | 0.000 | 0.020 | 0.036 | 0.033 | 0.008 | 393 | 8.71 |
| 13.8 | 0.187 | 0.000 | 0.020 | 0.000 | 0.016 | 0.020 | 0.010 | 0.004 | 243 | 5.76 |
| 14.0 | 0.069 | 0.000 | 0.012 | 0.000 | 0.007 | 0.007 | 0.002 | 0.002 | 118 | 2.97 |
| 14.2 | 0.009 | 0.000 | 0.002 | 0.000 | 0.001 | 0.001 | 0.000 | 0.000 | 42.3 | 1.11 |
| 14.6 | 0.000 | 0.000 | 0.001 | 0.000 | 0.000 | 0.000 | 0.000 | 0.000 | 72.9 | 2.6 |
| 14.8 | 0.000 | 0.000 | 0.058 | 0.000 | 0.000 | 0.000 | 0.001 | 0.000 | 293 | 10.5 |
| 15.0 | 0.002 | 0.000 | 0.489 | 0.001 | 0.001 | 0.004 | 0.005 | 0.001 | 686 | 24.6 |
| 15.2 | 0.006 | 0.000 | 0.931 | 0.003 | 0.004 | 0.008 | 0.008 | 0.001 | 947 | 34 |
| 15.4 | 0.010 | 0.000 | 0.591 | 0.002 | 0.006 | 0.006 | 0.003 | 0.001 | 811 | 29.1 |
| 15.6 | 0.010 | 0.000 | 0.241 | 0.001 | 0.005 | 0.003 | 0.001 | 0.000 | 468 | 16.8 |
| 15.8 | 0.005 | 0.000 | 0.074 | 0.000 | 0.002 | 0.001 | 0.000 | 0.000 | 196 | 7.04 |
| 16.0 | 0.001 | 0.000 | 0.011 | 0.000 | 0.000 | 0.000 | 0.000 | 0.000 | 60.9 | 2.19 |
| 16.2 | 0.000 | 0.000 | 0.000 | 0.000 | 0.000 | 0.000 | 0.000 | 0.000 | 13.3 | 0.477 |
| 26.6 | 0.000 | 0.000 | 0.000 | 0.000 | 0.000 | 0.004 | 0.000 | 0.000 | 363 | 12 |
| 26.8 | 0.000 | 0.001 | 0.000 | 0.000 | 0.000 | 0.179 | 0.000 | 0.000 | 1510 | 50.1 |
| 27.0 | 0.000 | 0.005 | 0.001 | 0.000 | 0.000 | 1.587 | 0.000 | 0.000 | 3620 | 120 |
| 27.2 | 0.003 | 0.012 | 0.001 | 0.001 | 0.000 | 3.162 | 0.000 | 0.000 | 5210 | 172 |
| 27.4 | 0.013 | 0.009 | 0.001 | 0.001 | 0.000 | 2.176 | 0.000 | 0.000 | 4930 | 163 |
| 27.6 | 0.028 | 0.003 | 0.001 | 0.000 | 0.000 | 1.585 | 0.001 | 0.000 | 3450 | 114 |
| 27.8 | 0.013 | 0.001 | 0.000 | 0.000 | 0.000 | 0.597 | 0.000 | 0.000 | 1800 | 59.5 |
| 28.0 | 0.001 | 0.000 | 0.000 | 0.000 | 0.000 | 0.047 | 0.000 | 0.000 | 628 | 20.7 |
| 28.2 | 0.000 | 0.000 | 0.000 | 0.000 | 0.000 | 0.001 | 0.000 | 0.000 | 131 | 4.31 |

The peaks at 1.5 keV are below. A peak's place in LAK is the energy that has the same share of the electrons above it.

| Phase | Binding energy (eV) | In LAK (eV) | Height (b/eV per atom) | Made of |
| --- | --- | --- | --- | --- |
| ZrNCl | 2.3 ± <0.1 | 2.3 | 294 | Cl p 61%, Zr d 23% |
| ZrNCl | 3.8 ± <0.1 | 3.8 | 401 | Cl p 46%, Zr d 32%, Zr p 14% |
| ZrNCl | 13.4 ± 0.4 | 13.8 | 487 | N s 72%, Zr p 15% |
| ZrNCl | 15.2 ± 0.3 | 15.5 | 947 | Cl s 98% |
| ZrNCl | 27.3 ± 0.3 | 27.6 | 5300 | Zr p 100% |

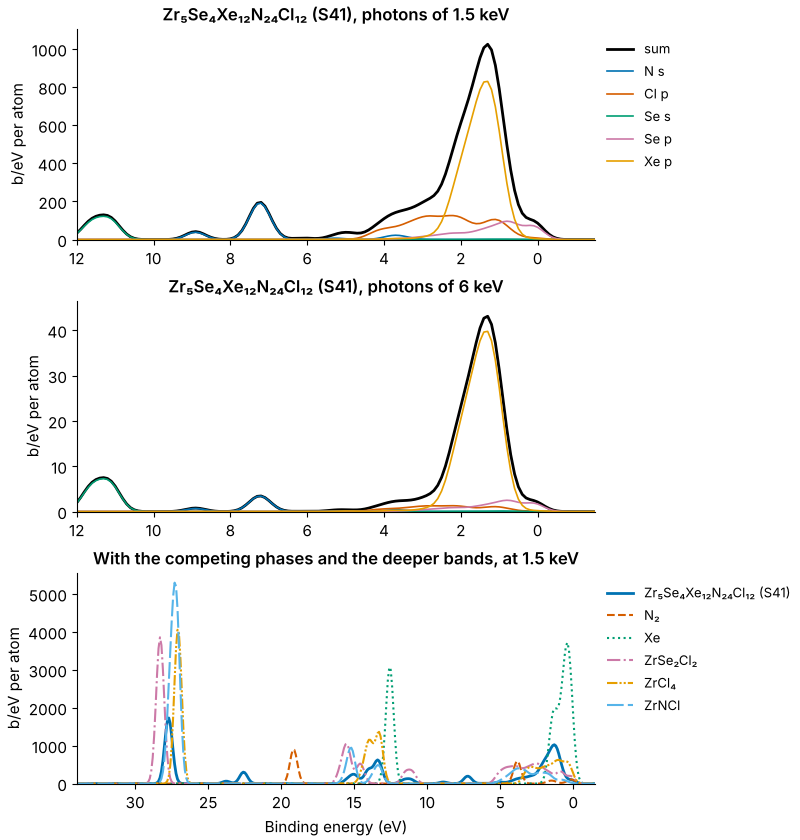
The valence photoemission of Zr5Se4Xe12N24Cl12 (S41) in r²SCAN without spin–orbit coupling, by orbital at two photon energies, and beside its competing phases. Each crystal's energies are counted from its own valence top, or Fermi level if it has no gap, and lines are drawn 0.6 eV wide. The first two panels are scaled to the upper band, so a deeper peak may run off them.

### Wall times

Each is the whole time from the start to the converged result. Like runs can differ several times over from one machine to another.

```
VASP, r²SCAN, valence states, Zr5Se4Xe12N24Cl12 (S41), 57 atoms, 500 eV, 3×2×2 k-points: 27.4 min on 16 virtual CPU cores (Intel(R) Xeon(R) Processor)
VASP, LAK, valence states, Zr5Se4Xe12N24Cl12 (S41), 57 atoms, 500 eV, 3×2×2 k-points: 33.1 min on 16 virtual CPU cores (Intel(R) Xeon(R) Processor @ 2.80GHz)
VASP, r²SCAN, valence states, N2, 8 atoms, 500 eV, 5×5×5 k-points: 0.30 min on 16 virtual CPU cores (AMD EPYC)
VASP, LAK, valence states, N2, 8 atoms, 500 eV, 5×5×5 k-points: 0.37 min on 16 virtual CPU cores (AMD EPYC)
VASP, r²SCAN, valence states, Xe, 1 atoms, 500 eV, 8×8×8 k-points: 0.23 min on 16 virtual CPU cores (AMD EPYC)
VASP, LAK, valence states, Xe, 1 atoms, 500 eV, 8×8×8 k-points: 0.28 min on 16 virtual CPU cores (AMD EPYC)
VASP, r²SCAN, valence states, ZrSe2Cl2, 10 atoms, 500 eV, 5×5×4 k-points: 1.4 min on 16 virtual CPU cores (Intel(R) Xeon(R) Processor)
VASP, LAK, valence states, ZrSe2Cl2, 10 atoms, 500 eV, 5×5×4 k-points: 1.4 min on 16 virtual CPU cores (AMD EPYC)
VASP, r²SCAN, valence states, ZrCl4, 10 atoms, 500 eV, 5×5×4 k-points: 1.3 min on 16 virtual CPU cores (AMD EPYC)
VASP, LAK, valence states, ZrCl4, 10 atoms, 500 eV, 5×5×4 k-points: 1.2 min on 16 virtual CPU cores (AMD EPYC)
VASP, r²SCAN, valence states, ZrNCl, 6 atoms, 500 eV, 9×9×3 k-points: 0.47 min on 16 virtual CPU cores (AMD EPYC)
VASP, LAK, valence states, ZrNCl, 6 atoms, 500 eV, 9×9×3 k-points: 0.92 min on 16 virtual CPU cores (AMD EPYC)
```

## X-ray absorption at the K edges of Zr5Se4Xe12N24Cl12, polymorph S41

At a K edge an X-ray lifts a 1s electron into the empty states that have p character at the same atom. The edge's place follows the atom's charge, and its shape the neighbours' arrangement, so it is a fingerprint of the site that needs no long-range order. An electron-loss spectrum at small angles has the same shape.

The hole pulls those states down, so it is put in. For each absorbing site a supercell is converged in r²SCAN at a cutoff of 450 eV, with the atoms held and one electron taken from that atom's 1s shell. With that density held, many more bands are found on a mesh at least as fine, and VASP sums the dipole transitions into the imaginary permittivity ε₂. It prints that multiplied by the factor CH_AMPLIFICATION, and the cross-section is σ = ωε₂V/c, with V the supercell's volume.

A transition's energy is the cost of making the hole, plus the empty level's own energy, which in a metal is counted from the Fermi level. That holds a constant of the absorber's PAW file, so only differences between crystals have meaning. The absorbing atom can have a fuller PAW file than the others, with its hole or without, so one supercell's energy and count of electrons can differ from one absorbing element to the next. The holes are made on sites that are picked to differ in the ground state's core levels and in neighbours, and each stands for the sites that are most like it in both. Quadrupole transitions, spin–orbit coupling, vibrations, multiplets and the hole's lifetime are left out.

Polymorph S41 has the space group P1 and 57 atoms in its cell.

For reference, N2, Xe, ZrSe2Cl2, ZrCl4 and ZrNCl are relaxed in the same way and put through the same calculation. They made up the lowest mixture of competing phases at 0 K in the learned potential of the structure search. DFT may favour another mixture, so a sample that split could hold other phases, with other spectra.

### Zr5Se4Xe12N24Cl12, polymorph S41

Within 0.02 Å its space group is P1, and its cell of 57 atoms has these vectors in Å, which fix x, y and z: a₁ = (10.4466, -0.0047, -0.0174); a₂ = (1.1680, 13.2918, 0.0189); a₃ = (3.1538, 2.5657, 13.0742). Each atom's number in VASP's tables for this cell (a supercell has its own), its site and its fractional coordinates are:

(This output is printed above, under “Core-level photoemission of Zr5Se4Xe12N24Cl12, polymorph S41”.)

(This table is printed above, under “NMR shieldings of Zr5Se4Xe12N24Cl12, polymorph S41”.)

Its holes are made in a supercell of 57 atoms, in which a hole's images lie at least 10.4 Å away. The electron leaves the cell, whose charge a uniform background cancels.

With this electronic permittivity, from r²SCAN for independent particles, the images' energy is 0.532 eV.

```
  frequency dependent      REAL DIELECTRIC FUNCTION (independent particle, no local field effects) density-density
     E(ev)        X           Y           Z
  ------------------------------------------------
    0.000000    3.237432    3.023983    2.982055
```

Only the diagonal is shown and used.

The K edge of N6 gave nothing, since the electrons didn't settle.

A hole in N7's 1s shell, on a 2×2×2 mesh. The hole pulls an empty level down to the valence top or below it, and the gap, which is negative if an empty level of one spin lies under a filled one of the other, goes from 2.13 to 0.04 eV. Electrons flow into that level, and the charge may spread. The settings with the hole are below, and then the last cycles without it and with it.

(This output is printed above, under “Core-level photoemission of Zr5Se4Xe12N24Cl12, polymorph S41”.)

The transitions use 1216 bands on a 3×2×2 mesh, and are amplified 6000 times. These are VASP's rows round the strongest, with the energy in eV on its own scale and ε₂ along xx, yy and zz, cut of the off-diagonal columns, which aren't used:

```
    382.582242860286      0.005531624640      0.083990799847      0.026366963670
    382.608530381493      0.055811865405      0.406588375671      0.105949902835
    382.634817902700      0.477617615688      1.742431064953      0.344904506222
    382.661105423907      2.750399475843      6.436776659267      1.176321691152
    382.687392945115      9.889513517847     16.736689298233      3.702574970290
    382.713680466322     21.770224183752     26.953515470223      8.165771204162
    382.739967987529     29.025113279813     25.795649415135     11.178130201582
    382.766255508736     23.183259975822     14.571045975855      9.145041846575
    382.792543029943     10.976335223879      4.880684943124      4.404954416485
    382.818830551150      3.053019755607      0.977918584000      1.238944095179
    382.845118072357      0.495500742542      0.118292482154      0.202416922700
    382.871405593564      0.046701398373      0.008695988458      0.019145246235
    382.897693114771      0.002547993673      0.000389088898      0.001046064554
```

In the strongest row the mean of xx, yy and zz is 22, so before any further broadening σ = 382.7 eV × (22/6000) × 1816 Å³/(ħc = 1973.3 eV Å) = 129 Mb, as 1 Å² is 100 Mb. The table's scale differs from the bands' by a constant, and on theirs that row is at -1.99 eV.

With the PAW file's arbitrary constant, the hole changes the energy by (-866.067) − (-787.556) = -78.511 eV, and the lowest empty level is at -2.005 eV. So on the scale with that constant, which isn't the photon's energy, the transitions begin at -80.516 eV. This site stands for N2, N3, N4, N5, N6, N7, N9, N10, N11, N12, N13, N14, N15, N16, N17, N18, N19, N21, N22, N23.

A hole in N8's 1s shell, on a 2×2×2 mesh. The hole pulls an empty level down to the valence top or below it, and the gap, which is negative if an empty level of one spin lies under a filled one of the other, goes from 2.13 to 0.09 eV. Electrons flow into that level, and the charge may spread. The settings with the hole are below, and then the last cycles without it and with it.

(This output is printed above, under “Core-level photoemission of Zr5Se4Xe12N24Cl12, polymorph S41”.)

The transitions use 1216 bands on a 3×2×2 mesh, and are amplified 6000 times. These are VASP's rows round the strongest, with the energy in eV on its own scale and ε₂ along xx, yy and zz, cut of the off-diagonal columns, which aren't used:

```
    382.378217236109      0.105731497619      0.172530817787      0.218296440055
    382.404547650601      0.138586636599      0.274411015859      0.306106791311
    382.430878065094      0.261720824197      0.838278935662      0.619418356020
    382.457208479587      1.163367448388      3.651421379435      2.526399826478
    382.483538894079      4.449969643689     10.639961067075      8.352360753046
    382.509869308572     10.785270273413     18.183606239273     17.296325305294
    382.536199723065     15.986568953735     18.110987907456     22.045219725883
    382.562530137557     14.270025629288     10.604328703113     17.259259097290
    382.588860552050      7.570789731451      3.704740859662      8.236351768815
    382.615190966543      2.363238825461      0.787996149459      2.367909472083
    382.641521381035      0.431005426317      0.104248928247      0.405227588818
    382.667851795528      0.045719367681      0.008699143333      0.040871462745
    382.694182210021      0.002812746859      0.000457321378      0.002412094749
```

In the strongest row the mean of xx, yy and zz is 18.7, so before any further broadening σ = 382.5 eV × (18.7/6000) × 1816 Å³/(ħc = 1973.3 eV Å) = 110 Mb, as 1 Å² is 100 Mb. The table's scale differs from the bands' by a constant, and on theirs that row is at -2.19 eV.

With the PAW file's arbitrary constant, the hole changes the energy by (-865.402) − (-787.546) = -77.856 eV, and the lowest empty level is at -2.205 eV. So on the scale with that constant, which isn't the photon's energy, the transitions begin at -80.061 eV. This site stands for N1, N8, N24.

A hole in N20's 1s shell, on a 2×2×2 mesh. The hole pulls an empty level down to the valence top or below it, and the gap, which is negative if an empty level of one spin lies under a filled one of the other, goes from 2.13 to 0.04 eV. Electrons flow into that level, and the charge may spread. The settings with the hole are below, and then the last cycles without it and with it.

(This output is printed above, under “Core-level photoemission of Zr5Se4Xe12N24Cl12, polymorph S41”.)

The transitions use 1216 bands on a 3×2×2 mesh, and are amplified 6000 times. These are VASP's rows round the strongest, with the energy in eV on its own scale and ε₂ along xx, yy and zz, cut of the off-diagonal columns, which aren't used:

```
    382.319427067310      0.042976659793      0.026504630344      0.123923087528
    382.345772237883      0.162045805687      0.150926457329      0.390675556563
    382.372117408457      0.642296554009      0.910072519112      0.859013103063
    382.398462579030      2.544585162538      4.212374670063      1.947507009746
    382.424807749604      7.380018479603     12.172815064209      5.574001982593
    382.451152920177     13.856884263120     20.820594092022     13.584440312834
    382.477498090751     16.879478349384     20.997424609958     21.830760009321
    382.503843261324     13.652364317344     12.635807202283     21.571205979647
    382.530188431898      7.315228386096      4.631581290812     12.793553075273
    382.556533602471      2.515507637010      1.059651332788      4.495663277162
    382.582878773045      0.533838832112      0.154242168284      0.928727932964
    382.609223943618      0.067868658296      0.014333358011      0.112268795624
    382.635569114192      0.005077037829      0.000838663695      0.007919640935
```

In the strongest row the mean of xx, yy and zz is 19.9, so before any further broadening σ = 382.5 eV × (19.9/6000) × 1816 Å³/(ħc = 1973.3 eV Å) = 117 Mb, as 1 Å² is 100 Mb. The table's scale differs from the bands' by a constant, and on theirs that row is at -2.25 eV.

With the PAW file's arbitrary constant, the hole changes the energy by (-865.473) − (-787.560) = -77.913 eV, and the lowest empty level is at -2.266 eV. So on the scale with that constant, which isn't the photon's energy, the transitions begin at -80.179 eV. This site stands for N20.

A hole in Cl1's 1s shell, on a 2×2×2 mesh. The settings with the hole are below, and then the last cycles without it and with it.

```
ENCUT = 450
LREAL = Auto
NBANDS = 201
ISMEAR = 0
SIGMA = 0.03
METAGGA = R2SCAN
ICORELEVEL = 2
CLNT = 2
CLN = 1
CLL = 0
CLZ = 1
NELECT = 384.0

       N       E                     dE             d eps       ncg     rms          rms(c)
DAV:   8    -0.787461053508E+03    0.11647E-03   -0.23854E-04  2568   0.488E-02    0.188E-02
DAV:   9    -0.787461006889E+03    0.46619E-04   -0.23956E-04  2680   0.464E-02
   1 F= -.78746101E+03 E0= -.78746101E+03  d E =-.432998E-21
the core state eigenenergies are
  25-  1s  -2779.1180  2s   -257.1698  2p   -196.0577

       N       E                     dE             d eps       ncg     rms          rms(c)
DAV:  15    -0.759199174498E+03   -0.56028E-04   -0.15359E-03  3424   0.709E-02    0.684E-02
DAV:  16    -0.759199173799E+03    0.69890E-06   -0.18401E-04  2544   0.319E-02
   1 F= -.75919917E+03 E0= -.75919917E+03  d E =-.185185E-26
```

The transitions use 1216 bands on a 3×2×2 mesh, and are amplified 300000 times. These are VASP's rows round the strongest, with the energy in eV on its own scale and ε₂ along xx, yy and zz, cut of the off-diagonal columns, which aren't used:

```
   2753.651729337500      0.046056076058      0.598758228409      0.300318774825
   2753.677081570155      0.018072707586      0.429631766757      0.118613107147
   2753.702433802811      0.013784635120      0.309160774445      0.053221989756
   2753.727786035467      0.034968304836      0.532296930504      0.055764411605
   2753.753138268123      0.089080462913      1.242725878818      0.119003444929
   2753.778490500778      0.150473328827      2.007525125726      0.199709497246
   2753.803842733435      0.166250512928      2.096077395057      0.222553451933
   2753.829194966090      0.123526830892      1.451554735876      0.165067041109
   2753.854547198746      0.068431933684      0.727302929767      0.082308305601
   2753.879899431402      0.044539368120      0.392115942790      0.030082577406
   2753.905251664058      0.046072439453      0.349979990745      0.012607596808
   2753.930603896713      0.042080961073      0.303230222061      0.008224504980
   2753.955956129369      0.025601882829      0.177339126963      0.004777459367
```

In the strongest row the mean of xx, yy and zz is 0.828, so before any further broadening σ = 2753.8 eV × (0.828/300000) × 1816 Å³/(ħc = 1973.3 eV Å) = 0.7 Mb, as 1 Å² is 100 Mb. The table's scale differs from the bands' by a constant, and on theirs that row is at 2.59 eV.

With the PAW file's arbitrary constant, the hole changes the energy by (-759.199) − (-787.461) = 28.262 eV, and the lowest empty level is at -0.201 eV. So on the scale with that constant, which isn't the photon's energy, the transitions begin at 28.061 eV. This site stands for Cl1, Cl10.

A hole in Cl5's 1s shell, on a 2×2×2 mesh. The settings with the hole are below, and then the last cycles without it and with it.

```
ENCUT = 450
LREAL = Auto
NBANDS = 201
ISMEAR = 0
SIGMA = 0.03
METAGGA = R2SCAN
ICORELEVEL = 2
CLNT = 2
CLN = 1
CLL = 0
CLZ = 1
NELECT = 384.0

       N       E                     dE             d eps       ncg     rms          rms(c)
DAV:   8    -0.787458545734E+03    0.11451E-03   -0.23426E-04  2536   0.485E-02    0.187E-02
DAV:   9    -0.787458500248E+03    0.45486E-04   -0.23918E-04  2680   0.461E-02
   1 F= -.78745850E+03 E0= -.78745850E+03  d E =-.412511E-21
the core state eigenenergies are
  25-  1s  -2778.3987  2s   -256.4502  2p   -195.3383

       N       E                     dE             d eps       ncg     rms          rms(c)
DAV:  16    -0.759875471095E+03    0.83721E-04   -0.28105E-04  2840   0.485E-02    0.433E-02
DAV:  17    -0.759875447186E+03    0.23909E-04   -0.18831E-04  2568   0.352E-02
   1 F= -.75987545E+03 E0= -.75987545E+03  d E =-.413748E-17
```

The transitions use 1216 bands on a 3×2×2 mesh, and are amplified 300000 times. These are VASP's rows round the strongest, with the energy in eV on its own scale and ε₂ along xx, yy and zz, cut of the off-diagonal columns, which aren't used:

```
   2753.257638297492      0.000002872995      0.000099361041      0.000243430498
   2753.283047369006      0.000043918976      0.001538187913      0.003770215668
   2753.308456440520      0.000410528451      0.014421828268      0.035269366142
   2753.333865512034      0.002318670782      0.081686394212      0.199294293504
   2753.359274583548      0.007929697745      0.279765399729      0.680909225738
   2753.384683655062      0.016551658629      0.580753583333      1.410230817649
   2753.410092726576      0.021823813463      0.737747605816      1.788507530738
   2753.435501798091      0.020682906640      0.596179606102      1.446618900462
   2753.460910869605      0.018503314865      0.348316696055      0.852271662253
   2753.486319941119      0.016936351819      0.186100543213      0.463345586091
   2753.511729012633      0.012605724010      0.101633059783      0.257858484943
   2753.537138084147      0.007621118298      0.066721585899      0.174748185110
   2753.562547155661      0.005729380908      0.071922408364      0.194302360124
```

In the strongest row the mean of xx, yy and zz is 0.849, so before any further broadening σ = 2753.4 eV × (0.849/300000) × 1816 Å³/(ħc = 1973.3 eV Å) = 0.717 Mb, as 1 Å² is 100 Mb. The table's scale differs from the bands' by a constant, and on theirs that row is at 2.19 eV.

With the PAW file's arbitrary constant, the hole changes the energy by (-759.875) − (-787.459) = 27.583 eV, and the lowest empty level is at 0.082 eV. So on the scale with that constant, which isn't the photon's energy, the transitions begin at 27.665 eV. This site stands for Cl3, Cl4, Cl5, Cl11.

A hole in Cl6's 1s shell, on a 2×2×2 mesh. The settings with the hole are below, and then the last cycles without it and with it.

```
ENCUT = 450
LREAL = Auto
NBANDS = 201
ISMEAR = 0
SIGMA = 0.03
METAGGA = R2SCAN
ICORELEVEL = 2
CLNT = 2
CLN = 1
CLL = 0
CLZ = 1
NELECT = 384.0

       N       E                     dE             d eps       ncg     rms          rms(c)
DAV:   8    -0.787459326461E+03    0.11908E-03   -0.22882E-04  2528   0.493E-02    0.181E-02
DAV:   9    -0.787459280940E+03    0.45521E-04   -0.25613E-04  2744   0.471E-02
   1 F= -.78745928E+03 E0= -.78745928E+03  d E =-.313847E-21
the core state eigenenergies are
  25-  1s  -2778.4637  2s   -256.5139  2p   -195.4020

       N       E                     dE             d eps       ncg     rms          rms(c)
DAV:  16    -0.759753600859E+03    0.34857E-04   -0.74112E-04  3584   0.563E-02    0.392E-02
DAV:  17    -0.759753600083E+03    0.77593E-06   -0.20804E-04  2568   0.343E-02
   1 F= -.75975360E+03 E0= -.75975360E+03  d E =-.386036E-29
```

The transitions use 1216 bands on a 3×2×2 mesh, and are amplified 300000 times. These are VASP's rows round the strongest, with the energy in eV on its own scale and ε₂ along xx, yy and zz, cut of the off-diagonal columns, which aren't used:

```
   2753.181818321687      0.000981630006      0.000141943939      0.000327282521
   2753.207222771316      0.010451197000      0.001574830032      0.003493968670
   2753.232627220945      0.071124380127      0.011370187314      0.024718114092
   2753.258031670573      0.308818977939      0.053480444179      0.113037568618
   2753.283436120202      0.874492633641      0.166731612436      0.340572841944
   2753.308840569831      1.641919438232      0.346216705294      0.682487227695
   2753.334245019460      2.055776938556      0.475823194437      0.907966936899
   2753.359649469088      1.718718474981      0.431303329401      0.800544598043
   2753.385053918716      0.981240150649      0.264217522923      0.480501083128
   2753.410458368345      0.415858038403      0.118425146803      0.216171475399
   2753.435862817974      0.148789324868      0.043117868120      0.083622891426
   2753.461267267603      0.045615639888      0.012803564921      0.027771198716
   2753.486671717231      0.010453704139      0.002772609841      0.006798006007
```

In the strongest row the mean of xx, yy and zz is 1.15, so before any further broadening σ = 2753.3 eV × (1.15/300000) × 1816 Å³/(ħc = 1973.3 eV Å) = 0.968 Mb, as 1 Å² is 100 Mb. The table's scale differs from the bands' by a constant, and on theirs that row is at 2.12 eV.

With the PAW file's arbitrary constant, the hole changes the energy by (-759.754) − (-787.459) = 27.706 eV, and the lowest empty level is at 0.061 eV. So on the scale with that constant, which isn't the photon's energy, the transitions begin at 27.766 eV. This site stands for Cl6, Cl7.

A hole in Cl8's 1s shell, on a 2×2×2 mesh. The settings with the hole are below, and then the last cycles without it and with it.

```
ENCUT = 450
LREAL = Auto
NBANDS = 201
ISMEAR = 0
SIGMA = 0.03
METAGGA = R2SCAN
ICORELEVEL = 2
CLNT = 2
CLN = 1
CLL = 0
CLZ = 1
NELECT = 384.0

       N       E                     dE             d eps       ncg     rms          rms(c)
DAV:   8    -0.787460255447E+03    0.11595E-03   -0.24708E-04  2608   0.490E-02    0.186E-02
DAV:   9    -0.787460208637E+03    0.46810E-04   -0.22832E-04  2648   0.459E-02
   1 F= -.78746021E+03 E0= -.78746021E+03  d E =-.549061E-22
the core state eigenenergies are
  25-  1s  -2779.3625  2s   -257.4104  2p   -196.2986

       N       E                     dE             d eps       ncg     rms          rms(c)
DAV:  15    -0.758917713158E+03    0.50147E-04   -0.73281E-04  3640   0.608E-02    0.412E-02
DAV:  16    -0.758917680569E+03    0.32588E-04   -0.12978E-04  2200   0.330E-02
   1 F= -.75891768E+03 E0= -.75891768E+03  d E =-.227248E-47
```

The transitions use 1216 bands on a 3×2×2 mesh, and are amplified 300000 times. These are VASP's rows round the strongest, with the energy in eV on its own scale and ε₂ along xx, yy and zz, cut of the off-diagonal columns, which aren't used:

```
   2753.516527704830      0.049865042677      0.042345429992      0.012569921422
   2753.541895393334      0.130168244250      0.109010305474      0.035111647353
   2753.567263081839      0.228599408504      0.176714811026      0.076541161620
   2753.592630770343      0.342422053457      0.205289544192      0.169400522729
   2753.617998458847      0.550620276084      0.223904147109      0.366213881454
   2753.643366147351      0.824154531307      0.255396871760      0.614428809991
   2753.668733835856      0.920928794189      0.245901133257      0.715149845498
   2753.694101524360      0.701651689507      0.169313471801      0.555652973351
   2753.719469212864      0.350619059511      0.078553790226      0.280635883201
   2753.744836901368      0.111777944298      0.023851193139      0.089978661997
   2753.770204589873      0.022530862154      0.005141855713      0.018816075153
   2753.795572278377      0.004934539877      0.004863662906      0.009193556685
   2753.820939966881      0.010677038077      0.020643112007      0.033491052577
```

In the strongest row the mean of xx, yy and zz is 0.627, so before any further broadening σ = 2753.7 eV × (0.627/300000) × 1816 Å³/(ħc = 1973.3 eV Å) = 0.53 Mb, as 1 Å² is 100 Mb. The table's scale differs from the bands' by a constant, and on theirs that row is at 2.45 eV.

With the PAW file's arbitrary constant, the hole changes the energy by (-758.918) − (-787.460) = 28.543 eV, and the lowest empty level is at -0.147 eV. So on the scale with that constant, which isn't the photon's energy, the transitions begin at 28.396 eV. This site stands for Cl2, Cl8.

A hole in Cl9's 1s shell, on a 2×2×2 mesh. The settings with the hole are below, and then the last cycles without it and with it.

```
ENCUT = 450
LREAL = Auto
NBANDS = 201
ISMEAR = 0
SIGMA = 0.03
METAGGA = R2SCAN
ICORELEVEL = 2
CLNT = 2
CLN = 1
CLL = 0
CLZ = 1
NELECT = 384.0

       N       E                     dE             d eps       ncg     rms          rms(c)
DAV:   8    -0.787460496415E+03    0.11623E-03   -0.24895E-04  2624   0.491E-02    0.184E-02
DAV:   9    -0.787460450337E+03    0.46078E-04   -0.22919E-04  2640   0.459E-02
   1 F= -.78746045E+03 E0= -.78746045E+03  d E =-.252124E-21
the core state eigenenergies are
  25-  1s  -2779.6647  2s   -257.7175  2p   -196.6053

       N       E                     dE             d eps       ncg     rms          rms(c)
DAV:  14    -0.758572647590E+03    0.12842E-03   -0.54566E-04  3456   0.686E-02    0.424E-02
DAV:  15    -0.758572655427E+03   -0.78372E-05   -0.27084E-04  2912   0.360E-02
   1 F= -.75857266E+03 E0= -.75857266E+03  d E =-.122616E-30
```

The transitions use 1216 bands on a 3×2×2 mesh, and are amplified 300000 times. These are VASP's rows round the strongest, with the energy in eV on its own scale and ε₂ along xx, yy and zz, cut of the off-diagonal columns, which aren't used:

```
   2753.344102614565      0.220241784828      0.117744035728      0.385462493370
   2753.369454536328      0.193105504129      0.097186530236      0.338475106456
   2753.394806458090      0.199555698452      0.066354891278      0.242769714621
   2753.420158379852      0.464127699681      0.042664130662      0.139894755978
   2753.445510301614      1.332316607918      0.054986182079      0.114892732239
   2753.470862223377      2.673532320762      0.099574196557      0.163629316444
   2753.496214145139      3.399933212351      0.128853528782      0.195427523392
   2753.521566066901      2.693864493222      0.104515838083      0.151008146284
   2753.546917988664      1.317509693852      0.052071812833      0.072571101142
   2753.572269910426      0.394543481541      0.015804775959      0.021448097187
   2753.597621832188      0.071859415451      0.002905862819      0.003868923622
   2753.622973753951      0.007919405286      0.000322385542      0.000423584507
   2753.648325675713      0.000531089165      0.000023187963      0.000031426086
```

In the strongest row the mean of xx, yy and zz is 1.24, so before any further broadening σ = 2753.5 eV × (1.24/300000) × 1816 Å³/(ħc = 1973.3 eV Å) = 1.05 Mb, as 1 Å² is 100 Mb. The table's scale differs from the bands' by a constant, and on theirs that row is at 2.28 eV.

With the PAW file's arbitrary constant, the hole changes the energy by (-758.573) − (-787.460) = 28.888 eV, and the lowest empty level is at -0.355 eV. So on the scale with that constant, which isn't the photon's energy, the transitions begin at 28.533 eV. This site stands for Cl9.

A hole in Cl12's 1s shell, on a 2×2×2 mesh. The settings with the hole are below, and then the last cycles without it and with it.

```
ENCUT = 450
LREAL = Auto
NBANDS = 201
ISMEAR = 0
SIGMA = 0.03
METAGGA = R2SCAN
ICORELEVEL = 2
CLNT = 2
CLN = 1
CLL = 0
CLZ = 1
NELECT = 384.0

       N       E                     dE             d eps       ncg     rms          rms(c)
DAV:   8    -0.787460588782E+03    0.11426E-03   -0.25538E-04  2624   0.488E-02    0.183E-02
DAV:   9    -0.787460544483E+03    0.44298E-04   -0.22235E-04  2624   0.448E-02
   1 F= -.78746054E+03 E0= -.78746054E+03  d E =-.155673E-21
the core state eigenenergies are
  25-  1s  -2779.6752  2s   -257.7265  2p   -196.6144

       N       E                     dE             d eps       ncg     rms          rms(c)
DAV:  15    -0.758577401785E+03   -0.42333E-06   -0.59822E-04  3128   0.520E-02    0.339E-02
DAV:  16    -0.758577372554E+03    0.29231E-04   -0.88123E-05  2176   0.267E-02
   1 F= -.75857737E+03 E0= -.75857737E+03  d E =-.970601E-22
```

The transitions use 1216 bands on a 3×2×2 mesh, and are amplified 300000 times. These are VASP's rows round the strongest, with the energy in eV on its own scale and ε₂ along xx, yy and zz, cut of the off-diagonal columns, which aren't used:

```
   2753.373195035056      0.188676944862      0.136183460002      0.457423208269
   2753.398547298822      0.124693668995      0.093617682861      0.306681718310
   2753.423899562589      0.095450733185      0.047953172387      0.153742072951
   2753.449251826355      0.258364467603      0.024184887957      0.062463915898
   2753.474604090122      0.950956318225      0.038169557229      0.054568523308
   2753.499956353888      2.310434164507      0.088298100210      0.106267890359
   2753.525308617654      3.461263371538      0.135976625488      0.155971771896
   2753.550660881421      3.176740155573      0.128297891112      0.142193148852
   2753.576013145188      1.780024213654      0.073566520411      0.079264477116
   2753.601365408954      0.606790540589      0.025545351936      0.026904719487
   2753.626717672720      0.125429097877      0.005359981909      0.005548186889
   2753.652069936486      0.015864607914      0.000727804413      0.000786446446
   2753.677422200253      0.002828239443      0.000482348218      0.000865114459
```

In the strongest row the mean of xx, yy and zz is 1.25, so before any further broadening σ = 2753.5 eV × (1.25/300000) × 1816 Å³/(ħc = 1973.3 eV Å) = 1.06 Mb, as 1 Å² is 100 Mb. The table's scale differs from the bands' by a constant, and on theirs that row is at 2.31 eV.

With the PAW file's arbitrary constant, the hole changes the energy by (-758.577) − (-787.461) = 28.883 eV, and the lowest empty level is at -0.357 eV. So on the scale with that constant, which isn't the photon's energy, the transitions begin at 28.526 eV. This site stands for Cl12.

A hole in Se1's 1s shell, on a 2×2×2 mesh. The settings with the hole are below, and then the last cycles without it and with it.

```
ENCUT = 450
LREAL = Auto
NBANDS = 201
ISMEAR = 0
SIGMA = 0.03
METAGGA = R2SCAN
ICORELEVEL = 2
CLNT = 3
CLN = 1
CLL = 0
CLZ = 1
NELECT = 384.0

       N       E                     dE             d eps       ncg     rms          rms(c)
DAV:   8    -0.787471095939E+03    0.11697E-03   -0.23643E-04  2568   0.492E-02    0.183E-02
DAV:   9    -0.787471050095E+03    0.45845E-04   -0.23994E-04  2680   0.463E-02
   1 F= -.78747105E+03 E0= -.78747105E+03  d E =-.108711E-21
the core state eigenenergies are
  37-  1s -12572.3526  2s  -1626.4087  2p  -1434.3032  3s   -218.4614  3p   -157.1524
       3d    -55.4150

       N       E                     dE             d eps       ncg     rms          rms(c)
DAV:  15    -0.480377757758E+03    0.68944E-04   -0.68061E-04  3400   0.623E-02    0.343E-02
DAV:  16    -0.480377729070E+03    0.28688E-04   -0.16148E-04  2472   0.383E-02
   1 F= -.48037773E+03 E0= -.48037773E+03  d E =-.644358E-17
```

The transitions use 1216 bands on a 3×2×2 mesh, and are amplified 6e+06 times. These are VASP's rows round the strongest, with the energy in eV on its own scale and ε₂ along xx, yy and zz, cut of the off-diagonal columns, which aren't used:

```
  12505.208446866078      0.097645714435      0.047520648095      0.038355914282
  12505.233488789192      0.058590255729      0.033010379966      0.030000221399
  12505.258530712306      0.074434021350      0.044234510279      0.029993860849
  12505.283572635419      0.242758722487      0.139368317006      0.056969310976
  12505.308614558533      0.685223271125      0.392844368601      0.142220071074
  12505.333656481645      1.241861125270      0.718361561889      0.259209153967
  12505.358698404760      1.400933416062      0.819378715208      0.298914152327
  12505.383740327874      0.990436612963      0.587972087676      0.215050886848
  12505.408782250986      0.471726143556      0.292937160802      0.102427953408
  12505.433824174101      0.226210630172      0.169955253930      0.054939969410
  12505.458866097213      0.208506986670      0.195133964995      0.078168792729
  12505.483908020327      0.242137035574      0.234849494840      0.123903661297
  12505.508949943442      0.217097927423      0.196932996067      0.131216219248
```

In the strongest row the mean of xx, yy and zz is 0.84, so before any further broadening σ = 12505.4 eV × (0.84/6e+06) × 1816 Å³/(ħc = 1973.3 eV Å) = 0.161 Mb, as 1 Å² is 100 Mb. The table's scale differs from the bands' by a constant, and on theirs that row is at 1.82 eV.

With the PAW file's arbitrary constant, the hole changes the energy by (-480.378) − (-787.471) = 307.093 eV, and the lowest empty level is at -0.742 eV. So on the scale with that constant, which isn't the photon's energy, the transitions begin at 306.352 eV. This site stands for Se1, Se3.

A hole in Se2's 1s shell, on a 2×2×2 mesh. The settings with the hole are below, and then the last cycles without it and with it.

```
ENCUT = 450
LREAL = Auto
NBANDS = 201
ISMEAR = 0
SIGMA = 0.03
METAGGA = R2SCAN
ICORELEVEL = 2
CLNT = 3
CLN = 1
CLL = 0
CLZ = 1
NELECT = 384.0

       N       E                     dE             d eps       ncg     rms          rms(c)
DAV:   8    -0.787471450674E+03    0.11852E-03   -0.24225E-04  2600   0.498E-02    0.180E-02
DAV:   9    -0.787471407342E+03    0.43331E-04   -0.24663E-04  2720   0.460E-02
   1 F= -.78747141E+03 E0= -.78747141E+03  d E =-.267751E-21
the core state eigenenergies are
  37-  1s -12572.6536  2s  -1626.7090  2p  -1434.6035  3s   -218.7611  3p   -157.4520
       3d    -55.7144

       N       E                     dE             d eps       ncg     rms          rms(c)
DAV:  15    -0.480043078686E+03    0.12065E-03   -0.48105E-04  3288   0.625E-02    0.383E-02
DAV:  16    -0.480043109579E+03   -0.30894E-04   -0.28526E-04  2736   0.341E-02
   1 F= -.48004311E+03 E0= -.48004311E+03  d E =-.502514E-40
```

The transitions use 1216 bands on a 3×2×2 mesh, and are amplified 6e+06 times. These are VASP's rows round the strongest, with the energy in eV on its own scale and ε₂ along xx, yy and zz, cut of the off-diagonal columns, which aren't used:

```
  12506.153382082735      0.083693326951      0.034817273942      0.148430297897
  12506.178413867076      0.097710172831      0.036379062855      0.171674085062
  12506.203445651416      0.074003540433      0.066455314480      0.139502456477
  12506.228477435754      0.034864133374      0.229628618877      0.112411183516
  12506.253509220094      0.012103640445      0.680545051463      0.173881942366
  12506.278541004434      0.006877239565      1.293139339888      0.290438026359
  12506.303572788775      0.006760712316      1.519214420694      0.325226080365
  12506.328604573113      0.005041373547      1.097904188846      0.226611138142
  12506.353636357453      0.002383766641      0.487036299288      0.097405215437
  12506.378668141793      0.001399560248      0.133206683337      0.025835238290
  12506.403699926133      0.006328590189      0.029563297526      0.004835691228
  12506.428731710472      0.031584682123      0.041751316727      0.003984359382
  12506.453763494812      0.097979704579      0.129418764501      0.012388975267
```

In the strongest row the mean of xx, yy and zz is 0.617, so before any further broadening σ = 12506.3 eV × (0.617/6e+06) × 1816 Å³/(ħc = 1973.3 eV Å) = 0.118 Mb, as 1 Å² is 100 Mb. The table's scale differs from the bands' by a constant, and on theirs that row is at 2.76 eV.

With the PAW file's arbitrary constant, the hole changes the energy by (-480.043) − (-787.471) = 307.428 eV, and the lowest empty level is at -0.542 eV. So on the scale with that constant, which isn't the photon's energy, the transitions begin at 306.886 eV. This site stands for Se2.

A hole in Se4's 1s shell, on a 2×2×2 mesh. The settings with the hole are below, and then the last cycles without it and with it.

```
ENCUT = 450
LREAL = Auto
NBANDS = 201
ISMEAR = 0
SIGMA = 0.03
METAGGA = R2SCAN
ICORELEVEL = 2
CLNT = 3
CLN = 1
CLL = 0
CLZ = 1
NELECT = 384.0

       N       E                     dE             d eps       ncg     rms          rms(c)
DAV:   8    -0.787471089929E+03    0.11819E-03   -0.23887E-04  2576   0.496E-02    0.180E-02
DAV:   9    -0.787471046077E+03    0.43852E-04   -0.24689E-04  2720   0.463E-02
   1 F= -.78747105E+03 E0= -.78747105E+03  d E =-.226017E-21
the core state eigenenergies are
  37-  1s -12572.6801  2s  -1626.7342  2p  -1434.6289  3s   -218.7840  3p   -157.4747
       3d    -55.7369

       N       E                     dE             d eps       ncg     rms          rms(c)
DAV:  15    -0.480016524335E+03    0.11544E-03   -0.26932E-04  3112   0.530E-02    0.319E-02
DAV:  16    -0.480016488376E+03    0.35960E-04   -0.21790E-04  2664   0.363E-02
   1 F= -.48001649E+03 E0= -.48001649E+03  d E =-.230268E-38
```

The transitions use 1216 bands on a 3×2×2 mesh, and are amplified 6e+06 times. These are VASP's rows round the strongest, with the energy in eV on its own scale and ε₂ along xx, yy and zz, cut of the off-diagonal columns, which aren't used:

```
  12506.129023510352      0.104952850752      0.080935715783      0.159046229899
  12506.154056308373      0.129354411286      0.042630570386      0.181154089787
  12506.179089106394      0.135763797884      0.059225973487      0.193738514159
  12506.204121904415      0.091423948053      0.185001767758      0.167264202632
  12506.229154702436      0.038532819915      0.571835990323      0.193541367746
  12506.254187500457      0.011890824604      1.179604285142      0.304937484544
  12506.279220298478      0.004810509342      1.514550844485      0.371247530638
  12506.304253096499      0.002856811768      1.198833286857      0.287904412228
  12506.329285894521      0.001348754975      0.583874822035      0.138121488060
  12506.354318692542      0.000439614133      0.174819337639      0.040813566149
  12506.379351490563      0.000586507792      0.032848586763      0.007442057327
  12506.404384288584      0.004516960518      0.010060940816      0.001074714227
  12506.429417086605      0.024251532680      0.034898019277      0.001516326546
```

In the strongest row the mean of xx, yy and zz is 0.63, so before any further broadening σ = 12506.3 eV × (0.63/6e+06) × 1816 Å³/(ħc = 1973.3 eV Å) = 0.121 Mb, as 1 Å² is 100 Mb. The table's scale differs from the bands' by a constant, and on theirs that row is at 2.74 eV.

With the PAW file's arbitrary constant, the hole changes the energy by (-480.016) − (-787.471) = 307.455 eV, and the lowest empty level is at -0.547 eV. So on the scale with that constant, which isn't the photon's energy, the transitions begin at 306.908 eV. This site stands for Se4.

A hole in Zr3's 1s shell, on a 2×2×2 mesh. The settings with the hole are below, and then the last cycles without it and with it.

```
ENCUT = 450
LREAL = Auto
NBANDS = 201
ISMEAR = 0
SIGMA = 0.03
METAGGA = R2SCAN
ICORELEVEL = 2
CLNT = 4
CLN = 1
CLL = 0
CLZ = 1
NELECT = 384.0

       N       E                     dE             d eps       ncg     rms          rms(c)
DAV:   8    -0.789232976563E+03    0.10895E-03   -0.22646E-04  2528   0.511E-02    0.192E-02
DAV:   9    -0.789232919988E+03    0.56575E-04   -0.17125E-04  2360   0.479E-02
   1 F= -.78923292E+03 E0= -.78923292E+03  d E =-.229408E-26
the core state eigenenergies are
  41-  1s -17909.5301  2s  -2497.9374  2p  -2232.3650  3s   -415.5286  3p   -327.7262
       3d   -183.3019

       N       E                     dE             d eps       ncg     rms          rms(c)
DAV:  16    -0.566668361047E+03   -0.27854E-04   -0.88818E-04  3408   0.817E-02    0.461E-02
DAV:  17    -0.566668408159E+03   -0.47112E-04   -0.31184E-04  3144   0.434E-02
   1 F= -.56666841E+03 E0= -.56666841E+03  d E =-.449803E-44
```

The transitions use 1216 bands on a 3×2×2 mesh, and are amplified 1e+07 times. These are VASP's rows round the strongest, with the energy in eV on its own scale and ε₂ along xx, yy and zz, cut of the off-diagonal columns, which aren't used:

```
  17824.746330211168      0.078372857826      0.092184916200      0.259845815776
  17824.771426951051      0.087025889530      0.123821675203      0.312712738723
  17824.796523690933      0.099750198523      0.154079258386      0.345389115680
  17824.821620430816      0.126786209991      0.177557113475      0.365452595380
  17824.846717170698      0.177315610948      0.202782710853      0.362429083700
  17824.871813910580      0.226136356802      0.244590478467      0.341510603616
  17824.896910650463      0.240561998580      0.280655327138      0.307193376519
  17824.922007390345      0.229378610483      0.259301052711      0.245381749156
  17824.947104130228      0.223749815693      0.186011116670      0.181357003326
  17824.972200870114      0.231352842404      0.117864407896      0.158016552607
  17824.997297609996      0.237911240736      0.084163439583      0.164607636446
  17825.022394349879      0.230893421408      0.075979730058      0.156708770275
  17825.047491089761      0.221157842286      0.079434120840      0.130159672214
```

In the strongest row the mean of xx, yy and zz is 0.276, so before any further broadening σ = 17824.9 eV × (0.276/1e+07) × 1816 Å³/(ħc = 1973.3 eV Å) = 0.0453 Mb, as 1 Å² is 100 Mb. The table's scale differs from the bands' by a constant, and on theirs that row is at 5.97 eV.

With the PAW file's arbitrary constant, the hole changes the energy by (-566.668) − (-789.233) = 222.565 eV, and the lowest empty level is at -1.367 eV. So on the scale with that constant, which isn't the photon's energy, the transitions begin at 221.197 eV. This site stands for Zr2, Zr3.

A hole in Zr4's 1s shell, on a 2×2×2 mesh. The settings with the hole are below, and then the last cycles without it and with it.

```
ENCUT = 450
LREAL = Auto
NBANDS = 201
ISMEAR = 0
SIGMA = 0.03
METAGGA = R2SCAN
ICORELEVEL = 2
CLNT = 4
CLN = 1
CLL = 0
CLZ = 1
NELECT = 384.0

       N       E                     dE             d eps       ncg     rms          rms(c)
DAV:   9    -0.789234224519E+03    0.78542E-04   -0.13316E-04  2240   0.505E-02    0.934E-03
DAV:  10    -0.789234231869E+03   -0.73502E-05   -0.23423E-04  2392   0.311E-02
   1 F= -.78923423E+03 E0= -.78923423E+03  d E =-.829065E-27
the core state eigenenergies are
  41-  1s -17909.5054  2s  -2497.9393  2p  -2232.3664  3s   -415.5030  3p   -327.7008
       3d   -183.2798

       N       E                     dE             d eps       ncg     rms          rms(c)
DAV:  15    -0.566320985639E+03    0.19078E-03   -0.20740E-03  3936   0.108E-01    0.105E-01
DAV:  16    -0.566320984015E+03    0.16238E-05   -0.31681E-04  2856   0.481E-02
   1 F= -.56632098E+03 E0= -.56632098E+03  d E =-.267097E-43
```

The transitions use 1216 bands on a 3×2×2 mesh, and are amplified 1e+07 times. These are VASP's rows round the strongest, with the energy in eV on its own scale and ε₂ along xx, yy and zz, cut of the off-diagonal columns, which aren't used:

```
  17828.214471395793      0.160433750207      0.123069327770      0.169736808114
  17828.239574533902      0.153185906708      0.105650448011      0.185082922088
  17828.264677672007      0.163194689863      0.092831991041      0.197747398250
  17828.289780810112      0.190443157022      0.116565618323      0.204071276411
  17828.314883948216      0.217778482902      0.179934091625      0.207473904718
  17828.339987086321      0.222891099828      0.247415478648      0.219028355554
  17828.365090224426      0.204667460307      0.274221284598      0.232343109994
  17828.390193362535      0.193683568475      0.251760938968      0.227520754402
  17828.415296500640      0.217011813453      0.207623049014      0.206998429494
  17828.440399638745      0.252612584871      0.165552246697      0.195739346039
  17828.465502776849      0.248703356623      0.132170864709      0.203663306071
  17828.490605914954      0.199978249233      0.111522948652      0.213143440627
  17828.515709053059      0.159787074045      0.105654973851      0.201902442105
```

In the strongest row the mean of xx, yy and zz is 0.237, so before any further broadening σ = 17828.4 eV × (0.237/1e+07) × 1816 Å³/(ħc = 1973.3 eV Å) = 0.0389 Mb, as 1 Å² is 100 Mb. The table's scale differs from the bands' by a constant, and on theirs that row is at 9.44 eV.

With the PAW file's arbitrary constant, the hole changes the energy by (-566.321) − (-789.234) = 222.913 eV, and the lowest empty level is at -1.210 eV. So on the scale with that constant, which isn't the photon's energy, the transitions begin at 221.703 eV. This site stands for Zr1, Zr4.

A hole in Zr5's 1s shell, on a 2×2×2 mesh. The settings with the hole are below, and then the last cycles without it and with it.

```
ENCUT = 450
LREAL = Auto
NBANDS = 201
ISMEAR = 0
SIGMA = 0.03
METAGGA = R2SCAN
ICORELEVEL = 2
CLNT = 4
CLN = 1
CLL = 0
CLZ = 1
NELECT = 384.0

       N       E                     dE             d eps       ncg     rms          rms(c)
DAV:   8    -0.789231639590E+03    0.10846E-03   -0.23367E-04  2488   0.487E-02    0.182E-02
DAV:   9    -0.789231595762E+03    0.43829E-04   -0.21141E-04  2564   0.458E-02
   1 F= -.78923160E+03 E0= -.78923160E+03  d E =-.977223E-23
the core state eigenenergies are
  41-  1s -17909.6053  2s  -2498.0348  2p  -2232.4616  3s   -415.6106  3p   -327.8084
       3d   -183.3865

       N       E                     dE             d eps       ncg     rms          rms(c)
DAV:  14    -0.566633473688E+03    0.71364E-04   -0.20844E-03  4072   0.954E-02    0.819E-02
DAV:  15    -0.566633500471E+03   -0.26783E-04   -0.34432E-04  2936   0.450E-02
   1 F= -.56663350E+03 E0= -.56663350E+03  d E =-.110248E-10
```

The transitions use 1216 bands on a 3×2×2 mesh, and are amplified 1e+07 times. These are VASP's rows round the strongest, with the energy in eV on its own scale and ε₂ along xx, yy and zz, cut of the off-diagonal columns, which aren't used:

```
  17824.820189725142      0.085447724539      0.216297888613      0.209682955895
  17824.845284331295      0.079674973756      0.283716713785      0.182526739488
  17824.870378937449      0.087726129389      0.382499989798      0.180293638951
  17824.895473543602      0.100753469612      0.473040693740      0.209826785013
  17824.920568149755      0.106948727756      0.497711209888      0.264611540846
  17824.945662755908      0.108787589526      0.467278233129      0.341484175993
  17824.970757362062      0.113100284598      0.410841935902      0.400336939310
  17824.995851968215      0.131814010696      0.342561440946      0.396114235070
  17825.020946574368      0.170930296550      0.283242755483      0.342348922590
  17825.046041180522      0.210777645797      0.235192228584      0.275231973196
  17825.071135786675      0.232091754590      0.188347922404      0.210432884068
  17825.096230392828      0.238895618060      0.143706825377      0.167904656027
  17825.121324998981      0.242666095030      0.102444266222      0.167575225566
```

In the strongest row the mean of xx, yy and zz is 0.308, so before any further broadening σ = 17825.0 eV × (0.308/1e+07) × 1816 Å³/(ħc = 1973.3 eV Å) = 0.0505 Mb, as 1 Å² is 100 Mb. The table's scale differs from the bands' by a constant, and on theirs that row is at 6.05 eV.

With the PAW file's arbitrary constant, the hole changes the energy by (-566.634) − (-789.232) = 222.598 eV, and the lowest empty level is at -1.332 eV. So on the scale with that constant, which isn't the photon's energy, the transitions begin at 221.266 eV. This site stands for Zr5.

A hole in Xe1's 1s shell, on a 2×2×2 mesh. The settings with the hole are below, and then the last cycles without it and with it.

```
ENCUT = 450
LREAL = Auto
NBANDS = 201
ISMEAR = 0
SIGMA = 0.03
METAGGA = R2SCAN
ICORELEVEL = 2
CLNT = 5
CLN = 1
CLL = 0
CLZ = 1
NELECT = 384.0

       N       E                     dE             d eps       ncg     rms          rms(c)
DAV:   8    -0.787465510416E+03    0.11896E-03   -0.23697E-04  2576   0.495E-02    0.181E-02
DAV:   9    -0.787465465171E+03    0.45245E-04   -0.24685E-04  2688   0.465E-02
   1 F= -.78746547E+03 E0= -.78746547E+03  d E =-.185615E-21
the core state eigenenergies are
  46-  1s -34489.9461  2s  -5391.9131  2p  -4844.2582  3s  -1111.1743  3p   -933.1225
       3d   -669.3707  4s   -202.1191  4p   -145.1550  4d    -61.5123

       N       E                     dE             d eps       ncg     rms          rms(c)
DAV:  16    -0.202057311568E+03   -0.49376E-04   -0.92117E-04  3272   0.578E-02    0.103E-01
DAV:  17    -0.202057293589E+03    0.17979E-04   -0.17369E-04  2656   0.336E-02
   1 F= -.20205729E+03 E0= -.20205729E+03  d E =-.107871E-13
```

The transitions use 1216 bands on a 3×2×2 mesh, and are amplified 5e+07 times. These are VASP's rows round the strongest, with the energy in eV on its own scale and ε₂ along xx, yy and zz, cut of the off-diagonal columns, which aren't used:

```
  34370.039292931455      0.119773789697      0.121639545773      0.148310553178
  34370.064255095269      0.115364842878      0.118577880571      0.119725413106
  34370.089217259083      0.105151603236      0.142462065904      0.122906202494
  34370.114179422897      0.105525764963      0.238621844643      0.176853012160
  34370.139141586711      0.160112364368      0.469531721572      0.234696626475
  34370.164103750518      0.284994832195      0.750504422113      0.242108768284
  34370.189065914332      0.428990951063      0.839580039067      0.214854459448
  34370.214028078146      0.546401490638      0.673095016062      0.213781562583
  34370.238990241960      0.659658086934      0.442953628543      0.244289743033
  34370.263952405774      0.761157716730      0.272091475861      0.245569913928
  34370.288914569588      0.750952213712      0.157419647121      0.196872167500
  34370.313876733402      0.582683413059      0.099869738228      0.166665014555
  34370.338838897209      0.378644296368      0.102251249029      0.214760586723
```

In the strongest row the mean of xx, yy and zz is 0.494, so before any further broadening σ = 34370.2 eV × (0.494/5e+07) × 1816 Å³/(ħc = 1973.3 eV Å) = 0.0313 Mb, as 1 Å² is 100 Mb. The table's scale differs from the bands' by a constant, and on theirs that row is at 5.96 eV.

With the PAW file's arbitrary constant, the hole changes the energy by (-202.057) − (-787.465) = 585.408 eV, and the lowest empty level is at 0.336 eV. So on the scale with that constant, which isn't the photon's energy, the transitions begin at 585.744 eV. This site stands for Xe1.

A hole in Xe2's 1s shell, on a 2×2×2 mesh. The settings with the hole are below, and then the last cycles without it and with it.

```
ENCUT = 450
LREAL = Auto
NBANDS = 201
ISMEAR = 0
SIGMA = 0.03
METAGGA = R2SCAN
ICORELEVEL = 2
CLNT = 5
CLN = 1
CLL = 0
CLZ = 1
NELECT = 384.0

       N       E                     dE             d eps       ncg     rms          rms(c)
DAV:   8    -0.787465510416E+03    0.11896E-03   -0.23697E-04  2576   0.495E-02    0.181E-02
DAV:   9    -0.787465465171E+03    0.45245E-04   -0.24685E-04  2688   0.465E-02
   1 F= -.78746547E+03 E0= -.78746547E+03  d E =-.185615E-21
the core state eigenenergies are
  46-  1s -34489.6443  2s  -5391.6126  2p  -4843.9575  3s  -1110.8755  3p   -932.8237
       3d   -669.0717  4s   -201.8231  4p   -144.8593  4d    -61.2174

       N       E                     dE             d eps       ncg     rms          rms(c)
DAV:  15    -0.202285421732E+03    0.50172E-04   -0.19253E-03  3264   0.843E-02    0.283E-01
DAV:  16    -0.202285435400E+03   -0.13668E-04   -0.43303E-04  3216   0.562E-02
   1 F= -.20228544E+03 E0= -.20228544E+03  d E =-.314141E-38
```

The transitions use 1216 bands on a 3×2×2 mesh, and are amplified 5e+07 times. These are VASP's rows round the strongest, with the energy in eV on its own scale and ε₂ along xx, yy and zz, cut of the off-diagonal columns, which aren't used:

```
  34370.876939137102      0.154040279982      0.360693891373      0.209537185626
  34370.901900858742      0.154451151907      0.339499267104      0.198713398678
  34370.926862580374      0.170405377692      0.257597887724      0.176075708086
  34370.951824302007      0.199827318019      0.180579690293      0.165695500412
  34370.976786023639      0.257241312980      0.153372578115      0.180652556822
  34371.001747745271      0.336562936905      0.179698275448      0.216724709971
  34371.026709466903      0.370674425435      0.215062946839      0.232039236928
  34371.051671188536      0.345575715495      0.212589787159      0.196083376139
  34371.076632910168      0.348198616512      0.185685627220      0.140765343514
  34371.101594631800      0.395034894407      0.173172903579      0.111382322618
  34371.126556353433      0.394998107459      0.174603095192      0.114179996774
  34371.151518075065      0.331038279845      0.174460465211      0.128124770938
  34371.176479796697      0.288789131980      0.175584447416      0.131896157869
```

In the strongest row the mean of xx, yy and zz is 0.273, so before any further broadening σ = 34371.0 eV × (0.273/5e+07) × 1816 Å³/(ħc = 1973.3 eV Å) = 0.0172 Mb, as 1 Å² is 100 Mb. The table's scale differs from the bands' by a constant, and on theirs that row is at 6.80 eV.

With the PAW file's arbitrary constant, the hole changes the energy by (-202.285) − (-787.465) = 585.180 eV, and the lowest empty level is at 0.566 eV. So on the scale with that constant, which isn't the photon's energy, the transitions begin at 585.746 eV. This site stands for Xe2.

A hole in Xe6's 1s shell, on a 2×2×2 mesh. The settings with the hole are below, and then the last cycles without it and with it.

```
ENCUT = 450
LREAL = Auto
NBANDS = 201
ISMEAR = 0
SIGMA = 0.03
METAGGA = R2SCAN
ICORELEVEL = 2
CLNT = 5
CLN = 1
CLL = 0
CLZ = 1
NELECT = 384.0

       N       E                     dE             d eps       ncg     rms          rms(c)
DAV:   8    -0.787465510416E+03    0.11896E-03   -0.23697E-04  2576   0.495E-02    0.181E-02
DAV:   9    -0.787465465172E+03    0.45244E-04   -0.24685E-04  2688   0.465E-02
   1 F= -.78746547E+03 E0= -.78746547E+03  d E =-.185615E-21
the core state eigenenergies are
  46-  1s -34489.8593  2s  -5391.8280  2p  -4844.1729  3s  -1111.0915  3p   -933.0397
       3d   -669.2876  4s   -202.0401  4p   -145.0764  4d    -61.4348

       N       E                     dE             d eps       ncg     rms          rms(c)
DAV:  15    -0.202080322755E+03   -0.92187E-04   -0.69964E-04  3192   0.496E-02    0.894E-02
DAV:  16    -0.202080360898E+03   -0.38143E-04   -0.69686E-05  2064   0.220E-02
   1 F= -.20208036E+03 E0= -.20208036E+03  d E =-.204474E-15
```

The transitions use 1216 bands on a 3×2×2 mesh, and are amplified 5e+07 times. These are VASP's rows round the strongest, with the energy in eV on its own scale and ε₂ along xx, yy and zz, cut of the off-diagonal columns, which aren't used:

```
  34370.485175747177      0.410140320231      0.204356255047      0.208553084575
  34370.510136619174      0.453328507220      0.305030544799      0.229703759561
  34370.535097491171      0.479537664839      0.383448580568      0.228397589800
  34370.560058363168      0.454498985342      0.402358460777      0.217007830912
  34370.585019235165      0.409852481358      0.417426581357      0.252215685942
  34370.609980107161      0.378144614163      0.439796009142      0.356348376477
  34370.634940979158      0.345898570150      0.419280020204      0.459409167484
  34370.659901851148      0.300094765931      0.369950081712      0.468606432671
  34370.684862723145      0.258463663134      0.332374917048      0.383664675914
  34370.709823595142      0.227945060346      0.300296835597      0.279491457597
  34370.734784467139      0.189014468045      0.261204227464      0.213534908762
  34370.759745339135      0.144936681044      0.225007661149      0.193599691385
  34370.784706211132      0.117227106494      0.201675321285      0.198238175139
```

In the strongest row the mean of xx, yy and zz is 0.408, so before any further broadening σ = 34370.6 eV × (0.408/5e+07) × 1816 Å³/(ħc = 1973.3 eV Å) = 0.0258 Mb, as 1 Å² is 100 Mb. The table's scale differs from the bands' by a constant, and on theirs that row is at 6.41 eV.

With the PAW file's arbitrary constant, the hole changes the energy by (-202.080) − (-787.465) = 585.385 eV, and the lowest empty level is at 0.502 eV. So on the scale with that constant, which isn't the photon's energy, the transitions begin at 585.887 eV. This site stands for Xe6.

A hole in Xe8's 1s shell, on a 2×2×2 mesh. The settings with the hole are below, and then the last cycles without it and with it.

```
ENCUT = 450
LREAL = Auto
NBANDS = 201
ISMEAR = 0
SIGMA = 0.03
METAGGA = R2SCAN
ICORELEVEL = 2
CLNT = 5
CLN = 1
CLL = 0
CLZ = 1
NELECT = 384.0

       N       E                     dE             d eps       ncg     rms          rms(c)
DAV:   8    -0.787465510422E+03    0.11896E-03   -0.23697E-04  2576   0.495E-02    0.181E-02
DAV:   9    -0.787465465177E+03    0.45245E-04   -0.24685E-04  2688   0.465E-02
   1 F= -.78746547E+03 E0= -.78746547E+03  d E =-.185615E-21
the core state eigenenergies are
  46-  1s -34490.0456  2s  -5392.0136  2p  -4844.3586  3s  -1111.2763  3p   -933.2246
       3d   -669.4725  4s   -202.2237  4p   -145.2599  4d    -61.6179

       N       E                     dE             d eps       ncg     rms          rms(c)
DAV:  13    -0.201969669660E+03    0.47791E-05   -0.91139E-04  3784   0.654E-02    0.553E-02
DAV:  14    -0.201969631830E+03    0.37830E-04   -0.29623E-04  3176   0.451E-02
   1 F= -.20196963E+03 E0= -.20196963E+03  d E =-.984497E-47
```

The transitions use 1216 bands on a 3×2×2 mesh, and are amplified 5e+07 times. These are VASP's rows round the strongest, with the energy in eV on its own scale and ε₂ along xx, yy and zz, cut of the off-diagonal columns, which aren't used:

```
  34370.000404541344      0.244791204574      0.294725747138      0.378773131728
  34370.025367147238      0.180950788857      0.352150604106      0.379772404655
  34370.050329753132      0.142050767162      0.419203276616      0.338064269103
  34370.075292359026      0.144370976041      0.488123606650      0.298137310688
  34370.100254964920      0.187431651841      0.542547556859      0.287105287474
  34370.125217570814      0.242242788510      0.626843633477      0.345138835121
  34370.150180176708      0.260149710623      0.734848319162      0.411426246505
  34370.175142782602      0.221533498043      0.760171478314      0.359646050618
  34370.200105388496      0.182708752114      0.659890474316      0.218938450033
  34370.225067994383      0.218124873385      0.500320371879      0.115283504619
  34370.250030600277      0.345971493461      0.342232797055      0.080976943225
  34370.274993206171      0.513651328234      0.225327934863      0.078550915565
  34370.299955812065      0.610943093619      0.166954906647      0.092168739388
```

In the strongest row the mean of xx, yy and zz is 0.469, so before any further broadening σ = 34370.2 eV × (0.469/5e+07) × 1816 Å³/(ħc = 1973.3 eV Å) = 0.0297 Mb, as 1 Å² is 100 Mb. The table's scale differs from the bands' by a constant, and on theirs that row is at 5.92 eV.

With the PAW file's arbitrary constant, the hole changes the energy by (-201.970) − (-787.465) = 585.496 eV, and the lowest empty level is at 0.323 eV. So on the scale with that constant, which isn't the photon's energy, the transitions begin at 585.819 eV. This site stands for Xe4, Xe5, Xe8.

A hole in Xe9's 1s shell, on a 2×2×2 mesh. The settings with the hole are below, and then the last cycles without it and with it.

```
ENCUT = 450
LREAL = Auto
NBANDS = 201
ISMEAR = 0
SIGMA = 0.03
METAGGA = R2SCAN
ICORELEVEL = 2
CLNT = 5
CLN = 1
CLL = 0
CLZ = 1
NELECT = 384.0

       N       E                     dE             d eps       ncg     rms          rms(c)
DAV:   8    -0.787465510422E+03    0.11896E-03   -0.23697E-04  2576   0.495E-02    0.181E-02
DAV:   9    -0.787465465177E+03    0.45245E-04   -0.24685E-04  2688   0.465E-02
   1 F= -.78746547E+03 E0= -.78746547E+03  d E =-.185615E-21
the core state eigenenergies are
  46-  1s -34489.9092  2s  -5391.8774  2p  -4844.2223  3s  -1111.1403  3p   -933.0885
       3d   -669.3365  4s   -202.0879  4p   -145.1241  4d    -61.4822

       N       E                     dE             d eps       ncg     rms          rms(c)
DAV:  23    -0.202058757640E+03    0.71695E-04   -0.12585E-04  2368   0.288E-02    0.111E-01
DAV:  24    -0.202058728590E+03    0.29051E-04   -0.17536E-04  2752   0.257E-02
   1 F= -.20205873E+03 E0= -.20205873E+03  d E =-.504321E-33
```

The transitions use 1216 bands on a 3×2×2 mesh, and are amplified 5e+07 times. These are VASP's rows round the strongest, with the energy in eV on its own scale and ε₂ along xx, yy and zz, cut of the off-diagonal columns, which aren't used:

```
  34370.538966358727      0.269365286999      0.225609540391      0.285468010286
  34370.563930335717      0.280467238991      0.262707951574      0.381687846437
  34370.588894312707      0.251422053742      0.258714532022      0.420417839362
  34370.613858289697      0.234207078785      0.219175650914      0.417259909922
  34370.638822266694      0.269767719293      0.187498633948      0.432254526872
  34370.663786243684      0.329364754019      0.171570656065      0.470324483126
  34370.688750220674      0.360537119923      0.154561037325      0.472833235677
  34370.713714197664      0.352236291468      0.140070434670      0.414239602851
  34370.738678174654      0.328622442164      0.146479417223      0.341309337889
  34370.763642151651      0.297702223454      0.165616881644      0.304579444253
  34370.788606128641      0.248135800234      0.165982817444      0.296085761048
  34370.813570105631      0.195135140255      0.145638655274      0.283912081202
  34370.838534082621      0.174803486075      0.133860931574      0.266709216363
```

In the strongest row the mean of xx, yy and zz is 0.329, so before any further broadening σ = 34370.7 eV × (0.329/5e+07) × 1816 Å³/(ħc = 1973.3 eV Å) = 0.0208 Mb, as 1 Å² is 100 Mb. The table's scale differs from the bands' by a constant, and on theirs that row is at 6.46 eV.

With the PAW file's arbitrary constant, the hole changes the energy by (-202.059) − (-787.465) = 585.407 eV, and the lowest empty level is at 0.307 eV. So on the scale with that constant, which isn't the photon's energy, the transitions begin at 585.714 eV. This site stands for Xe9.

A hole in Xe10's 1s shell, on a 2×2×2 mesh. The settings with the hole are below, and then the last cycles without it and with it.

```
ENCUT = 450
LREAL = Auto
NBANDS = 201
ISMEAR = 0
SIGMA = 0.03
METAGGA = R2SCAN
ICORELEVEL = 2
CLNT = 5
CLN = 1
CLL = 0
CLZ = 1
NELECT = 384.0

       N       E                     dE             d eps       ncg     rms          rms(c)
DAV:   8    -0.787465510422E+03    0.11896E-03   -0.23697E-04  2576   0.495E-02    0.181E-02
DAV:   9    -0.787465465177E+03    0.45245E-04   -0.24685E-04  2688   0.465E-02
   1 F= -.78746547E+03 E0= -.78746547E+03  d E =-.185615E-21
the core state eigenenergies are
  46-  1s -34489.8650  2s  -5391.8320  2p  -4844.1771  3s  -1111.0929  3p   -933.0411
       3d   -669.2893  4s   -202.0370  4p   -145.0729  4d    -61.4300

       N       E                     dE             d eps       ncg     rms          rms(c)
DAV:  14    -0.202079903024E+03   -0.29085E-03   -0.13881E-03  3568   0.713E-02    0.860E-02
DAV:  15    -0.202079891598E+03    0.11426E-04   -0.20932E-04  2872   0.338E-02
   1 F= -.20207989E+03 E0= -.20207989E+03  d E =-.555886E-19
```

The transitions use 1216 bands on a 3×2×2 mesh, and are amplified 5e+07 times. These are VASP's rows round the strongest, with the energy in eV on its own scale and ε₂ along xx, yy and zz, cut of the off-diagonal columns, which aren't used:

```
  34370.146149880253      0.230082279073      0.151628549783      0.137329934738
  34370.171111370852      0.158081391493      0.124493907723      0.074723092427
  34370.196072861450      0.115335606076      0.178037835598      0.068231609203
  34370.221034352049      0.138916717669      0.382552960572      0.136848588455
  34370.245995842648      0.217055967954      0.666070966391      0.237971094533
  34370.270957333247      0.315569878129      0.806334687785      0.288402707720
  34370.295918823846      0.446090160122      0.707641405866      0.270620610900
  34370.320880314444      0.575014732438      0.505105697097      0.230411467122
  34370.345841805036      0.589309222038      0.329957610229      0.183005507919
  34370.370803295635      0.460418849385      0.204498741692      0.134499615449
  34370.395764786233      0.288046808510      0.134570994349      0.107759595555
  34370.420726276832      0.196402804920      0.126047320697      0.104285713676
  34370.445687767431      0.245096634641      0.160692623950      0.108258993325
```

In the strongest row the mean of xx, yy and zz is 0.475, so before any further broadening σ = 34370.3 eV × (0.475/5e+07) × 1816 Å³/(ħc = 1973.3 eV Å) = 0.03 Mb, as 1 Å² is 100 Mb. The table's scale differs from the bands' by a constant, and on theirs that row is at 6.07 eV.

With the PAW file's arbitrary constant, the hole changes the energy by (-202.080) − (-787.465) = 585.386 eV, and the lowest empty level is at 0.480 eV. So on the scale with that constant, which isn't the photon's energy, the transitions begin at 585.865 eV. This site stands for Xe7, Xe10.

A hole in Xe11's 1s shell, on a 2×2×2 mesh. The settings with the hole are below, and then the last cycles without it and with it.

```
ENCUT = 450
LREAL = Auto
NBANDS = 201
ISMEAR = 0
SIGMA = 0.03
METAGGA = R2SCAN
ICORELEVEL = 2
CLNT = 5
CLN = 1
CLL = 0
CLZ = 1
NELECT = 384.0

       N       E                     dE             d eps       ncg     rms          rms(c)
DAV:   8    -0.787465510416E+03    0.11896E-03   -0.23697E-04  2576   0.495E-02    0.181E-02
DAV:   9    -0.787465465172E+03    0.45244E-04   -0.24685E-04  2688   0.465E-02
   1 F= -.78746547E+03 E0= -.78746547E+03  d E =-.185615E-21
the core state eigenenergies are
  46-  1s -34490.0034  2s  -5391.9702  2p  -4844.3154  3s  -1111.2311  3p   -933.1793
       3d   -669.4275  4s   -202.1753  4p   -145.2112  4d    -61.5683

       N       E                     dE             d eps       ncg     rms          rms(c)
DAV:  13    -0.202003199932E+03   -0.14388E-04   -0.13292E-03  3584   0.862E-02    0.462E-02
DAV:  14    -0.202003167938E+03    0.31995E-04   -0.44296E-04  3528   0.502E-02
   1 F= -.20200317E+03 E0= -.20200317E+03  d E =-.352209E-45
```

The transitions use 1216 bands on a 3×2×2 mesh, and are amplified 5e+07 times. These are VASP's rows round the strongest, with the energy in eV on its own scale and ε₂ along xx, yy and zz, cut of the off-diagonal columns, which aren't used:

```
  34370.025228566068      0.230484288469      0.069012846340      0.139093015336
  34370.050190627888      0.265710548406      0.075883178727      0.217185866443
  34370.075152689707      0.251032506214      0.095781344584      0.268424110281
  34370.100114751534      0.198557523478      0.157111538925      0.289881368177
  34370.125076813354      0.176348657917      0.337126112942      0.272411723913
  34370.150038875174      0.211581863200      0.649807594288      0.217217498298
  34370.175000936993      0.268183610051      0.896299050050      0.172278893657
  34370.199962998820      0.296419007626      0.841875033714      0.153092788335
  34370.224925060640      0.293697391941      0.572745221594      0.128908686049
  34370.249887122460      0.312371202663      0.374482593349      0.100570855964
  34370.274849184287      0.399656405433      0.337031364178      0.091977610602
  34370.299811246106      0.538945555591      0.329113158429      0.105318327434
  34370.324773307926      0.646881693505      0.266207340852      0.149260344538
```

In the strongest row the mean of xx, yy and zz is 0.446, so before any further broadening σ = 34370.2 eV × (0.446/5e+07) × 1816 Å³/(ħc = 1973.3 eV Å) = 0.0282 Mb, as 1 Å² is 100 Mb. The table's scale differs from the bands' by a constant, and on theirs that row is at 5.95 eV.

With the PAW file's arbitrary constant, the hole changes the energy by (-202.003) − (-787.465) = 585.462 eV, and the lowest empty level is at 0.329 eV. So on the scale with that constant, which isn't the photon's energy, the transitions begin at 585.792 eV. This site stands for Xe11.

A hole in Xe12's 1s shell, on a 2×2×2 mesh. The settings with the hole are below, and then the last cycles without it and with it.

```
ENCUT = 450
LREAL = Auto
NBANDS = 201
ISMEAR = 0
SIGMA = 0.03
METAGGA = R2SCAN
ICORELEVEL = 2
CLNT = 5
CLN = 1
CLL = 0
CLZ = 1
NELECT = 384.0

       N       E                     dE             d eps       ncg     rms          rms(c)
DAV:   8    -0.787465510416E+03    0.11896E-03   -0.23697E-04  2576   0.495E-02    0.181E-02
DAV:   9    -0.787465465172E+03    0.45245E-04   -0.24685E-04  2688   0.465E-02
   1 F= -.78746547E+03 E0= -.78746547E+03  d E =-.185615E-21
the core state eigenenergies are
  46-  1s -34489.8882  2s  -5391.8557  2p  -4844.2007  3s  -1111.1173  3p   -933.0656
       3d   -669.3137  4s   -202.0629  4p   -145.0988  4d    -61.4563

       N       E                     dE             d eps       ncg     rms          rms(c)
DAV:  15    -0.202059415915E+03   -0.20001E-03   -0.26462E-03  3472   0.104E-01    0.193E-01
DAV:  16    -0.202059445420E+03   -0.29505E-04   -0.51378E-04  3128   0.495E-02
   1 F= -.20205945E+03 E0= -.20205945E+03  d E =-.260488E-13
```

The transitions use 1216 bands on a 3×2×2 mesh, and are amplified 5e+07 times. These are VASP's rows round the strongest, with the energy in eV on its own scale and ε₂ along xx, yy and zz, cut of the off-diagonal columns, which aren't used:

```
  34370.178236445630      0.351549002150      0.607381054156      0.388210978208
  34370.203197082912      0.429620195268      0.600629876491      0.449076234391
  34370.228157720194      0.391165431594      0.440460713361      0.386023552183
  34370.253118357476      0.387143425741      0.256746870985      0.313509498022
  34370.278078994765      0.535258832264      0.181538120533      0.298167221549
  34370.303039632046      0.762735583053      0.219147359298      0.309413987932
  34370.328000269328      0.900076964474      0.279164086620      0.320482167055
  34370.352960906610      0.848363891419      0.270585882343      0.308303562415
  34370.377921543892      0.666575072851      0.207492989340      0.266200585989
  34370.402882181181      0.464806218584      0.162586807793      0.212279689626
  34370.427842818463      0.301792954300      0.145953596129      0.156245043611
  34370.452803455744      0.198376036438      0.122883373366      0.113775800992
  34370.477764093026      0.150417873975      0.090211464786      0.096705299043
```

In the strongest row the mean of xx, yy and zz is 0.5, so before any further broadening σ = 34370.3 eV × (0.5/5e+07) × 1816 Å³/(ħc = 1973.3 eV Å) = 0.0316 Mb, as 1 Å² is 100 Mb. The table's scale differs from the bands' by a constant, and on theirs that row is at 6.10 eV.

With the PAW file's arbitrary constant, the hole changes the energy by (-202.059) − (-787.465) = 585.406 eV, and the lowest empty level is at 0.552 eV. So on the scale with that constant, which isn't the photon's energy, the transitions begin at 585.958 eV. This site stands for Xe3, Xe12.

### N2, a competing phase

Within 0.02 Å its space group is Pa-3, and its cell of 8 atoms has these vectors in Å, which fix x, y and z: a₁ = (5.4785, 0.0000, 0.0000); a₂ = (0.0000, 5.4785, 0.0000); a₃ = (0.0000, 0.0000, 5.4785). Each atom's number in VASP's tables for this cell (a supercell has its own), its site and its fractional coordinates are:

```
  1 N1    0.55780 0.55780 0.55780
  2 N1    0.94220 0.44220 0.05780
  3 N1    0.05780 0.94220 0.44220
  4 N1    0.44220 0.05780 0.94220
  5 N1    0.44220 0.44220 0.44220
  6 N1    0.05780 0.55780 0.94220
  7 N1    0.94220 0.05780 0.55780
  8 N1    0.55780 0.94220 0.05780
```

| Site | Atoms in the cell | Neighbours (within 1.2 times either atom's nearest, as they are or scaled by covalent radii, with no atom but hydrogen between; a cation among anions lists only those) |
| --- | --- | --- |
| N1 | 8 | 1 N at 1.10 Å |

Its holes are made in a supercell of 32 atoms, in which a hole's images lie at least 9.5 Å away. The electron leaves the cell, whose charge a uniform background cancels.

With this electronic permittivity, from r²SCAN for independent particles, the images' energy is 1.250 eV.

(This output is printed above, under “Core-level photoemission of Zr5Se4Xe12N24Cl12, polymorph S41”.)

A hole in N1's 1s shell, on a 2×2×2 mesh. The settings with the hole are below, and then the last cycles without it and with it.

(This output is printed above, under “Core-level photoemission of Zr5Se4Xe12N24Cl12, polymorph S41”.)

The transitions use 464 bands on a 3×3×3 mesh, and are amplified 6000 times. These are VASP's rows round the strongest, with the energy in eV on its own scale and ε₂ along xx, yy and zz, cut of the off-diagonal columns, which aren't used:

```
    378.994219230194      0.017760122693      0.017760122693      0.017760122693
    379.017341638865      0.206409348401      0.206409348401      0.206409348401
    379.040464047536      1.564354607285      1.564354607285      1.564354607285
    379.063586456207      7.731500082848      7.731500082848      7.731500082848
    379.086708864878     24.918121847246     24.918121847246     24.918121847246
    379.109831273549     52.370905162473     52.370905162473     52.370905162473
    379.132953682220     71.777500826730     71.777500826730     71.777500826730
    379.156076090891     64.152013980033     64.152013980033     64.152013980033
    379.179198499562     37.390062214462     37.390062214462     37.390062214462
    379.202320908233     14.211051734737     14.211051734737     14.211051734737
    379.225443316904      3.522253354439      3.522253354439      3.522253354439
    379.248565725575      0.569297776107      0.569297776107      0.569297776107
    379.271688134245      0.060004398041      0.060004398041      0.060004398041
```

In the strongest row the mean of xx, yy and zz is 71.8, so before any further broadening σ = 379.1 eV × (71.8/6000) × 658 Å³/(ħc = 1973.3 eV Å) = 151 Mb, as 1 Å² is 100 Mb. The table's scale differs from the bands' by a constant, and on theirs that row is at -5.59 eV.

With the PAW file's arbitrary constant, the hole changes the energy by (-367.910) − (-291.333) = -76.577 eV, and the lowest empty level is at -5.588 eV. So on the scale with that constant, which isn't the photon's energy, the transitions begin at -82.165 eV. This site stands for N1.

### Xe, a competing phase

Within 0.02 Å its space group is Fm-3m, and its cell of 1 atom has these vectors in Å, which fix x, y and z: a₁ = (0.0000, 3.0654, 3.0654); a₂ = (3.0654, 0.0000, 3.0654); a₃ = (3.0654, 3.0654, 0.0000). Each atom's number in VASP's tables for this cell (a supercell has its own), its site and its fractional coordinates are:

```
  1 Xe1   0.50000 0.50000 0.50000
```

| Site | Atoms in the cell | Neighbours (within 1.2 times either atom's nearest, as they are or scaled by covalent radii, with no atom but hydrogen between; a cation among anions lists only those) |
| --- | --- | --- |
| Xe1 | 1 | 12 Xe at 4.34 Å |

Its holes are made in a supercell of 27 atoms, in which a hole's images lie at least 13.0 Å away. The electron leaves the cell, whose charge a uniform background cancels.

With this electronic permittivity, from r²SCAN for independent particles, the images' energy is 0.730 eV.

(This output is printed above, under “Core-level photoemission of Zr5Se4Xe12N24Cl12, polymorph S41”.)

A hole in Xe1's 1s shell, on a 2×2×2 mesh. The settings with the hole are below, and then the last cycles without it and with it.

```
ENCUT = 450
LREAL = Auto
NBANDS = 116
ISMEAR = 0
SIGMA = 0.03
METAGGA = R2SCAN
ICORELEVEL = 2
CLNT = 1
CLN = 1
CLL = 0
CLZ = 1
NELECT = 216.0

       N       E                     dE             d eps       ncg     rms          rms(c)
DAV:   5    -0.643950543087E+03   -0.11575E-03   -0.56099E-05   690   0.278E-02    0.182E-02
DAV:   6    -0.643950546920E+03   -0.38327E-05   -0.83339E-06   645   0.813E-03
   1 F= -.64395055E+03 E0= -.64395055E+03  d E =-.259378E-21
the core state eigenenergies are
   1-  1s -34491.2527  2s  -5393.2196  2p  -4845.5647  3s  -1112.4807  3p   -934.4289
       3d   -670.6771  4s   -203.4254  4p   -146.4613  4d    -62.8185

       N       E                     dE             d eps       ncg     rms          rms(c)
DAV:  12    -0.573065129272E+02    0.55272E-04   -0.15721E-04  1035   0.375E-02    0.112E-01
DAV:  13    -0.573065141414E+02   -0.12142E-05   -0.40503E-05   720   0.164E-02
   1 F= -.57306514E+02 E0= -.57306514E+02  d E =-.355962E-12
```

The transitions use 1020 bands on a 3×3×3 mesh, and are amplified 5e+07 times. These are VASP's rows round the strongest, with the energy in eV on its own scale and ε₂ along xx, yy and zz, cut of the off-diagonal columns, which aren't used:

```
  34368.367602194528      0.218824007018      0.218824007018      0.218824007018
  34368.392325971290      0.347832121617      0.347832121617      0.347832121617
  34368.417049748059      0.395549511583      0.395549511583      0.395549511583
  34368.441773524821      0.427917821478      0.427917821478      0.427917821478
  34368.466497301590      0.567348560096      0.567348560096      0.567348560096
  34368.491221078359      0.767393928156      0.767393928156      0.767393928156
  34368.515944855120      0.873034857282      0.873034857282      0.873034857282
  34368.540668631889      0.812818062531      0.812818062531      0.812818062531
  34368.565392408651      0.635063334691      0.635063334691      0.635063334691
  34368.590116185420      0.418715521066      0.418715521066      0.418715521066
  34368.614839962189      0.229354661675      0.229354661675      0.229354661675
  34368.639563738951      0.116726202542      0.116726202542      0.116726202542
  34368.664287515719      0.084387867967      0.084387867967      0.084387867967
```

In the strongest row the mean of xx, yy and zz is 0.873, so before any further broadening σ = 34368.5 eV × (0.873/5e+07) × 1555 Å³/(ħc = 1973.3 eV Å) = 0.0473 Mb, as 1 Å² is 100 Mb. The table's scale differs from the bands' by a constant, and on theirs that row is at 4.29 eV.

With the PAW file's arbitrary constant, the hole changes the energy by (-57.307) − (-643.951) = 586.644 eV, and the lowest empty level is at 2.523 eV. So on the scale with that constant, which isn't the photon's energy, the transitions begin at 589.168 eV. This site stands for Xe1.

### ZrSe2Cl2, a competing phase

Within 0.02 Å its space group is P-1, and its cell of 10 atoms has these vectors in Å, which fix x, y and z: a₁ = (6.4827, 0.0014, -0.0196); a₂ = (-3.2288, 6.1060, 0.0123); a₃ = (-2.6206, -1.5739, 6.4551). Each atom's number in VASP's tables for this cell (a supercell has its own), its site and its fractional coordinates are:

(This output is printed above, under “NMR shieldings of Zr5Se4Xe12N24Cl12, polymorph S41”.)

(This table is printed above, under “NMR shieldings of Zr5Se4Xe12N24Cl12, polymorph S41”.)

Its holes are made in a supercell of 40 atoms, in which a hole's images lie at least 10.0 Å away. The electron leaves the cell, whose charge a uniform background cancels.

With this electronic permittivity, from r²SCAN for independent particles, the images' energy is 0.336 eV.

(This output is printed above, under “Core-level photoemission of Zr5Se4Xe12N24Cl12, polymorph S41”.)

A hole in Cl1's 1s shell, on a 3×2×2 mesh. The settings with the hole are below, and then the last cycles without it and with it.

```
ENCUT = 450
LREAL = Auto
NBANDS = 160
ISMEAR = 0
SIGMA = 0.03
METAGGA = R2SCAN
ICORELEVEL = 2
CLNT = 1
CLN = 1
CLL = 0
CLZ = 1
NELECT = 304.0

       N       E                     dE             d eps       ncg     rms          rms(c)
DAV:   5    -0.569244667629E+03   -0.18209E-03   -0.32775E-03  3176   0.117E-01    0.111E-01
DAV:   6    -0.569244676440E+03   -0.88115E-05   -0.37428E-04  2776   0.483E-02
   1 F= -.56924468E+03 E0= -.56924468E+03  d E =-.891786E-41
the core state eigenenergies are
   1-  1s  -2775.0601  2s   -253.1070  2p   -191.9953

       N       E                     dE             d eps       ncg     rms          rms(c)
DAV:  13    -0.545255275061E+03   -0.16520E-03   -0.54811E-04  2640   0.469E-02    0.675E-02
DAV:  14    -0.545255273813E+03    0.12474E-05   -0.79484E-05  1664   0.227E-02
   1 F= -.54525527E+03 E0= -.54525527E+03  d E =-.229927E-39
```

The transitions use 736 bands on a 3×3×3 mesh, and are amplified 300000 times. These are VASP's rows round the strongest, with the energy in eV on its own scale and ε₂ along xx, yy and zz, cut of the off-diagonal columns, which aren't used:

```
   2756.588964764107      0.000101627534      0.000000736256      0.000143051922
   2756.614170863904      0.001499075142      0.000011628987      0.002157833587
   2756.639376963701      0.013701622302      0.000113136512      0.020163818759
   2756.664583063498      0.077905777975      0.000680690915      0.117069472275
   2756.689789163295      0.276569481377      0.002559232913      0.423401926363
   2756.714995263093      0.615034963851      0.006191231415      0.955862138167
   2756.740201362890      0.860687414631      0.010767839206      1.349709461724
   2756.765407462687      0.771482888984      0.018361123414      1.198869041593
   2756.790613562484      0.487590534117      0.038192824112      0.692385747088
   2756.815819662281      0.313371523353      0.074848322344      0.316653828536
   2756.841025762078      0.292963052955      0.112817497003      0.220928157762
   2756.866231861875      0.291337388562      0.131277948976      0.292606989509
   2756.891437961672      0.253217027581      0.129820723421      0.421913097897
```

In the strongest row the mean of xx, yy and zz is 0.74, so before any further broadening σ = 2756.7 eV × (0.74/300000) × 1021 Å³/(ħc = 1973.3 eV Å) = 0.352 Mb, as 1 Å² is 100 Mb. The table's scale differs from the bands' by a constant, and on theirs that row is at 5.52 eV.

With the PAW file's arbitrary constant, the hole changes the energy by (-545.255) − (-569.245) = 23.989 eV, and the lowest empty level is at 4.298 eV. So on the scale with that constant, which isn't the photon's energy, the transitions begin at 28.287 eV. This site stands for Cl1, Cl2.

A hole in Se2's 1s shell, on a 3×2×2 mesh. The settings with the hole are below, and then the last cycles without it and with it.

```
ENCUT = 450
LREAL = Auto
NBANDS = 160
ISMEAR = 0
SIGMA = 0.03
METAGGA = R2SCAN
ICORELEVEL = 2
CLNT = 2
CLN = 1
CLL = 0
CLZ = 1
NELECT = 304.0

       N       E                     dE             d eps       ncg     rms          rms(c)
DAV:   5    -0.569255743263E+03   -0.17945E-03   -0.32922E-03  3144   0.117E-01    0.110E-01
DAV:   6    -0.569255751952E+03   -0.86891E-05   -0.38573E-04  2824   0.486E-02
   1 F= -.56925575E+03 E0= -.56925575E+03  d E =-.901869E-41
the core state eigenenergies are
  17-  1s -12569.5125  2s  -1623.5350  2p  -1431.4331  3s   -215.5663  3p   -154.2563
       3d    -52.5115

       N       E                     dE             d eps       ncg     rms          rms(c)
DAV:  12    -0.265116889536E+03   -0.21530E-03   -0.46531E-04  2944   0.572E-02    0.442E-02
DAV:  13    -0.265116910188E+03   -0.20652E-04   -0.56870E-05  1664   0.193E-02
   1 F= -.26511691E+03 E0= -.26511691E+03  d E =-.500077E-12
```

The transitions use 736 bands on a 3×3×3 mesh, and are amplified 6e+06 times. These are VASP's rows round the strongest, with the energy in eV on its own scale and ε₂ along xx, yy and zz, cut of the off-diagonal columns, which aren't used:

```
  12506.900533266751      0.002246917486      0.000000673728      0.002781399727
  12506.925518083433      0.030065663474      0.000009046188      0.037227359117
  12506.950502900116      0.249901881715      0.000075276454      0.309544550180
  12506.975487716800      1.296324158308      0.000389831496      1.606503507817
  12507.000472533482      4.215573411391      0.001261488252      5.227469028347
  12507.025457350164      8.625617919519      0.002559460229     10.703780511806
  12507.050442166847     11.129156284681      0.003262846270     13.821427783805
  12507.075426983529      9.057395183629      0.002614781912     11.257730091063
  12507.100411800211      4.642317003226      0.001315642353      5.774756147532
  12507.125396616893      1.494003319477      0.000414555591      1.859863924091
  12507.150381433576      0.300743817921      0.000081525556      0.374651074443
  12507.175366250258      0.037716063359      0.000009969790      0.047013566446
  12507.200351066940      0.002935612821      0.000000755537      0.003661239631
```

In the strongest row the mean of xx, yy and zz is 8.32, so before any further broadening σ = 12507.1 eV × (8.32/6e+06) × 1021 Å³/(ħc = 1973.3 eV Å) = 0.897 Mb, as 1 Å² is 100 Mb. The table's scale differs from the bands' by a constant, and on theirs that row is at 3.51 eV.

With the PAW file's arbitrary constant, the hole changes the energy by (-265.117) − (-569.256) = 304.139 eV, and the lowest empty level is at 3.495 eV. So on the scale with that constant, which isn't the photon's energy, the transitions begin at 307.634 eV. This site stands for Se1, Se2.

A hole in Zr1's 1s shell, on a 3×2×2 mesh. The settings with the hole are below, and then the last cycles without it and with it.

```
ENCUT = 450
LREAL = Auto
NBANDS = 160
ISMEAR = 0
SIGMA = 0.03
METAGGA = R2SCAN
ICORELEVEL = 2
CLNT = 3
CLN = 1
CLL = 0
CLZ = 1
NELECT = 304.0

       N       E                     dE             d eps       ncg     rms          rms(c)
DAV:   6    -0.571015292483E+03    0.39039E-04   -0.64551E-04  3408   0.712E-02    0.493E-02
DAV:   7    -0.571015305695E+03   -0.13212E-04   -0.13456E-04  1960   0.308E-02
   1 F= -.57101531E+03 E0= -.57101531E+03  d E =-.994077E-41
the core state eigenenergies are
  33-  1s -17905.4478  2s  -2493.8393  2p  -2228.2690  3s   -411.3995  3p   -323.5967
       3d   -179.1733

       N       E                     dE             d eps       ncg     rms          rms(c)
DAV:  18    -0.352876164298E+03    0.97669E-04   -0.15755E-04  2400   0.290E-02    0.542E-02
DAV:  19    -0.352876159599E+03    0.46994E-05   -0.31148E-05  1464   0.168E-02
   1 F= -.35287616E+03 E0= -.35287616E+03  d E =-.151772E-12
```

The transitions use 736 bands on a 3×3×3 mesh, and are amplified 1e+07 times. These are VASP's rows round the strongest, with the energy in eV on its own scale and ε₂ along xx, yy and zz, cut of the off-diagonal columns, which aren't used:

```
  17831.776838705031      0.366931924067      0.277686549373      0.356329923769
  17831.801899397902      0.334777494916      0.289497716227      0.322576525659
  17831.826960090770      0.316710118626      0.307150090906      0.324652754256
  17831.852020783641      0.312252328709      0.310956541360      0.347250737520
  17831.877081476512      0.333809625930      0.323492110647      0.390908144999
  17831.902142169380      0.380728853228      0.332081273450      0.452711696399
  17831.927202862251      0.417341721474      0.308310746947      0.503142020573
  17831.952263555118      0.417877838584      0.271662343157      0.516032637011
  17831.977324247990      0.402317133902      0.248770029134      0.501859695117
  17832.002384940857      0.389964520642      0.235658051012      0.467700302365
  17832.027445633728      0.376744376921      0.233112666000      0.406901390356
  17832.052506326596      0.376354595078      0.261362449315      0.347161698883
  17832.077567019467      0.382759115193      0.313787406606      0.314481714304
```

In the strongest row the mean of xx, yy and zz is 0.41, so before any further broadening σ = 17831.9 eV × (0.41/1e+07) × 1021 Å³/(ħc = 1973.3 eV Å) = 0.0378 Mb, as 1 Å² is 100 Mb. The table's scale differs from the bands' by a constant, and on theirs that row is at 13.00 eV.

With the PAW file's arbitrary constant, the hole changes the energy by (-352.876) − (-571.015) = 218.139 eV, and the lowest empty level is at 3.202 eV. So on the scale with that constant, which isn't the photon's energy, the transitions begin at 221.341 eV. This site stands for Zr1.

### ZrCl4, a competing phase

Within 0.02 Å its space group is P2/c, and its cell of 10 atoms has these vectors in Å, which fix x, y and z: a₁ = (-2.0404, 0.0000, 5.8683); a₂ = (6.3052, 0.0000, 0.0078); a₃ = (0.0000, 7.3409, 0.0000). Each atom's number in VASP's tables for this cell (a supercell has its own), its site and its fractional coordinates are:

(This output is printed above, under “NMR shieldings of Zr5Se4Xe12N24Cl12, polymorph S41”.)

(This table is printed above, under “NMR shieldings of Zr5Se4Xe12N24Cl12, polymorph S41”.)

Its holes are made in a supercell of 30 atoms, in which a hole's images lie at least 9.6 Å away. The electron leaves the cell, whose charge a uniform background cancels.

With this electronic permittivity, from r²SCAN for independent particles, the images' energy is 0.567 eV.

(This output is printed above, under “Core-level photoemission of Zr5Se4Xe12N24Cl12, polymorph S41”.)

A hole in Cl1's 1s shell, on a 2×2×2 mesh. The settings with the hole are below, and then the last cycles without it and with it.

```
ENCUT = 450
LREAL = Auto
NBANDS = 128
ISMEAR = 0
SIGMA = 0.03
METAGGA = R2SCAN
ICORELEVEL = 2
CLNT = 1
CLN = 1
CLL = 0
CLZ = 1
NELECT = 240.0

       N       E                     dE             d eps       ncg     rms          rms(c)
DAV:   6    -0.344151307345E+03   -0.56079E-04   -0.48363E-04  2216   0.592E-02    0.744E-02
DAV:   7    -0.344151310539E+03   -0.31939E-05   -0.25418E-05  1200   0.201E-02
   1 F= -.34415131E+03 E0= -.34415131E+03  d E =-.188149E-43
the core state eigenenergies are
   1-  1s  -2775.8604  2s   -253.9141  2p   -192.8020

       N       E                     dE             d eps       ncg     rms          rms(c)
DAV:  14    -0.319287650791E+03   -0.78435E-04   -0.14183E-04  1544   0.356E-02    0.342E-02
DAV:  15    -0.319287664688E+03   -0.13896E-04   -0.81119E-05  1624   0.230E-02
   1 F= -.31928766E+03 E0= -.31928766E+03  d E =-.156899E-19
```

The transitions use 592 bands on a 3×3×3 mesh, and are amplified 300000 times. These are VASP's rows round the strongest, with the energy in eV on its own scale and ε₂ along xx, yy and zz, cut of the off-diagonal columns, which aren't used:

```
   2756.096347969045      0.001800902659      0.002408320341      0.001764351175
   2756.121744872605      0.004127657592      0.004367748064      0.004652049061
   2756.147141776165      0.037258998095      0.039052182067      0.042599571613
   2756.172538679725      0.218426616855      0.229778010827      0.251341838371
   2756.197935583285      0.792510078466      0.836936845903      0.918840316008
   2756.223332486844      1.791920949165      1.899394043624      2.096266699496
   2756.248729390404      2.544955272111      2.706078524288      3.008512103338
   2756.274126293964      2.287108632425      2.437298141222      2.735751207394
   2756.299523197524      1.307431031469      1.394775307800      1.583679604804
   2756.324920101084      0.476154312186      0.507932231274      0.584022581975
   2756.350317004643      0.110156080787      0.117396212737      0.136680410213
   2756.375713908204      0.016079199273      0.017110726705      0.020149688749
   2756.401110811763      0.001467668399      0.001559218940      0.001853965718
```

In the strongest row the mean of xx, yy and zz is 2.75, so before any further broadening σ = 2756.2 eV × (2.75/300000) × 815 Å³/(ħc = 1973.3 eV Å) = 1.04 Mb, as 1 Å² is 100 Mb. The table's scale differs from the bands' by a constant, and on theirs that row is at 5.03 eV.

With the PAW file's arbitrary constant, the hole changes the energy by (-319.288) − (-344.151) = 24.864 eV, and the lowest empty level is at 2.850 eV. So on the scale with that constant, which isn't the photon's energy, the transitions begin at 27.713 eV. This site stands for Cl1.

A hole in Cl2's 1s shell, on a 2×2×2 mesh. The settings with the hole are below, and then the last cycles without it and with it.

```
ENCUT = 450
LREAL = Auto
NBANDS = 128
ISMEAR = 0
SIGMA = 0.03
METAGGA = R2SCAN
ICORELEVEL = 2
CLNT = 1
CLN = 1
CLL = 0
CLZ = 1
NELECT = 240.0

       N       E                     dE             d eps       ncg     rms          rms(c)
DAV:   6    -0.344153674546E+03    0.13539E-04   -0.59326E-04  2640   0.644E-02    0.526E-02
DAV:   7    -0.344153685678E+03   -0.11132E-04   -0.33004E-05  1216   0.181E-02
   1 F= -.34415369E+03 E0= -.34415369E+03  d E =-.354628E-39
the core state eigenenergies are
   1-  1s  -2776.4152  2s   -254.4707  2p   -193.3583

       N       E                     dE             d eps       ncg     rms          rms(c)
DAV:  14    -0.318679678795E+03   -0.14137E-03   -0.25303E-04  1912   0.509E-02    0.471E-02
DAV:  15    -0.318679700895E+03   -0.22099E-04   -0.83302E-05  1400   0.289E-02
   1 F= -.31867970E+03 E0= -.31867970E+03  d E =-.815925E-15
```

The transitions use 592 bands on a 3×3×3 mesh, and are amplified 300000 times. These are VASP's rows round the strongest, with the energy in eV on its own scale and ε₂ along xx, yy and zz, cut of the off-diagonal columns, which aren't used:

```
   2756.580042308697      0.000005842793      0.002708800272      0.001137028141
   2756.605391116296      0.000060015650      0.026425393439      0.011194306442
   2756.630739923895      0.000413817478      0.166539154983      0.071401310714
   2756.656088731495      0.001971454925      0.693606653299      0.301711411046
   2756.681437539094      0.006611272626      1.953345644198      0.863464147337
   2756.706786346694      0.015641538348      3.799425219980      1.707442677639
   2756.732135154293      0.025703601319      5.176888582387      2.362612425500
   2756.757483961892      0.028497842080      4.931225623949      2.279612003282
   2756.782832769492      0.020626205223      3.212263081787      1.499197973824
   2756.808181577091      0.009473976764      1.383857220421      0.650091484081
   2756.833530384690      0.002706147107      0.381809338604      0.180152597630
   2756.858879192290      0.000474494181      0.065868287286      0.031176539862
   2756.884227999889      0.000050670438      0.006995717784      0.003319303433
```

In the strongest row the mean of xx, yy and zz is 2.52, so before any further broadening σ = 2756.7 eV × (2.52/300000) × 815 Å³/(ħc = 1973.3 eV Å) = 0.957 Mb, as 1 Å² is 100 Mb. The table's scale differs from the bands' by a constant, and on theirs that row is at 5.51 eV.

With the PAW file's arbitrary constant, the hole changes the energy by (-318.680) − (-344.154) = 25.474 eV, and the lowest empty level is at 3.332 eV. So on the scale with that constant, which isn't the photon's energy, the transitions begin at 28.806 eV. This site stands for Cl2.

A hole in Zr1's 1s shell, on a 2×2×2 mesh. The settings with the hole are below, and then the last cycles without it and with it.

```
ENCUT = 450
LREAL = Auto
NBANDS = 128
ISMEAR = 0
SIGMA = 0.03
METAGGA = R2SCAN
ICORELEVEL = 2
CLNT = 2
CLN = 1
CLL = 0
CLZ = 1
NELECT = 240.0

       N       E                     dE             d eps       ncg     rms          rms(c)
DAV:   6    -0.345929473683E+03   -0.51181E-04   -0.82209E-04  2456   0.932E-02    0.784E-02
DAV:   7    -0.345929471905E+03    0.17777E-05   -0.91602E-05  1456   0.377E-02
   1 F= -.34592947E+03 E0= -.34592947E+03  d E =-.231767E-43
the core state eigenenergies are
  25-  1s -17907.0277  2s  -2495.4749  2p  -2229.9012  3s   -413.0373  3p   -325.2352
       3d   -180.8152

       N       E                     dE             d eps       ncg     rms          rms(c)
DAV:  14    -0.125525752268E+03   -0.37510E-05   -0.32685E-04  2560   0.624E-02    0.408E-02
DAV:  15    -0.125525762938E+03   -0.10669E-04   -0.13237E-04  1872   0.362E-02
   1 F= -.12552576E+03 E0= -.12552576E+03  d E =-.421515E-12
```

The transitions use 592 bands on a 3×3×3 mesh, and are amplified 1e+07 times. These are VASP's rows round the strongest, with the energy in eV on its own scale and ε₂ along xx, yy and zz, cut of the off-diagonal columns, which aren't used:

```
  17828.298042481554      0.145901296337      1.037611582527      0.399178121147
  17828.323145735441      0.200056889054      0.911752204531      0.502768122670
  17828.348248989329      0.294474314822      0.620457302647      0.585807143115
  17828.373352243212      0.394269741071      0.392751617157      0.714114100726
  17828.398455497099      0.456314606349      0.316907076479      0.877498715692
  17828.423558750987      0.513793570966      0.338325258243      0.980057844861
  17828.448662004874      0.580213874870      0.412726519980      0.924493841778
  17828.473765258761      0.591756657451      0.490792901742      0.719352894655
  17828.498868512645      0.561024231305      0.514651867489      0.517952347698
  17828.523971766532      0.561855741116      0.476474776118      0.425912671676
  17828.549075020419      0.587610423600      0.417826247664      0.385894448424
  17828.574178274306      0.563093448812      0.363377464780      0.345620308658
  17828.599281528193      0.474452435245      0.310508580318      0.357863269661
```

In the strongest row the mean of xx, yy and zz is 0.639, so before any further broadening σ = 17828.4 eV × (0.639/1e+07) × 815 Å³/(ħc = 1973.3 eV Å) = 0.0471 Mb, as 1 Å² is 100 Mb. The table's scale differs from the bands' by a constant, and on theirs that row is at 9.53 eV.

With the PAW file's arbitrary constant, the hole changes the energy by (-125.526) − (-345.929) = 220.404 eV, and the lowest empty level is at 1.416 eV. So on the scale with that constant, which isn't the photon's energy, the transitions begin at 221.820 eV. This site stands for Zr1.

### ZrNCl, a competing phase

Within 0.02 Å its space group is R-3m, and its cell of 6 atoms has these vectors in Å, which fix x, y and z: a₁ = (-3.6045, 0.0000, 0.0000); a₂ = (1.8022, -3.1216, 0.0000); a₃ = (1.8022, 1.0405, 9.2267). Each atom's number in VASP's tables for this cell (a supercell has its own), its site and its fractional coordinates are:

```
  1 N1    0.60476 0.80238 0.40714
  2 N1    0.39524 0.19762 0.59286
  3 Cl1   0.22487 0.61244 0.83731
  4 Cl1   0.77513 0.38757 0.16270
  5 Zr1   0.76138 0.88069 0.64208
  6 Zr1   0.23862 0.11931 0.35793
```

(This table is printed above, under “NMR shieldings of Zr5Se4Xe12N24Cl12, polymorph S41”.)

Its holes are made in a supercell of 42 atoms, in which a hole's images lie at least 9.5 Å away. The electron leaves the cell, whose charge a uniform background cancels.

With this electronic permittivity, from r²SCAN for independent particles, the images' energy is 0.400 eV.

(This output is printed above, under “Core-level photoemission of Zr5Se4Xe12N24Cl12, polymorph S41”.)

A hole in N1's 1s shell, on a 2×3×2 mesh. The settings with the hole are below, and then the last cycles without it and with it.

(This output is printed above, under “Core-level photoemission of Zr5Se4Xe12N24Cl12, polymorph S41”.)

The transitions use 592 bands on a 3×4×3 mesh, and are amplified 6000 times. These are VASP's rows round the strongest, with the energy in eV on its own scale and ε₂ along xx, yy and zz, cut of the off-diagonal columns, which aren't used:

```
    395.869725766918      0.590076270492      0.702311927280      0.636268594930
    395.895367543256      0.613251709523      0.651190939807      0.631045122839
    395.921009319595      0.794010461342      0.633190908164      0.593530194279
    395.946651095933      1.114501161369      0.707726271276      0.554220124610
    395.972292872271      1.517052824189      0.946760850606      0.644673553581
    395.997934648610      1.796165708038      1.199789835632      0.917151404855
    396.023576424948      1.718423298496      1.206760887998      1.268233458852
    396.049218201287      1.349963523083      0.998023292287      1.467105202903
    396.074859977625      0.967434590089      0.842926949667      1.376742406032
    396.100501753963      0.753311725049      0.870828865671      1.162294162257
    396.126143530302      0.717401599904      0.996603003353      1.014027232531
    396.151785306640      0.732345621454      1.037839984126      0.889604660360
    396.177427082978      0.659248355548      0.897229241810      0.731058284527
```

In the strongest row the mean of xx, yy and zz is 1.4, so before any further broadening σ = 396.0 eV × (1.4/6000) × 727 Å³/(ħc = 1973.3 eV Å) = 3.4 Mb, as 1 Å² is 100 Mb. The table's scale differs from the bands' by a constant, and on theirs that row is at 11.30 eV.

With the PAW file's arbitrary constant, the hole changes the energy by (-711.304) − (-620.831) = -90.473 eV, and the lowest empty level is at 6.893 eV. So on the scale with that constant, which isn't the photon's energy, the transitions begin at -83.580 eV. This site stands for N1.

A hole in Cl1's 1s shell, on a 2×3×2 mesh. The settings with the hole are below, and then the last cycles without it and with it.

```
ENCUT = 450
LREAL = Auto
NBANDS = 176
ISMEAR = 0
SIGMA = 0.03
METAGGA = R2SCAN
ICORELEVEL = 2
CLNT = 2
CLN = 1
CLL = 0
CLZ = 1
NELECT = 336.0

       N       E                     dE             d eps       ncg     rms          rms(c)
DAV:   7    -0.620829653971E+03   -0.50511E-04   -0.29632E-03  3088   0.117E-01    0.618E-02
DAV:   8    -0.620829615061E+03    0.38909E-04   -0.28209E-04  2360   0.403E-02
   1 F= -.62082962E+03 E0= -.62082962E+03  d E =-.112833E-28
the core state eigenenergies are
  15-  1s  -2772.5744  2s   -250.6256  2p   -189.5135

       N       E                     dE             d eps       ncg     rms          rms(c)
DAV:  12    -0.599259232370E+03   -0.10731E-03   -0.42651E-04  2672   0.447E-02    0.441E-02
DAV:  13    -0.599259262502E+03   -0.30132E-04   -0.61270E-05  1728   0.211E-02
   1 F= -.59925926E+03 E0= -.59925926E+03  d E =-.183303E-18
```

The transitions use 592 bands on a 3×4×3 mesh, and are amplified 300000 times. These are VASP's rows round the strongest, with the energy in eV on its own scale and ε₂ along xx, yy and zz, cut of the off-diagonal columns, which aren't used:

```
   2766.043160492506      0.486630261681      0.497617635112      0.601988856362
   2766.068188345270      0.597627047467      0.727079937868      0.778801654099
   2766.093216198034      0.732440224994      1.020799249445      0.853772480436
   2766.118244050798      0.902143472117      1.224110317657      0.772743030713
   2766.143271903562      1.088702694036      1.313913398556      0.626378573243
   2766.168299756326      1.235670525061      1.359872747702      0.511712307866
   2766.193327609090      1.303085874417      1.367947076232      0.459975634071
   2766.218355461854      1.308763620442      1.278581233073      0.447275117886
   2766.243383314618      1.275164821580      1.073986786466      0.445147918313
   2766.268411167382      1.207104190527      0.828581768632      0.470248381114
   2766.293439020146      1.139262242723      0.655356440100      0.526159204446
   2766.318466872910      1.069038800987      0.609302925591      0.556161016441
   2766.343494725674      0.956265655738      0.675314168132      0.537992502353
```

In the strongest row the mean of xx, yy and zz is 1.04, so before any further broadening σ = 2766.2 eV × (1.04/300000) × 727 Å³/(ħc = 1973.3 eV Å) = 0.354 Mb, as 1 Å² is 100 Mb. The table's scale differs from the bands' by a constant, and on theirs that row is at 14.98 eV.

With the PAW file's arbitrary constant, the hole changes the energy by (-599.259) − (-620.830) = 21.570 eV, and the lowest empty level is at 7.026 eV. So on the scale with that constant, which isn't the photon's energy, the transitions begin at 28.596 eV. This site stands for Cl1.

A hole in Zr1's 1s shell, on a 2×3×2 mesh. The settings with the hole are below, and then the last cycles without it and with it.

```
ENCUT = 450
LREAL = Auto
NBANDS = 176
ISMEAR = 0
SIGMA = 0.03
METAGGA = R2SCAN
ICORELEVEL = 2
CLNT = 3
CLN = 1
CLL = 0
CLZ = 1
NELECT = 336.0

       N       E                     dE             d eps       ncg     rms          rms(c)
DAV:   7    -0.622608173080E+03    0.12444E-03   -0.32080E-03  3264   0.141E-01    0.484E-02
DAV:   8    -0.622608154744E+03    0.18336E-04   -0.32033E-04  2624   0.597E-02
   1 F= -.62260815E+03 E0= -.62260815E+03  d E =-.649833E-28
the core state eigenenergies are
  29-  1s -17902.0212  2s  -2490.4640  2p  -2224.8890  3s   -408.0630  3p   -320.2611
       3d   -175.8385

       N       E                     dE             d eps       ncg     rms          rms(c)
DAV:  14    -0.407370790014E+03   -0.96587E-04   -0.51573E-04  3440   0.570E-02    0.305E-02
DAV:  15    -0.407370784867E+03    0.51468E-05   -0.97385E-05  2064   0.313E-02
   1 F= -.40737078E+03 E0= -.40737078E+03  d E =-.225001E-42
```

The transitions use 592 bands on a 3×4×3 mesh, and are amplified 1e+07 times. These are VASP's rows round the strongest, with the energy in eV on its own scale and ε₂ along xx, yy and zz, cut of the off-diagonal columns, which aren't used:

```
  17839.964892786655      0.295129600147      0.313958736807      0.478108567622
  17839.989934588877      0.254106570545      0.237535589762      0.601252291625
  17840.014976391099      0.234273559781      0.229750330782      0.793968968704
  17840.040018193322      0.228992036395      0.257702605761      1.026885143131
  17840.065059995544      0.245169147742      0.298362049927      1.286295192956
  17840.090101797767      0.278757428144      0.333787269030      1.572645004235
  17840.115143599989      0.297038367684      0.334990623102      1.741551512023
  17840.140185402215      0.275446606936      0.302692644522      1.573836826775
  17840.165227204438      0.232970205422      0.266551683050      1.118394978989
  17840.190269006660      0.209201122854      0.246531995137      0.721387233873
  17840.215310808882      0.218015618452      0.250804868235      0.587490230960
  17840.240352611105      0.235105435042      0.266602536270      0.578717397319
  17840.265394413327      0.231430458034      0.265361556235      0.497865001348
```

In the strongest row the mean of xx, yy and zz is 0.791, so before any further broadening σ = 17840.1 eV × (0.791/1e+07) × 727 Å³/(ħc = 1973.3 eV Å) = 0.052 Mb, as 1 Å² is 100 Mb. The table's scale differs from the bands' by a constant, and on theirs that row is at 21.19 eV.

With the PAW file's arbitrary constant, the hole changes the energy by (-407.371) − (-622.608) = 215.237 eV, and the lowest empty level is at 6.400 eV. So on the scale with that constant, which isn't the photon's energy, the transitions begin at 221.637 eV. This site stands for Zr1.

### The spectra

Each is the mean over directions and sites, broadened by a Gaussian of 0.7 eV and a Lorentzian of 0.4 eV. Energies are counted from where the reference's curve first reaches half its greatest height. Two crystals' maxima need not be the same features. So the reference's whole curve is moved, in steps of 0.01 eV up to 4 either way, and scaled, until it fits the other best by least squares, leaving out the last 4 eV. The misfit is the root mean square of what is left, as a share of the curve's own, and the shift is given only where that is under 15%. Transitions are kept up to 20 eV above the lowest empty level, or until bands run out, so an edge with weak low states ends soon after its main peak. A charged cell's images would raise a tightly bound final state by their energy and lower a free one by as much, so they aren't corrected for. The error bar is the largest of the difference between two crystals' image energies, the fit's own uncertainty, taken as half the range of shifts whose misfit is within a tenth of the best, and the spectra's step of 0.05 eV. N's curve in S41 rests only on N7, N8 and N20 (of 24 sites). No edge came from N6, which may differ. In S41 these sites' edges stand in for their element's other sites: Cl1, Cl5, Cl6, Cl8, Cl9 and Cl12 (of 12 sites); Se1, Se2 and Se4 (of 4 sites); Zr3, Zr4 and Zr5 (of 5 sites); Xe1, Xe2, Xe6, Xe8, Xe9, Xe10, Xe11 and Xe12 (of 12 sites). A hole on N closes or all but closes the gap in Zr5Se4Xe12N24Cl12, so its charge may spread there. Transitions were kept up to at most 20 eV above the lowest empty level, and these curves end within 1 eV of their highest point: Xe's in Xe. So their main peak may be missing from the maxima, and a zero that one of them sets is only at half the height that it had reached.

#### N

The curves' zero, the half height of N2's, lies at -82.60 eV on the scale with the file's constant. The cross-sections are in Mb per atom.

| Energy (eV) | Zr5Se4Xe12N24Cl12 (S41) | N2 | ZrNCl |
| --- | --- | --- | --- |
| -4.00 | 0 | 0.0453 | 0.00833 |
| -3.75 | 0.015 | 0.051 | 0.00986 |
| -3.50 | 0.0208 | 0.0577 | 0.0121 |
| -3.25 | 0.0264 | 0.066 | 0.0149 |
| -3.00 | 0.0298 | 0.0761 | 0.0184 |
| -2.75 | 0.0331 | 0.0888 | 0.0226 |
| -2.50 | 0.0368 | 0.105 | 0.0278 |
| -2.25 | 0.0412 | 0.126 | 0.0345 |
| -2.00 | 0.0464 | 0.154 | 0.0439 |
| -1.75 | 0.0526 | 0.194 | 0.0592 |
| -1.50 | 0.0602 | 0.251 | 0.088 |
| -1.25 | 0.0696 | 0.338 | 0.142 |
| -1.00 | 0.0815 | 0.486 | 0.23 |
| -0.75 | 0.0966 | 0.768 | 0.345 |
| -0.50 | 0.117 | 1.42 | 0.477 |
| -0.25 | 0.143 | 3.03 | 0.646 |
| +0.00 | 0.181 | 6.34 | 0.866 |
| +0.25 | 0.236 | 10.3 | 1.08 |
| +0.50 | 0.323 | 11.5 | 1.19 |
| +0.75 | 0.474 | 8.5 | 1.18 |
| +1.00 | 0.78 | 4.52 | 1.07 |
| +1.25 | 1.51 | 2.07 | 0.953 |
| +1.50 | 3.26 | 1.03 | 0.924 |
| +1.75 | 6.36 | 0.605 | 1.03 |
| +2.00 | 9.25 | 0.404 | 1.25 |
| +2.25 | 9.34 | 0.291 | 1.53 |
| +2.50 | 6.75 | 0.22 | 1.81 |
| +2.75 | 3.85 | 0.173 | 1.99 |
| +3.00 | 1.94 | 0.14 | 2.01 |
| +3.25 | 0.987 | 0.115 | 1.91 |
| +3.50 | 0.562 | 0.0969 | 1.7 |
| +3.75 | 0.366 | 0.0826 | 1.43 |
| +4.00 | 0.264 | 0.0713 | 1.16 |
| +4.25 | 0.205 | 0.0622 | 0.936 |
| +4.50 | 0.167 | 0.0548 | 0.775 |
| +4.75 | 0.14 | 0.0487 | 0.694 |
| +5.00 | 0.12 | 0.0436 | 0.647 |
| +5.25 | 0.108 | 0.0395 | 0.57 |
| +5.50 | 0.105 | 0.036 | 0.484 |
| +5.75 | 0.104 | 0.0329 | 0.453 |
| +6.00 | 0.1 | 0.0294 | 0.486 |
| +6.25 | 0.0929 | 0.0236 | 0.543 |
| +6.50 | 0.0852 | 0 | 0.59 |
| +6.75 | 0.0816 | 0 | 0.635 |
| +7.00 | 0.0853 | 0.0118 | 0.697 |
| +7.25 | 0.09 | 0.023 | 0.759 |
| +7.50 | 0.0852 | 0.0422 | 0.785 |
| +7.75 | 0.0699 | 0.0639 | 0.772 |
| +8.00 | 0.0518 | 0.0746 | 0.737 |
| +8.25 | 0.0319 | 0.0682 | 0.699 |
| +8.50 | 0.0308 | 0.0519 | 0.666 |
| +8.75 | 0.0355 | 0.0362 | 0.652 |
| +9.00 | 0.049 | 0.0257 | 0.663 |
| +9.25 | 0.0713 | 0.0202 | 0.692 |
| +9.50 | 0.102 | 0.0187 | 0.716 |
| +9.75 | 0.141 | 0.0201 | 0.708 |
| +10.00 | 0.182 | 0.0242 | 0.668 |
| +10.25 | 0.221 | 0.0321 | 0.627 |
| +10.50 | 0.259 | 0.0485 | 0.617 |
| +10.75 | 0.297 | 0.081 | 0.631 |
| +11.00 | 0.335 | 0.125 | 0.633 |
| +11.25 | 0.367 | 0.158 | 0.611 |
| +11.50 | 0.388 | 0.176 | 0.578 |
| +11.75 | 0.394 | 0.224 | 0.552 |
| +12.00 | 0.392 | 0.341 | 0.545 |
| +12.25 | 0.386 | 0.485 | 0.564 |
| +12.50 | 0.376 | 0.564 | 0.638 |
| +12.75 | 0.362 | 0.566 | 0.81 |
| +13.00 | 0.348 | 0.574 | 1.05 |
| +13.25 | 0.343 | 0.619 | 1.2 |
| +13.50 | 0.352 | 0.669 | 1.17 |
| +13.75 | 0.369 | 0.721 | 1.07 |
| +14.00 | 0.386 | 0.793 | 1.01 |
| +14.25 | 0.397 | 0.882 | 0.997 |
| +14.50 | 0.403 | 0.993 | 0.98 |
| +14.75 | 0.407 | 1.1 | 0.925 |
| +15.00 | 0.417 | 1.14 | 0.828 |
| +15.25 | 0.436 | 1.1 | 0.73 |
| +15.50 | 0.463 | 1.07 | 0.676 |
| +15.75 | 0.499 | 1.07 | 0.669 |
| +16.00 | 0.548 | 1.07 | 0.676 |
| +16.25 | 0.618 | 1.07 | 0.66 |
| +16.50 | 0.704 | 1.07 | 0.607 |
| +16.75 | 0.795 | 1.09 | 0.543 |
| +17.00 | 0.879 | 1.13 | 0.491 |
| +17.25 | 0.958 | 1.26 | 0.452 |
| +17.50 | 1.03 | 1.45 | 0.428 |
| +17.75 | 1.1 | 1.63 | 0.417 |
| +18.00 | 1.21 | 1.8 |  |
| +18.25 | 1.35 | 1.96 |  |
| +18.50 | 1.48 | 2.04 |  |
| +18.75 | 1.58 | 2 |  |
| +19.00 | 1.64 | 1.82 |  |
| +19.25 | 1.66 | 1.58 |  |
| +19.50 | 1.62 |  |  |
| +19.75 | 1.53 |  |  |
| +20.00 | 1.41 |  |  |
| +20.25 | 1.32 |  |  |
| +20.50 | 1.25 |  |  |
| +20.75 | 1.18 |  |  |

#### Cl

The curves' zero, the half height of ZrSe2Cl2's, lies at 29.31 eV on the scale with the file's constant. The cross-sections are in Mb per atom.

| Energy (eV) | Zr5Se4Xe12N24Cl12 (S41) | ZrSe2Cl2 | ZrCl4 | ZrNCl |
| --- | --- | --- | --- | --- |
| -4.65 | 0.000772 | 0.000573 | 0.000801 | 0.000269 |
| -4.40 | 0.000932 | 0.000682 | 0.000944 | 0.00037 |
| -4.15 | 0.00113 | 0.000792 | 0.00118 | 0.000476 |
| -3.90 | 0.00138 | 0.000916 | 0.00142 | 0.000608 |
| -3.65 | 0.00166 | 0.00106 | 0.00172 | 0.000725 |
| -3.40 | 0.00205 | 0.00122 | 0.00212 | 0.000844 |
| -3.15 | 0.00261 | 0.00143 | 0.00271 | 0.000988 |
| -2.90 | 0.00349 | 0.00169 | 0.00365 | 0.00115 |
| -2.65 | 0.00513 | 0.00203 | 0.00542 | 0.00134 |
| -2.40 | 0.00871 | 0.00253 | 0.00937 | 0.00158 |
| -2.15 | 0.0169 | 0.00333 | 0.0184 | 0.0019 |
| -1.90 | 0.0317 | 0.00483 | 0.0345 | 0.00231 |
| -1.65 | 0.0485 | 0.00803 | 0.0514 | 0.0029 |
| -1.40 | 0.0566 | 0.0141 | 0.0566 | 0.00385 |
| -1.15 | 0.0545 | 0.022 | 0.0493 | 0.00554 |
| -0.90 | 0.05 | 0.0281 | 0.0441 | 0.00831 |
| -0.65 | 0.0477 | 0.0316 | 0.0485 | 0.0121 |
| -0.40 | 0.0476 | 0.0382 | 0.0539 | 0.0169 |
| -0.15 | 0.0508 | 0.0542 | 0.0539 | 0.0244 |
| +0.10 | 0.0591 | 0.0806 | 0.0556 | 0.0383 |
| +0.35 | 0.0682 | 0.11 | 0.0639 | 0.0595 |
| +0.60 | 0.0701 | 0.132 | 0.0715 | 0.0828 |
| +0.85 | 0.0667 | 0.136 | 0.0729 | 0.101 |
| +1.10 | 0.0676 | 0.119 | 0.0756 | 0.114 |
| +1.35 | 0.0733 | 0.0932 | 0.082 | 0.121 |
| +1.60 | 0.0745 | 0.0705 | 0.0822 | 0.124 |
| +1.85 | 0.0654 | 0.0537 | 0.0694 | 0.119 |
| +2.10 | 0.0493 | 0.041 | 0.0493 | 0.105 |
| +2.35 | 0.0344 | 0.0312 | 0.0325 | 0.0877 |
| +2.60 | 0.0253 | 0.0234 | 0.0223 | 0.0756 |
| +2.85 | 0.0211 | 0.0177 | 0.0171 | 0.0683 |
| +3.10 | 0.0201 | 0.0148 | 0.0153 | 0.0636 |
| +3.35 | 0.0212 | 0.0157 | 0.016 | 0.0615 |
| +3.60 | 0.0251 | 0.0215 | 0.0184 | 0.0609 |
| +3.85 | 0.0341 | 0.0331 | 0.0225 | 0.0584 |
| +4.10 | 0.05 | 0.0501 | 0.0297 | 0.053 |
| +4.35 | 0.0714 | 0.0696 | 0.0414 | 0.0465 |
| +4.60 | 0.0941 | 0.0874 | 0.0573 | 0.0417 |
| +4.85 | 0.114 | 0.101 | 0.0785 | 0.0406 |
| +5.10 | 0.128 | 0.109 | 0.105 | 0.044 |
| +5.35 | 0.138 | 0.112 | 0.133 | 0.0515 |
| +5.60 | 0.144 | 0.111 | 0.156 | 0.0644 |
| +5.85 | 0.149 | 0.108 | 0.166 | 0.0845 |
| +6.10 | 0.15 | 0.104 | 0.163 | 0.109 |
| +6.35 | 0.145 | 0.104 | 0.152 | 0.129 |
| +6.60 | 0.138 | 0.107 | 0.143 | 0.145 |
| +6.85 | 0.131 | 0.113 | 0.141 | 0.163 |
| +7.10 | 0.128 | 0.12 | 0.144 | 0.183 |
| +7.35 | 0.126 | 0.125 | 0.147 | 0.19 |
| +7.60 | 0.122 | 0.128 | 0.146 | 0.179 |
| +7.85 | 0.116 | 0.13 | 0.14 | 0.16 |
| +8.10 | 0.108 | 0.13 | 0.131 | 0.143 |
| +8.35 | 0.0995 | 0.13 | 0.122 | 0.128 |
| +8.60 | 0.092 | 0.128 | 0.113 | 0.113 |
| +8.85 | 0.0853 | 0.125 | 0.104 | 0.103 |
| +9.10 | 0.0795 | 0.119 | 0.0947 | 0.101 |
| +9.35 | 0.0751 | 0.113 | 0.0856 | 0.101 |
| +9.60 | 0.072 | 0.107 | 0.0773 | 0.0953 |
| +9.85 | 0.0697 | 0.102 | 0.07 | 0.086 |
| +10.10 | 0.0681 | 0.0984 | 0.0637 | 0.0776 |
| +10.35 | 0.0672 | 0.0947 | 0.0583 | 0.0728 |
| +10.60 | 0.0668 | 0.091 | 0.0542 | 0.0707 |
| +10.85 | 0.0668 | 0.0872 | 0.0519 | 0.0691 |
| +11.10 | 0.0671 | 0.0837 | 0.0512 | 0.0652 |
| +11.35 | 0.0677 | 0.0804 | 0.0521 | 0.0585 |
| +11.60 | 0.0687 | 0.0762 | 0.0534 | 0.051 |
| +11.85 | 0.0702 | 0.071 | 0.0545 | 0.0456 |
| +12.10 | 0.0722 | 0.0666 | 0.0552 | 0.0433 |
| +12.35 | 0.0741 | 0.0649 | 0.056 | 0.0433 |
| +12.60 | 0.0755 | 0.0661 | 0.0574 | 0.0446 |
| +12.85 | 0.0768 | 0.068 | 0.059 | 0.0486 |
| +13.10 | 0.0783 | 0.0687 | 0.0606 | 0.057 |
| +13.35 | 0.0797 | 0.0678 | 0.0622 | 0.0685 |
| +13.60 | 0.081 | 0.0664 | 0.0638 | 0.0798 |
| +13.85 | 0.0824 | 0.0652 | 0.0656 | 0.0887 |
| +14.10 | 0.0841 | 0.0651 | 0.0677 | 0.0944 |
| +14.35 | 0.086 | 0.0663 | 0.0702 | 0.0959 |
| +14.60 | 0.0879 | 0.0684 | 0.0729 | 0.0938 |
| +14.85 | 0.0895 | 0.0713 | 0.0757 | 0.0906 |
| +15.10 | 0.091 | 0.0756 | 0.0791 | 0.0892 |
| +15.35 | 0.0922 | 0.0813 | 0.0833 | 0.0918 |
| +15.60 | 0.0925 | 0.0861 | 0.0877 | 0.0982 |
| +15.85 | 0.0922 | 0.0889 | 0.092 | 0.106 |
| +16.10 | 0.0922 | 0.0909 | 0.0962 | 0.113 |
| +16.35 | 0.0926 | 0.0935 | 0.101 | 0.118 |
| +16.60 | 0.0935 | 0.0959 | 0.107 | 0.122 |
| +16.85 | 0.0949 | 0.0966 | 0.113 | 0.123 |
| +17.10 | 0.0967 | 0.0952 | 0.117 | 0.12 |
| +17.35 |  | 0.0933 |  | 0.114 |
| +17.60 |  | 0.0929 |  | 0.106 |
| +17.85 |  | 0.0939 |  | 0.102 |
| +18.10 |  |  |  | 0.102 |

#### Se

The curves' zero, the half height of ZrSe2Cl2's, lies at 307.22 eV on the scale with the file's constant. The cross-sections are in Mb per atom.

| Energy (eV) | Zr5Se4Xe12N24Cl12 (S41) | ZrSe2Cl2 |
| --- | --- | --- |
| -3.85 | 0.000229 | 0.000317 |
| -3.60 | 0.000272 | 0.000375 |
| -3.35 | 0.000323 | 0.000451 |
| -3.10 | 0.000388 | 0.000538 |
| -2.85 | 0.000469 | 0.000654 |
| -2.60 | 0.000571 | 0.000781 |
| -2.35 | 0.000705 | 0.000932 |
| -2.10 | 0.000903 | 0.00112 |
| -1.85 | 0.00124 | 0.00138 |
| -1.60 | 0.0019 | 0.00172 |
| -1.35 | 0.00322 | 0.00223 |
| -1.10 | 0.00535 | 0.00304 |
| -0.85 | 0.00795 | 0.00448 |
| -0.60 | 0.0111 | 0.00749 |
| -0.35 | 0.0156 | 0.0147 |
| -0.10 | 0.0205 | 0.0311 |
| +0.15 | 0.0234 | 0.0561 |
| +0.40 | 0.0234 | 0.0731 |
| +0.65 | 0.0217 | 0.0648 |
| +0.90 | 0.0204 | 0.0418 |
| +1.15 | 0.021 | 0.0238 |
| +1.40 | 0.0231 | 0.0158 |
| +1.65 | 0.025 | 0.0149 |
| +1.90 | 0.0253 | 0.0193 |
| +2.15 | 0.0246 | 0.028 |
| +2.40 | 0.0239 | 0.0375 |
| +2.65 | 0.0235 | 0.044 |
| +2.90 | 0.0224 | 0.0455 |
| +3.15 | 0.0198 | 0.0414 |
| +3.40 | 0.0162 | 0.0335 |
| +3.65 | 0.0128 | 0.0259 |
| +3.90 | 0.00987 | 0.0205 |
| +4.15 | 0.00759 | 0.0164 |
| +4.40 | 0.00628 | 0.0126 |
| +4.65 | 0.00588 | 0.00914 |
| +4.90 | 0.00619 | 0.00625 |
| +5.15 | 0.00752 | 0.00428 |
| +5.40 | 0.0103 | 0.00321 |
| +5.65 | 0.0147 | 0.00291 |
| +5.90 | 0.0198 | 0.00329 |
| +6.15 | 0.0245 | 0.00424 |
| +6.40 | 0.0281 | 0.0056 |
| +6.65 | 0.0306 | 0.00715 |
| +6.90 | 0.0321 | 0.00876 |
| +7.15 | 0.0325 | 0.0104 |
| +7.40 | 0.0321 | 0.0121 |
| +7.65 | 0.0318 | 0.0138 |
| +7.90 | 0.0315 | 0.0154 |
| +8.15 | 0.0314 | 0.0173 |
| +8.40 | 0.0314 | 0.0197 |
| +8.65 | 0.0317 | 0.0224 |
| +8.90 | 0.0319 | 0.0248 |
| +9.15 | 0.0316 | 0.0264 |
| +9.40 | 0.0305 | 0.0268 |
| +9.65 | 0.0285 | 0.026 |
| +9.90 | 0.0262 | 0.0251 |
| +10.15 | 0.0237 | 0.0249 |
| +10.40 | 0.0214 | 0.0254 |
| +10.65 | 0.0194 | 0.026 |
| +10.90 | 0.0178 | 0.0263 |
| +11.15 | 0.0167 | 0.0262 |
| +11.40 | 0.016 | 0.0256 |
| +11.65 | 0.0157 | 0.0249 |
| +11.90 | 0.0155 | 0.0242 |
| +12.15 | 0.0151 | 0.0233 |
| +12.40 | 0.0146 | 0.0219 |
| +12.65 | 0.0141 | 0.0203 |
| +12.90 | 0.014 | 0.0188 |
| +13.15 | 0.0141 | 0.018 |
| +13.40 | 0.0145 | 0.0176 |
| +13.65 | 0.015 | 0.0174 |
| +13.90 | 0.0157 | 0.0172 |
| +14.15 | 0.0163 | 0.0169 |
| +14.40 | 0.0167 | 0.0166 |
| +14.65 | 0.0169 | 0.0169 |
| +14.90 | 0.017 | 0.0176 |
| +15.15 | 0.017 | 0.0179 |
| +15.40 | 0.0172 | 0.0173 |
| +15.65 | 0.0174 | 0.0164 |
| +15.90 | 0.0174 | 0.0159 |
| +16.15 | 0.0173 | 0.0159 |
| +16.40 | 0.0171 | 0.0161 |
| +16.65 | 0.0168 | 0.0165 |
| +16.90 | 0.0166 | 0.0168 |
| +17.15 | 0.0167 | 0.0172 |
| +17.40 | 0.017 | 0.0174 |
| +17.65 | 0.0176 | 0.0174 |
| +17.90 | 0.0181 | 0.0171 |
| +18.15 |  | 0.0167 |
| +18.40 |  | 0.0166 |
| +18.65 |  | 0.0169 |
| +18.90 |  | 0.0174 |
| +19.15 |  | 0.0179 |

#### Zr

The curves' zero, the half height of ZrSe2Cl2's, lies at 228.44 eV on the scale with the file's constant. The cross-sections are in Mb per atom.

| Energy (eV) | Zr5Se4Xe12N24Cl12 (S41) | ZrSe2Cl2 | ZrCl4 | ZrNCl |
| --- | --- | --- | --- | --- |
| -10.25 | 0 | 0 | 0 | 0.0000263 |
| -10.00 | 0 | 0 | 0 | 0.0000338 |
| -9.75 | 0.0000231 | 0 | 0 | 0.0000438 |
| -9.50 | 0.0000264 | 0 | 0 | 0.0000539 |
| -9.25 | 0.0000303 | 0 | 0 | 0.0000636 |
| -9.00 | 0.0000354 | 0 | 0 | 0.0000737 |
| -8.75 | 0.0000421 | 0 | 0.0000261 | 0.0000861 |
| -8.50 | 0.0000516 | 0 | 0.0000306 | 0.000102 |
| -8.25 | 0.0000653 | 0 | 0.0000365 | 0.000123 |
| -8.00 | 0.0000865 | 0 | 0.0000451 | 0.000152 |
| -7.75 | 0.000122 | 0.0000373 | 0.0000594 | 0.000198 |
| -7.50 | 0.000181 | 0.0000499 | 0.0000866 | 0.000281 |
| -7.25 | 0.000273 | 0.0000562 | 0.000146 | 0.00044 |
| -7.00 | 0.000387 | 0.0000597 | 0.000261 | 0.000685 |
| -6.75 | 0.000484 | 0.0000703 | 0.000405 | 0.000928 |
| -6.50 | 0.000543 | 0.000103 | 0.00047 | 0.00111 |
| -6.25 | 0.000654 | 0.000175 | 0.000413 | 0.00141 |
| -6.00 | 0.000986 | 0.000303 | 0.000339 | 0.00203 |
| -5.75 | 0.00169 | 0.000469 | 0.00036 | 0.00305 |
| -5.50 | 0.00279 | 0.000596 | 0.000562 | 0.00438 |
| -5.25 | 0.00393 | 0.000605 | 0.00113 | 0.00573 |
| -5.00 | 0.0044 | 0.000537 | 0.00226 | 0.0066 |
| -4.75 | 0.00399 | 0.000529 | 0.00359 | 0.00699 |
| -4.50 | 0.00317 | 0.000663 | 0.00403 | 0.00739 |
| -4.25 | 0.00233 | 0.00091 | 0.00331 | 0.00806 |
| -4.00 | 0.00162 | 0.00118 | 0.00234 | 0.00851 |
| -3.75 | 0.00116 | 0.00136 | 0.00165 | 0.00802 |
| -3.50 | 0.000935 | 0.00141 | 0.00112 | 0.00663 |
| -3.25 | 0.000888 | 0.00137 | 0.000721 | 0.00523 |
| -3.00 | 0.000938 | 0.00131 | 0.000502 | 0.00452 |
| -2.75 | 0.00102 | 0.00122 | 0.000432 | 0.00447 |
| -2.50 | 0.00108 | 0.00111 | 0.000482 | 0.00474 |
| -2.25 | 0.00108 | 0.00104 | 0.000645 | 0.00506 |
| -2.00 | 0.00104 | 0.00112 | 0.000866 | 0.00533 |
| -1.75 | 0.00104 | 0.00149 | 0.00101 | 0.0054 |
| -1.50 | 0.00118 | 0.00231 | 0.00101 | 0.00515 |
| -1.25 | 0.00155 | 0.00351 | 0.000922 | 0.00469 |
| -1.00 | 0.00228 | 0.00477 | 0.000866 | 0.00418 |
| -0.75 | 0.00368 | 0.00601 | 0.000912 | 0.00376 |
| -0.50 | 0.00619 | 0.00773 | 0.0011 | 0.00355 |
| -0.25 | 0.01 | 0.0104 | 0.00145 | 0.00363 |
| +0.00 | 0.0144 | 0.0136 | 0.00204 | 0.00416 |
| +0.25 | 0.0176 | 0.0161 | 0.00306 | 0.00541 |
| +0.50 | 0.0184 | 0.0174 | 0.00508 | 0.00735 |
| +0.75 | 0.0176 | 0.0177 | 0.00884 | 0.00918 |
| +1.00 | 0.0168 | 0.0178 | 0.0145 | 0.00997 |
| +1.25 | 0.0167 | 0.0185 | 0.0207 | 0.00977 |
| +1.50 | 0.0175 | 0.0196 | 0.025 | 0.00938 |
| +1.75 | 0.0188 | 0.021 | 0.0258 | 0.00918 |
| +2.00 | 0.0203 | 0.0225 | 0.0239 | 0.00909 |
| +2.25 | 0.0212 | 0.0242 | 0.0213 | 0.00901 |
| +2.50 | 0.0215 | 0.0259 | 0.0193 | 0.00894 |
| +2.75 | 0.0216 | 0.0264 | 0.0184 | 0.00899 |
| +3.00 | 0.0217 | 0.0257 | 0.0187 | 0.00924 |
| +3.25 | 0.0217 | 0.0247 | 0.0201 | 0.0095 |
| +3.50 | 0.0215 | 0.0241 | 0.0215 | 0.00975 |
| +3.75 | 0.0209 | 0.0238 | 0.0219 | 0.0101 |
| +4.00 | 0.0198 | 0.0228 | 0.0213 | 0.0105 |
| +4.25 | 0.0186 | 0.0212 | 0.0205 | 0.0108 |
| +4.50 | 0.0173 | 0.0195 | 0.0199 | 0.0111 |
| +4.75 | 0.0164 | 0.018 | 0.0194 | 0.0115 |
| +5.00 | 0.0157 | 0.0169 | 0.0189 | 0.0119 |
| +5.25 | 0.0152 | 0.0159 | 0.0186 | 0.0119 |
| +5.50 | 0.0147 | 0.0148 | 0.0183 | 0.0115 |
| +5.75 | 0.0144 | 0.0138 | 0.0182 | 0.0107 |
| +6.00 | 0.0144 | 0.013 | 0.0182 | 0.00998 |
| +6.25 | 0.0144 | 0.0125 | 0.0182 | 0.00934 |
| +6.50 | 0.0141 | 0.0122 | 0.0178 | 0.00903 |
| +6.75 | 0.0137 | 0.0118 | 0.0171 | 0.00918 |
| +7.00 | 0.0133 | 0.0114 | 0.0163 | 0.00998 |
| +7.25 | 0.0129 | 0.0113 | 0.0152 | 0.0119 |
| +7.50 | 0.0127 | 0.0115 | 0.0138 | 0.0153 |
| +7.75 | 0.0127 | 0.0119 | 0.0125 | 0.0192 |
| +8.00 | 0.0128 | 0.0121 | 0.0115 | 0.0214 |
| +8.25 | 0.0129 | 0.0121 | 0.0107 | 0.0216 |
| +8.50 | 0.013 | 0.0119 | 0.0106 | 0.0212 |
| +8.75 | 0.013 | 0.0117 | 0.011 | 0.0208 |
| +9.00 | 0.0129 | 0.0114 | 0.0114 | 0.0198 |
| +9.25 | 0.0128 | 0.011 | 0.0115 | 0.0179 |
| +9.50 | 0.0124 | 0.0108 | 0.0114 | 0.0156 |
| +9.75 | 0.012 | 0.0107 | 0.0115 | 0.0136 |
| +10.00 | 0.0118 | 0.0109 | 0.0116 | 0.0125 |
| +10.25 | 0.0116 | 0.0112 | 0.0115 | 0.012 |
| +10.50 | 0.0116 | 0.0115 | 0.0113 | 0.012 |
| +10.75 | 0.0116 | 0.0115 | 0.0109 | 0.0123 |
| +11.00 | 0.0115 | 0.0112 | 0.0105 | 0.0123 |
| +11.25 | 0.0114 | 0.0111 | 0.0106 | 0.0117 |
| +11.50 | 0.0113 | 0.0111 | 0.0107 | 0.011 |
| +11.75 |  | 0.0112 | 0.0107 | 0.0105 |
| +12.00 |  |  | 0.0105 | 0.0102 |
| +12.25 |  |  | 0.0106 |  |

#### Xe

The curves' zero, the half height of Xe's, lies at 590.43 eV on the scale with the file's constant. The cross-sections are in Mb per atom.

| Energy (eV) | Zr5Se4Xe12N24Cl12 (S41) | Xe |
| --- | --- | --- |
| -7.70 | 0 | 0 |
| -7.45 | 0 | 0 |
| -7.20 | 0 | 0 |
| -6.95 | 0 | 0 |
| -6.70 | 0 | 0 |
| -6.45 | 0 | 0 |
| -6.20 | 0 | 0 |
| -5.95 | 0 | 0 |
| -5.70 | 0 | 0 |
| -5.45 | 0.0000127 | 0.000015 |
| -5.20 | 0.0000191 | 0.0000228 |
| -4.95 | 0.0000319 | 0.0000305 |
| -4.70 | 0.0000476 | 0.0000378 |
| -4.45 | 0.0000649 | 0.0000456 |
| -4.20 | 0.0000863 | 0.0000559 |
| -3.95 | 0.000115 | 0.0000674 |
| -3.70 | 0.000152 | 0.0000788 |
| -3.45 | 0.00019 | 0.0000914 |
| -3.20 | 0.000226 | 0.000106 |
| -2.95 | 0.000273 | 0.000125 |
| -2.70 | 0.000359 | 0.000147 |
| -2.45 | 0.000508 | 0.000176 |
| -2.20 | 0.000682 | 0.00021 |
| -1.95 | 0.000787 | 0.000256 |
| -1.70 | 0.000781 | 0.000322 |
| -1.45 | 0.000733 | 0.00042 |
| -1.20 | 0.000731 | 0.000575 |
| -0.95 | 0.000829 | 0.000845 |
| -0.70 | 0.00106 | 0.00138 |
| -0.45 | 0.00147 | 0.00248 |
| -0.20 | 0.00212 | 0.00442 |
| +0.05 | 0.00311 | 0.00716 |
| +0.30 | 0.00466 | 0.00988 |
| +0.55 | 0.00695 | 0.0112 |
| +0.80 | 0.00952 | 0.0106 |
| +1.05 | 0.0112 | 0.00952 |
| +1.30 | 0.0115 | 0.00897 |
| +1.55 | 0.0107 | 0.00887 |
| +1.80 | 0.00964 | 0.00856 |
| +2.05 | 0.0088 | 0.0077 |
| +2.30 | 0.00813 | 0.00671 |
| +2.55 | 0.00754 | 0.00618 |
| +2.80 | 0.00702 | 0.00612 |
| +3.05 | 0.00659 | 0.00607 |
| +3.30 | 0.00626 | 0.00568 |
| +3.55 | 0.00599 | 0.00501 |
| +3.80 | 0.00571 | 0.00435 |
| +4.05 | 0.0054 | 0.00383 |
| +4.30 | 0.00505 | 0.00338 |
| +4.55 | 0.00471 | 0.00306 |
| +4.80 | 0.00442 | 0.00295 |
| +5.05 | 0.00423 | 0.00304 |
| +5.30 | 0.00414 | 0.00312 |
| +5.55 | 0.00409 | 0.00321 |
| +5.80 | 0.00408 | 0.00339 |
| +6.05 | 0.00409 | 0.0036 |
| +6.30 | 0.00412 | 0.00369 |
| +6.55 | 0.00417 | 0.00368 |
| +6.80 | 0.00426 | 0.00364 |
| +7.05 | 0.00444 | 0.00361 |
| +7.30 | 0.00466 | 0.00373 |
| +7.55 | 0.00489 | 0.00404 |
| +7.80 | 0.00506 | 0.00439 |
| +8.05 | 0.00517 | 0.00473 |
| +8.30 | 0.00521 | 0.00517 |
| +8.55 | 0.00519 | 0.00578 |
| +8.80 | 0.00516 | 0.00637 |
| +9.05 | 0.00514 | 0.00668 |
| +9.30 | 0.00514 | 0.00678 |
| +9.55 | 0.00514 | 0.00687 |
| +9.80 | 0.00514 | 0.00695 |
| +10.05 | 0.00515 | 0.00695 |
| +10.30 | 0.00518 | 0.00678 |
| +10.55 | 0.00528 | 0.00638 |
| +10.80 | 0.00543 | 0.00593 |
| +11.05 | 0.00559 | 0.00572 |
| +11.30 | 0.00572 | 0.00583 |
| +11.55 | 0.00584 | 0.00618 |
| +11.80 | 0.00591 | 0.00669 |
| +12.05 | 0.00597 | 0.00731 |
| +12.30 | 0.00604 | 0.00797 |
| +12.55 | 0.00613 | 0.00838 |
| +12.80 | 0.00626 | 0.00823 |
| +13.05 | 0.0064 | 0.00762 |
| +13.30 | 0.00653 | 0.00709 |
| +13.55 | 0.00666 | 0.00713 |
| +13.80 | 0.00677 | 0.00757 |
| +14.05 | 0.00684 | 0.00777 |
| +14.30 |  | 0.00747 |
| +14.55 |  | 0.00694 |
| +14.80 |  | 0.0065 |
| +15.05 |  | 0.00633 |
| +15.30 |  | 0.00666 |
| +15.55 |  | 0.0076 |
| +15.80 |  | 0.00894 |
| +16.05 |  | 0.0103 |
| +16.30 |  | 0.0116 |
| +16.55 |  | 0.0125 |
| +16.80 |  | 0.0123 |
| +17.05 |  | 0.0109 |
| +17.30 |  | 0.00891 |
| +17.55 |  | 0.00706 |

| Element | Phase | Fitted shift (eV) | The fit's uncertainty (eV) | Difference of image energies (eV) |
| --- | --- | --- | --- | --- |
| N | Zr5Se4Xe12N24Cl12 (S41) | +1.71 | 0.02 | 0.72 |
| Zr | Zr5Se4Xe12N24Cl12 (S41) | +0.01 | 0.20 | 0.20 |

| Element | Phase | Reference | Up to five most prominent maxima, in eV (height in Mb) | Misfit to the reference (%) | Shift that aligns them (eV) |
| --- | --- | --- | --- | --- | --- |
| N | Zr5Se4Xe12N24Cl12 (S41) | N2 | +2.1 (9.72), +19.2 (1.66) | 8.1 | +1.71 ± 0.72 |
| N | N2 | N2 | +0.5 (11.6), +18.5 (2.04) | the reference |  |
| N | ZrNCl | N2 | +0.6 (1.2), +2.9 (2.02), +7.5 (0.785), +9.6 (0.717), +13.3 (1.2) | 77.4 | shapes differ |
| Cl | Zr5Se4Xe12N24Cl12 (S41) | ZrSe2Cl2 | -1.3 (0.0568), +1.5 (0.0751), +6.0 (0.15) | 29.1 | shapes differ |
| Cl | ZrSe2Cl2 | ZrSe2Cl2 | +0.7 (0.137), +5.4 (0.112), +8.1 (0.13) | the reference |  |
| Cl | ZrCl4 | ZrSe2Cl2 | -1.4 (0.0568), +1.5 (0.0836), +5.9 (0.167), +7.4 (0.147) | 31.7 | shapes differ |
| Cl | ZrNCl | ZrSe2Cl2 | +1.6 (0.124), +7.3 (0.19), +14.3 (0.0959), +16.8 (0.123) | 33.6 | shapes differ |
| Se | Zr5Se4Xe12N24Cl12 (S41) | ZrSe2Cl2 | +0.2 (0.0238), +1.8 (0.0253), +7.1 (0.0325) | 52.6 | shapes differ |
| Se | ZrSe2Cl2 | ZrSe2Cl2 | +0.5 (0.0736), +2.9 (0.0456), +9.3 (0.0268) | the reference |  |
| Zr | Zr5Se4Xe12N24Cl12 (S41) | ZrSe2Cl2 | -5.0 (0.0044), +0.4 (0.0184), +3.2 (0.0217) | 13.0 | +0.01 ± 0.20 |
| Zr | ZrSe2Cl2 | ZrSe2Cl2 | +2.7 (0.0264), +8.1 (0.0122) | the reference |  |
| Zr | ZrCl4 | ZrSe2Cl2 | -4.5 (0.00405), +1.7 (0.0259), +3.7 (0.0219), +10.1 (0.0116) | 21.1 | shapes differ |
| Zr | ZrNCl | ZrSe2Cl2 | -4.0 (0.00851), -1.8 (0.00541), +1.0 (0.00998), +5.1 (0.0119), +8.1 (0.0217) | 49.2 | shapes differ |
| Xe | Zr5Se4Xe12N24Cl12 (S41) | Xe | +1.2 (0.0115) | 15.7 | shapes differ |
| Xe | Xe | Xe | +0.6 (0.0112), +9.9 (0.00697), +12.6 (0.0084), +14.0 (0.00777), +16.6 (0.0126) | the reference |  |

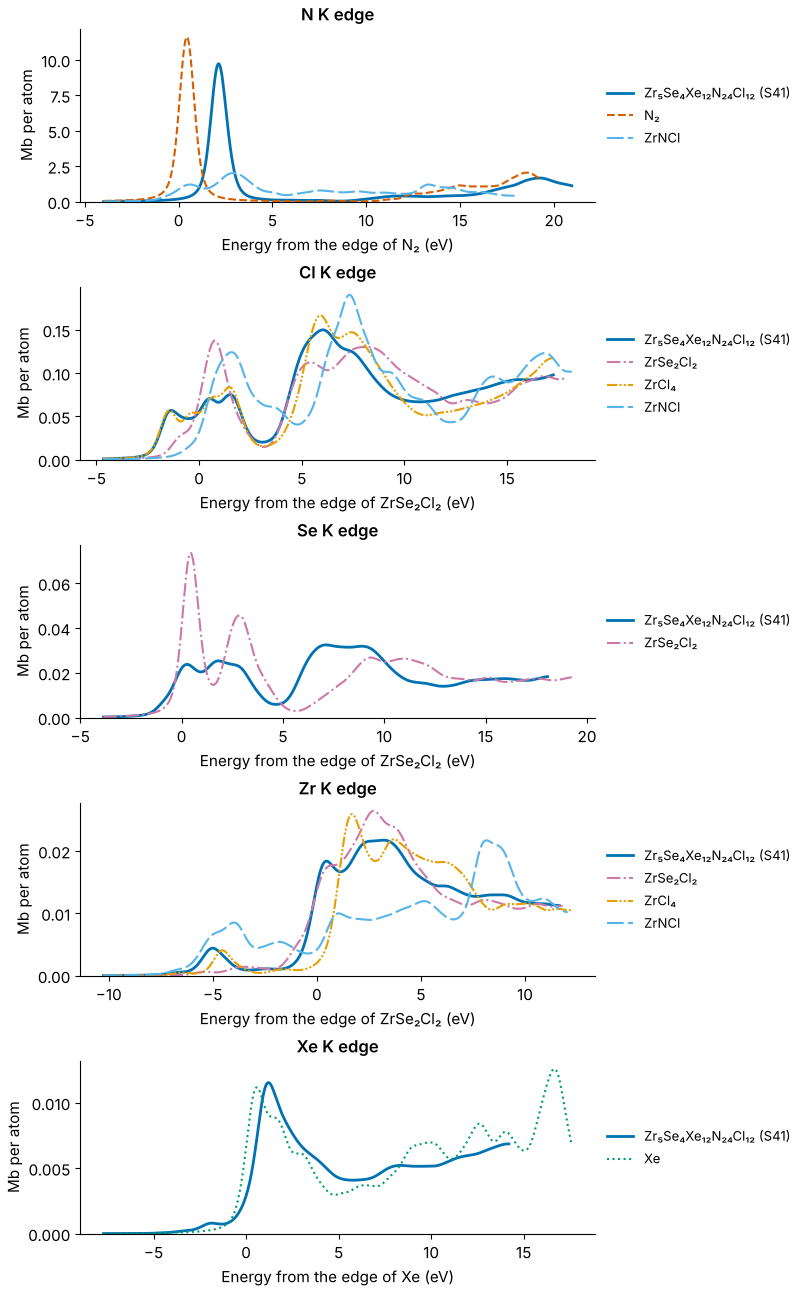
The K edges of a powder of Zr5Se4Xe12N24Cl12 (S41) and of its competing phases, with a whole core hole, in r²SCAN. Lines are broadened by a Gaussian of 0.7 eV and a Lorentzian of 0.4 eV. The hole's lifetime isn't included, and would blur a heavy element's edge much more.

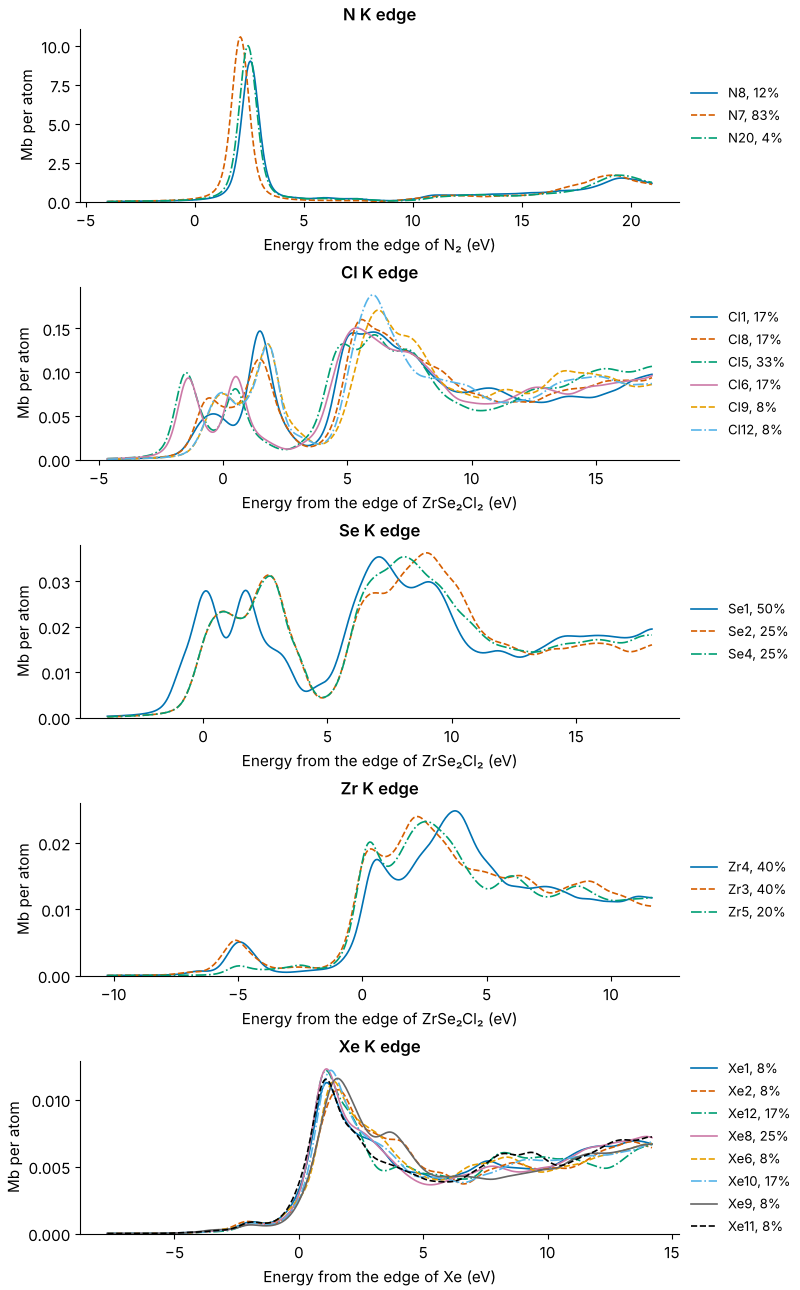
The K edges of single sites of Zr5Se4Xe12N24Cl12 (S41), each with the share of the element's atoms that it stands for.

### Wall times

Each is the whole time from the start to the converged result. Like runs can differ several times over from one machine to another.

```
VASP, r²SCAN, ground state, a hole in N7's 1s and its K edge, Zr5Se4Xe12N24Cl12 (S41), 57 atoms, 450 eV, 2×2×2 k-points, then 1216 bands on 3×2×2: 47.6 min on 16 virtual CPU cores (AMD EPYC)
VASP, r²SCAN, ground state, a hole in N8's 1s and its K edge, Zr5Se4Xe12N24Cl12 (S41), 57 atoms, 450 eV, 2×2×2 k-points, then 1216 bands on 3×2×2: 24.7 min on 16 virtual CPU cores (AMD EPYC)
VASP, r²SCAN, ground state, a hole in N20's 1s and its K edge, Zr5Se4Xe12N24Cl12 (S41), 57 atoms, 450 eV, 2×2×2 k-points, then 1216 bands on 3×2×2: 139.8 min on 16 virtual CPU cores (AMD EPYC)
VASP, r²SCAN, ground state, a hole in Cl1's 1s and its K edge, Zr5Se4Xe12N24Cl12 (S41), 57 atoms, 450 eV, 2×2×2 k-points, then 1216 bands on 3×2×2: 22.2 min on 16 virtual CPU cores (AMD EPYC)
VASP, r²SCAN, ground state, a hole in Cl5's 1s and its K edge, Zr5Se4Xe12N24Cl12 (S41), 57 atoms, 450 eV, 2×2×2 k-points, then 1216 bands on 3×2×2: 66.3 min on 16 virtual CPU cores (Intel(R) Xeon(R) Processor @ 2.80GHz)
VASP, r²SCAN, ground state, a hole in Cl6's 1s and its K edge, Zr5Se4Xe12N24Cl12 (S41), 57 atoms, 450 eV, 2×2×2 k-points, then 1216 bands on 3×2×2: 57.7 min on 16 virtual CPU cores (AMD EPYC)
VASP, r²SCAN, ground state, a hole in Cl8's 1s and its K edge, Zr5Se4Xe12N24Cl12 (S41), 57 atoms, 450 eV, 2×2×2 k-points, then 1216 bands on 3×2×2: 47.7 min on 16 virtual CPU cores (Intel(R) Xeon(R) Processor @ 2.80GHz)
VASP, r²SCAN, ground state, a hole in Cl9's 1s and its K edge, Zr5Se4Xe12N24Cl12 (S41), 57 atoms, 450 eV, 2×2×2 k-points, then 1216 bands on 3×2×2: 36.2 min on 16 virtual CPU cores (AMD EPYC)
VASP, r²SCAN, ground state, a hole in Cl12's 1s and its K edge, Zr5Se4Xe12N24Cl12 (S41), 57 atoms, 450 eV, 2×2×2 k-points, then 1216 bands on 3×2×2: 48.5 min on 16 virtual CPU cores (AMD EPYC)
VASP, r²SCAN, ground state, a hole in Se1's 1s and its K edge, Zr5Se4Xe12N24Cl12 (S41), 57 atoms, 450 eV, 2×2×2 k-points, then 1216 bands on 3×2×2: 44.4 min on 16 virtual CPU cores (AMD EPYC)
VASP, r²SCAN, ground state, a hole in Se2's 1s and its K edge, Zr5Se4Xe12N24Cl12 (S41), 57 atoms, 450 eV, 2×2×2 k-points, then 1216 bands on 3×2×2: 44.2 min on 16 virtual CPU cores (AMD EPYC)
VASP, r²SCAN, ground state, a hole in Se4's 1s and its K edge, Zr5Se4Xe12N24Cl12 (S41), 57 atoms, 450 eV, 2×2×2 k-points, then 1216 bands on 3×2×2: 46.1 min on 16 virtual CPU cores (AMD EPYC)
VASP, r²SCAN, ground state, a hole in Zr3's 1s and its K edge, Zr5Se4Xe12N24Cl12 (S41), 57 atoms, 450 eV, 2×2×2 k-points, then 1216 bands on 3×2×2: 46.9 min on 16 virtual CPU cores (AMD EPYC)
VASP, r²SCAN, ground state, a hole in Zr4's 1s and its K edge, Zr5Se4Xe12N24Cl12 (S41), 57 atoms, 450 eV, 2×2×2 k-points, then 1216 bands on 3×2×2: 53.0 min on 16 virtual CPU cores (AMD EPYC)
VASP, r²SCAN, ground state, a hole in Zr5's 1s and its K edge, Zr5Se4Xe12N24Cl12 (S41), 57 atoms, 450 eV, 2×2×2 k-points, then 1216 bands on 3×2×2: 40.9 min on 16 virtual CPU cores (AMD EPYC)
VASP, r²SCAN, ground state, a hole in Xe1's 1s and its K edge, Zr5Se4Xe12N24Cl12 (S41), 57 atoms, 450 eV, 2×2×2 k-points, then 1216 bands on 3×2×2: 59.6 min on 16 virtual CPU cores (AMD EPYC)
VASP, r²SCAN, ground state, a hole in Xe2's 1s and its K edge, Zr5Se4Xe12N24Cl12 (S41), 57 atoms, 450 eV, 2×2×2 k-points, then 1216 bands on 3×2×2: 52.3 min on 16 virtual CPU cores (AMD EPYC)
VASP, r²SCAN, ground state, a hole in Xe6's 1s and its K edge, Zr5Se4Xe12N24Cl12 (S41), 57 atoms, 450 eV, 2×2×2 k-points, then 1216 bands on 3×2×2: 51.3 min on 16 virtual CPU cores (AMD EPYC)
VASP, r²SCAN, ground state, a hole in Xe8's 1s and its K edge, Zr5Se4Xe12N24Cl12 (S41), 57 atoms, 450 eV, 2×2×2 k-points, then 1216 bands on 3×2×2: 48.7 min on 16 virtual CPU cores (Intel(R) Xeon(R) Processor @ 2.80GHz)
VASP, r²SCAN, ground state, a hole in Xe9's 1s and its K edge, Zr5Se4Xe12N24Cl12 (S41), 57 atoms, 450 eV, 2×2×2 k-points, then 1216 bands on 3×2×2: 46.2 min on 16 virtual CPU cores (Intel(R) Xeon(R) Processor)
VASP, r²SCAN, ground state, a hole in Xe10's 1s and its K edge, Zr5Se4Xe12N24Cl12 (S41), 57 atoms, 450 eV, 2×2×2 k-points, then 1216 bands on 3×2×2: 50.4 min on 16 virtual CPU cores (Intel(R) Xeon(R) Processor @ 2.80GHz)
VASP, r²SCAN, ground state, a hole in Xe11's 1s and its K edge, Zr5Se4Xe12N24Cl12 (S41), 57 atoms, 450 eV, 2×2×2 k-points, then 1216 bands on 3×2×2: 41.9 min on 16 virtual CPU cores (AMD EPYC)
VASP, r²SCAN, ground state, a hole in Xe12's 1s and its K edge, Zr5Se4Xe12N24Cl12 (S41), 57 atoms, 450 eV, 2×2×2 k-points, then 1216 bands on 3×2×2: 64.4 min on 16 virtual CPU cores (AMD EPYC)
VASP, r²SCAN, ground state, a hole in N1's 1s and its K edge, N2, 32 atoms, 450 eV, 2×2×2 k-points, then 464 bands on 3×3×3: 6.2 min on 16 virtual CPU cores (AMD EPYC)
VASP, r²SCAN, ground state, a hole in Xe1's 1s and its K edge, Xe, 27 atoms, 450 eV, 2×2×2 k-points, then 1020 bands on 3×3×3: 14.9 min on 60 virtual CPU cores (AMD EPYC)
VASP, r²SCAN, ground state, a hole in Cl1's 1s and its K edge, ZrSe2Cl2, 40 atoms, 450 eV, 3×2×2 k-points, then 736 bands on 3×3×3: 16.2 min on 16 virtual CPU cores (Intel(R) Xeon(R) Processor)
VASP, r²SCAN, ground state, a hole in Se2's 1s and its K edge, ZrSe2Cl2, 40 atoms, 450 eV, 3×2×2 k-points, then 736 bands on 3×3×3: 23.1 min on 16 virtual CPU cores (Intel(R) Xeon(R) Processor @ 2.80GHz)
VASP, r²SCAN, ground state, a hole in Zr1's 1s and its K edge, ZrSe2Cl2, 40 atoms, 450 eV, 3×2×2 k-points, then 736 bands on 3×3×3: 13.7 min on 16 virtual CPU cores (AMD EPYC)
VASP, r²SCAN, ground state, a hole in Cl1's 1s and its K edge, ZrCl4, 30 atoms, 450 eV, 2×2×2 k-points, then 592 bands on 3×3×3: 9.8 min on 16 virtual CPU cores (AMD EPYC)
VASP, r²SCAN, ground state, a hole in Cl2's 1s and its K edge, ZrCl4, 30 atoms, 450 eV, 2×2×2 k-points, then 592 bands on 3×3×3: 10.0 min on 16 virtual CPU cores (AMD EPYC)
VASP, r²SCAN, ground state, a hole in Zr1's 1s and its K edge, ZrCl4, 30 atoms, 450 eV, 2×2×2 k-points, then 592 bands on 3×3×3: 11.4 min on 16 virtual CPU cores (Intel(R) Xeon(R) Processor)
VASP, r²SCAN, ground state, a hole in N1's 1s and its K edge, ZrNCl, 42 atoms, 450 eV, 2×3×2 k-points, then 592 bands on 3×4×3: 16.4 min on 16 virtual CPU cores (AMD EPYC)
VASP, r²SCAN, ground state, a hole in Cl1's 1s and its K edge, ZrNCl, 42 atoms, 450 eV, 2×3×2 k-points, then 592 bands on 3×4×3: 20.3 min on 16 virtual CPU cores (AMD EPYC)
VASP, r²SCAN, ground state, a hole in Zr1's 1s and its K edge, ZrNCl, 42 atoms, 450 eV, 2×3×2 k-points, then 592 bands on 3×4×3: 13.4 min on 16 virtual CPU cores (AMD EPYC)
```

## Surface energies, cleavage and equilibrium shape of Zr₅Se₄Xe₁₂N₂₄Cl₁₂, polymorph S41

### Set-up

The slabs are cut from polymorph S41, as DFT relaxed it. Miller indices refer to the conventional P1 cell with a = 10.447, b = 13.343 and c = 13.692 Å, α = 78.0°, β = 76.8° and γ = 85.0°.

A face's energy γ is what it costs to make a unit of its area, found from a slab with two faces: γ = (E_slab − N e_crystal)/2A, where the slab has N atoms and A is the area of one side. It sets which faces a crystal shows, where it cleaves, and how much small particles or thin films pay for their surface.

The many faces and cuts are ranked first in PET-MAD, an open machine-learned potential trained on r²SCAN, with the D3 dispersion correction added. The faces tried are the lattice's densest planes and those whose planes of atoms lie furthest apart. Each is cut between every two planes of atoms, through a plane whose atoms can be shared between the two sides, and along the path that breaks the weakest bonds, which needn't be flat. Every slab has the crystal's own composition. The lowest cuts are relaxed with their middle held, first in their own symmetry and then after a random shake of 0.1 Å.

### The ranking in PET-MAD

| Face | Spacing of lattice planes (Å) | Widest empty space between planes of atoms (Å) | Faces of its kind, with their opposites |
| --- | --- | --- | --- |
| (001) | 13.07 | 2.67 | 2 |
| (010) | 13.04 | 0.92 | 2 |
| (011) | 10.29 | 0.64 | 2 |
| (100) | 10.16 | 0.70 | 2 |
| (101) | 9.02 | 0.66 | 2 |
| (0 1 −1) | 8.45 | 0.60 | 2 |
| (110) | 8.18 | 0.65 | 2 |
| (111) | 8.10 | 0.53 | 2 |
| (1 −1 0) | 7.86 | 0.48 | 2 |
| (1 0 −1) | 7.30 | 0.40 | 2 |
| (233) | 3.15 | 0.93 | 2 |
| (2 3 −5) | 1.82 | 0.66 | 2 |

(2 3 −5) gave no usable slab, being too large or rejected as below.

For the cuts that were relaxed the program returned the following, with energies in J/m². Each relaxation has at most 90 steps, and a shake is kept only if it gains over 0.02 J/m² and 4%. A result is rejected if an atom moves over 3 Å, atoms come too close, the slab swells by 2.4 Å or its surface energy falls below −0.03 J/m², which may also drop a real reconstruction. Broken bonds are counted for one surface cell, whose area is given. A bond's cutoff is put in the widest gap among that pair's distances in the crystal, between 1.15 and 1.4 times the shortest, which gives 1.40 Å for N–N, 4.56 Å for Se–Cl, 4.67 Å for Se–N, 3.15 Å for Se–Zr and 3.01 Å for Zr–Cl.

| Face | Atoms | Area (Å²) | Like sides | Broken bonds | Largest move (Å) | As cut | Relaxed | Shaken |
| --- | --- | --- | --- | --- | --- | --- | --- | --- |
| (010) | 57 | 139.2 | no | none | 1.71 | 0.049 | −0.024 | rejected |
| (001) | 57 | 138.9 | no | none | 1.52 | 0.037 | 0.008 (cut to 40 steps, as more were rejected) | −0.024 |
| (010) | 57 | 139.2 | no | none | 1.68 | 0.055 | −0.017 | rejected |
| (010) | 57 | 139.2 | no | none | 1.64 | 0.063 | −0.016 | −0.020 |
| (001) | 57 | 138.9 | no | 3 Se–N | 1.69 | 0.055 | −0.013 | −0.014 |
| (0 1 −1) | 114 | 214.9 | no | none | 1.70 | 0.054 | −0.007 | −0.016 |
| (0 1 −1) | 114 | 214.9 | no | none | 1.75 | 0.052 | −0.002 | −0.017 |
| (001) | 57 | 138.9 | no | 3 Se–N | 2.34 | 0.054 | 0.002 | rejected |
| (1 −1 0) | 114 | 231.0 | no | 2 Se–Cl, 2 Zr–Cl, 5 Se–N | 2.13 | 0.134 | 0.039 | 0.003 |
| (011) | 57 | 176.5 | no | 2 Se–N | 1.51 | 0.059 | 0.009 | 0.008 |
| (011) | 57 | 176.5 | no | 2 Se–N | 1.55 | 0.061 | 0.014 | 0.013 |
| (1 0 −1) | 114 | 248.9 | no | 2 Se–Cl, 2 Zr–Cl, 5 Se–N | 1.54 | 0.124 | 0.016 | 0.005 |
| (011) | 57 | 176.5 | no | none | 1.53 | 0.060 | 0.023 | 0.021 |
| (1 0 −1) | 114 | 248.9 | no | 4 Se–N, 2 Se–Cl, 2 Zr–Cl | 1.60 | 0.118 | 0.024 | 0.006 |
| (011) | 57 | 176.5 | no | none | 1.64 | 0.063 | 0.025 | 0.025 |
| (010) | 57 | 139.2 | no | none | 1.25 | 0.050 | 0.029 (cut to 40 steps, as more were rejected) | rejected |
| (111) | 114 | 224.3 | no | 2 Se–Zr, 6 Se–Cl, 1 Zr–Cl | 1.93 | 0.224 | 0.058 | 0.033 |
| (1 0 −1) | 114 | 248.9 | no | 4 Se–N, 2 Se–Cl, 2 Zr–Cl | 1.64 | 0.125 | 0.036 | 0.029 |
| (111) | 114 | 224.3 | no | 2 Se–Zr, 6 Se–Cl, 1 Zr–Cl | 1.86 | 0.224 | 0.061 | 0.039 |
| (1 −1 0) | 114 | 231.0 | no | 4 Se–N, 2 Se–Cl, 2 Zr–Cl | 1.52 | 0.135 | 0.041 | 0.038 |
| (1 0 −1) | 114 | 248.9 | no | 4 Se–N, 2 Se–Cl, 2 Zr–Cl | 1.60 | 0.126 | 0.043 | 0.035 |
| (101) | 57 | 201.2 | no | 4 Se–N, 2 Se–Cl, 2 Zr–Cl | 1.61 | 0.131 | 0.046 | 0.043 |
| (100) | 114 | 357.4 | no | 8 Se–N, 4 Se–Cl, 4 Zr–Cl | 1.64 | 0.142 | 0.046 | 0.044 |
| (100) | 57 | 178.7 | no | 4 Se–N, 2 Se–Cl, 2 Zr–Cl | 1.64 | 0.142 | 0.046 | 0.044 |
| (101) | 57 | 201.2 | no | 6 Se–N, 2 Se–Cl, 2 Zr–Cl | 1.63 | 0.134 | 0.046 | 0.043 |
| (111) | 114 | 224.3 | no | 2 Se–Zr, 6 Se–Cl, 1 Zr–Cl | 1.90 | 0.229 | 0.071 | 0.051 |
| (100) | 57 | 178.7 | no | 4 Se–N, 2 Se–Cl, 2 Zr–Cl | 1.58 | 0.144 | 0.057 | 0.055 |
| (100) | 57 | 178.7 | no | 4 Se–N, 2 Se–Cl, 2 Zr–Cl | 1.64 | 0.145 | 0.057 | 0.056 |
| (100) | 57 | 178.7 | no | 4 Se–N, 2 Se–Cl, 2 Zr–Cl | 1.59 | 0.156 | 0.073 | 0.069 |
| (010) | 57 | 139.2 | no | 2 Zr–Cl, 5 Se–Cl, 1 Se–Zr, 1 Se–N | 1.60 | 0.292 | 0.081 | 0.080 |
| (1 −1 0) | 114 | 231.0 | no | 3 Se–Cl, 2 Zr–Cl, 5 Se–N | 2.51 | 0.208 | 0.085 | 0.066 |
| (010) | 57 | 139.2 | no | 1 Se–N, 2 Zr–Cl, 5 Se–Cl, 1 Se–Zr | 1.69 | 0.290 | 0.088 | 0.082 |
| (1 −1 0) | 114 | 231.0 | no | 3 Se–Cl, 2 Zr–Cl, 5 Se–N | 2.66 | 0.211 | 0.092 | rejected |
| (110) | 114 | 221.9 | no | 6 Se–Cl, 1 Zr–Cl, 2 Se–Zr | 2.15 | 0.240 | 0.094 | 0.090 |
| (110) | 114 | 221.9 | no | 6 Se–Cl, 1 Zr–Cl, 2 Se–Zr | 1.83 | 0.352 | 0.140 | 0.096 |
| (0 1 −1) | 114 | 214.9 | no | 1 Zr–Cl, 1 Se–N | 1.53 | 0.227 | 0.098 | 0.084 |
| (111) | 114 | 224.3 | no | 2 Se–Zr, 6 Se–Cl, 1 Zr–Cl | 1.91 | 0.243 | 0.109 | 0.105 |
| (101) | 57 | 201.2 | no | 2 Zr–Cl, 3 Se–Cl, 8 Se–N | 1.57 | 0.226 | 0.115 | 0.112 |
| (101) | 57 | 201.2 | no | 6 Se–N, 3 Se–Cl, 2 Zr–Cl | 1.60 | 0.229 | 0.118 | 0.106 |
| (110) | 114 | 221.9 | no | 2 Se–N, 2 Se–Zr, 1 Zr–Cl, 6 Se–Cl | 2.21 | 0.347 | 0.145 | 0.120 |
| (110) | 114 | 221.9 | no | 1 Se–N, 6 Se–Cl, 1 Zr–Cl, 2 Se–Zr | 1.64 | 0.353 | 0.144 | 0.131 |
| (011) | 114 | 353.1 | no | 4 Se–N, 2 Se–Cl, 2 Zr–Cl | 1.70 | 0.273 | 0.172 | 0.169 |
| (011) | 57 | 176.5 | no | 2 Se–N, 1 Se–Cl, 1 Zr–Cl | 1.69 | 0.273 | 0.172 | 0.169 |
| (233) | 171 | 575.7 | no | 1 Se–N, 4 Se–Zr, 12 Se–Cl, 2 Zr–Cl | 2.10 | 0.236 | 0.173 | 0.167 |
| (100) | 57 | 178.7 | no | 3 Se–Cl, 2 Zr–Cl, 4 Se–N | 2.33 | 0.252 | 0.199 (cut to 40 steps, as more were rejected) | rejected |
| (101) | 57 | 201.2 | no | 6 Se–N, 3 Se–Cl, 2 Zr–Cl | 2.99 | 0.245 | 0.211 (cut to 40 steps, as more were rejected) | rejected |
| (233) | 171 | 575.7 | no | 8 Se–N, 14 Se–Cl, 4 Zr–Cl, 4 Se–Zr | 1.02 | 0.362 | 0.278 (cut to 40 steps, as more were rejected) | rejected |
| (233) | 171 | 575.7 | no | 3 Zr–Cl, 13 Se–Cl, 4 Se–Zr, 1 N–N, 8 Se–N | 2.34 | 0.512 | 0.309 (cut to 40 steps, as more were rejected) | rejected |
| (001) | 114 | 277.7 | no | 1 N–N, 1 Se–N | 1.65 | 0.543 | 0.464 (cut to 15 steps, as more were rejected) | rejected |

A face's best cut is its lowest, though a tie within 5% goes to one with like sides, and then to the one with fewest atoms. The whole ranking took 20 minutes on a machine with 16 CPU cores.

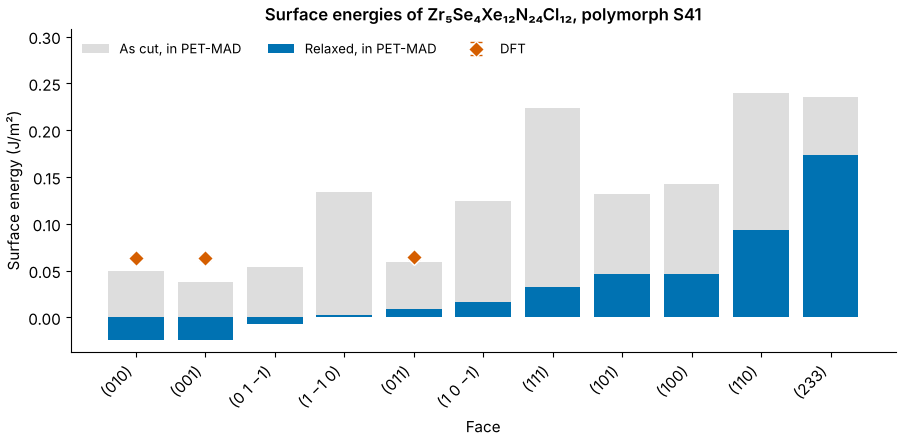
The energy of each face's best cut, before and after relaxing in PET-MAD, and in DFT for the faces that were run there, with their numerical errors where those are larger than the markers.

### Slabs in DFT

The faces (001), (010) and (011) are calculated in r²SCAN+rVV10, in VASP with a 600 eV cutoff. Each run starts from PET-MAD's slab. After each DFT point, the next geometry is the least of PET-MAD's energy with its slope corrected to DFT's forces, within 0.2 Å.

#### The (001) face

The slab has 57 atoms in 1 repeat of the crystal, and as cut is 10.4 Å thick between its outermost atoms, with 15.0 Å of vacuum. Its surface cell is 10.447 by 13.343 Å at 85.0°, with an area of 138.86 Å², and its k-mesh is 2×2×1. The cut breaks no bond of the crystal's first shells. For speed the projectors are applied in real space, here and in the crystal's run. In PET-MAD the shake rearranged it, from 0.008 to −0.024 J/m², and DFT starts from that. Its two sides differ, so a dipole correction is applied, and the energy is the mean of the two. The 32 atoms nearest the middle are held.

The crystal itself is calculated first, in a cell with the same surface vectors and a 2×2×2 mesh, so that errors of the mesh cancel. VASP printed:

```
  FREE ENERGIE OF THE ION-ELECTRON SYSTEM (eV)
  ---------------------------------------------------
  free  energy   TOTEN  =      -784.63007573 eV

  energy  without entropy=     -784.63007573  energy(sigma->0) =     -784.63007573

 POSITION                                       TOTAL-FORCE (eV/Angst)
 -----------------------------------------------------------------------------------
     12.52962      3.26872      8.36561         0.005590     -0.002491      0.003409
      5.01764     10.00894      1.33584         0.005459      0.000709      0.003480
      3.33867      4.01203      5.40195        -0.002535     -0.004523      0.010842
     11.88595      7.08153      4.83592         0.013866     -0.005086      0.003789
      9.87587      8.28589     11.72088         0.005287      0.000221      0.000556
      1.25700      3.89133      2.12407         0.014165     -0.006977      0.015634
      3.63268      6.48184      7.48760        -0.006531     -0.005490     -0.011029
      3.10066     10.89360      5.33604        -0.011146     -0.011658     -0.017661
      4.19356      6.67092      1.53997        -0.009094      0.007538      0.001377
      9.71607      3.78581     11.73953        -0.008548      0.003213      0.003603
      4.40188      1.31184      2.59662         0.006463     -0.014351      0.007637
      6.94746     10.40015     11.18518         0.000558     -0.001623      0.000578
      6.62256     11.43151     11.37345        -0.002206      0.006534     -0.002630
      4.50576      5.61902      1.52717         0.010135     -0.008262     -0.003184
     10.17613      3.23840     10.90686         0.016055      0.002984     -0.001280
      4.08875      2.01000      1.80998        -0.008521      0.011625     -0.010744
      4.06544      6.94234      8.38473         0.005567      0.003417      0.016633
      1.14837      4.91902      1.75496        -0.005848      0.013121     -0.009012
     10.39966      7.38120     11.38661         0.007929     -0.000962      0.001919
      2.39704     10.24943      4.79513         0.003248      0.009623      0.013546
      4.59328     10.46521      2.23932        -0.006786      0.006118     -0.009292
      3.88658      4.42971      4.54798         0.002639      0.010054     -0.012045
     11.17542      6.24526      4.82463        -0.010715      0.007495     -0.009223
     11.84700      2.56719      7.87181        -0.003515     -0.003567     -0.006776
      6.53527      2.15943      5.30635         0.008489      0.000378      0.014423
      8.34424     11.20316      7.93938        -0.010740      0.002832     -0.012478
      6.04948      4.15820      8.20414         0.016630      0.000227     -0.016846
      7.49485      5.44710      5.09415        -0.004064     -0.017645      0.011811
      7.37648      7.91715      8.04716        -0.000704      0.017477     -0.013980
      5.41190      8.40988      5.01603         0.016892      0.015725      0.017150
      9.52181      5.04171      8.08303        -0.018512     -0.009657     -0.015620
      4.92566     10.32092      7.94168         0.008166      0.010030     -0.013176
      3.38196     14.11406      5.25841        -0.007520     -0.006928      0.007916
      9.97677      3.02771      5.24238        -0.006233     -0.004500      0.014149
      8.90048      9.23175      4.99886        -0.012693      0.002224      0.015358
     12.72134     12.58459      8.00298         0.014586      0.008344     -0.015137
      5.96320     13.97110      8.16252         0.008323     -0.020719     -0.012360
      6.38668     11.94314      5.03483        -0.005981     -0.014500      0.003441
     10.13275     12.68146      5.12308         0.004223      0.002805      0.021763
      9.70900     14.77231      8.20553        -0.016092     -0.000841      0.001595
      7.90774      3.90009      6.80316         0.010498      0.019742      0.006564
     11.51347     14.21560      6.45381        -0.007304      0.001988      0.004246
      4.57996     12.46798      6.79733         0.010782      0.011008      0.007292
      7.01294      9.49814      6.35793        -0.005883     -0.009599     -0.007656
      8.04673     13.33834      6.63832        -0.009521     -0.003678     -0.007534
      7.63617     15.30581     11.68730         0.007233     -0.002534      0.007184
      6.79555      6.33345     11.47914        -0.002330     -0.001692      0.001450
      3.02205      4.95714     11.48232        -0.016536      0.004038     -0.013251
     14.08234     14.00912     11.35206         0.001453     -0.004322     -0.000363
     10.43060     12.03045     11.15511        -0.000856     -0.000378      0.002054
      1.17977      9.09575      1.63525        -0.000593     -0.003346      0.001491
      7.89861      7.41151      1.78291        -0.006315     -0.008914     -0.020452
      1.85168     13.34642      1.81264         0.007691     -0.010500      0.002128
     11.33491      8.88785      8.06341         0.004085     -0.000995     -0.001589
      7.88098      3.05824      1.77474        -0.002674      0.007711     -0.000236
      8.25411     11.96047      1.48384        -0.005122     -0.001358      0.018961
     13.79236      9.25106     11.45473        -0.000895     -0.000086      0.001574
 -----------------------------------------------------------------------------------
    total drift:                               -0.027700     -0.011585      0.014439
```

Its 57 atoms have −784.6301 eV, or −13.76544 eV each, and its largest force is 0.029 eV/Å. Those leftover forces are taken off the slab's, and the work that they do is added back to its energy, so that only the face moves the atoms.

The slab's point 1:

```
       N       E                     dE             d eps       ncg     rms          rms(c)
DAV:   1    -0.783662782699E+03   -0.78366E+03   -0.12719E+01  2240   0.126E+01    0.398E+00
DAV:   2    -0.783464820892E+03    0.19796E+00   -0.49728E-01  2536   0.211E+00    0.330E+00
DAV:   3    -0.783369565620E+03    0.95255E-01   -0.36138E-01  2720   0.153E+00    0.152E+00
DAV:   4    -0.783365275259E+03    0.42904E-02   -0.71237E-02  2664   0.748E-01    0.920E-01
DAV:   5    -0.783366302903E+03   -0.10276E-02   -0.22746E-02  2896   0.331E-01    0.345E-01
DAV:   6    -0.783365381575E+03    0.92133E-03   -0.24964E-03  2832   0.150E-01    0.206E-01
DAV:   7    -0.783364909577E+03    0.47200E-03   -0.12196E-03  2784   0.106E-01    0.672E-02
DAV:   8    -0.783364720828E+03    0.18875E-03   -0.52716E-04  2872   0.589E-02    0.322E-02
DAV:   9    -0.783364649485E+03    0.71343E-04   -0.12789E-04  2416   0.297E-02    0.254E-02
DAV:  10    -0.783364547559E+03    0.10193E-03   -0.49188E-05  2152   0.323E-02    0.154E-02
DAV:  11    -0.783364469535E+03    0.78024E-04   -0.12759E-04  2344   0.392E-02    0.132E-02
DAV:  12    -0.783364511708E+03   -0.42173E-04   -0.15278E-04  2288   0.294E-02    0.100E-02
DAV:  13    -0.783364563848E+03   -0.52140E-04   -0.42713E-05  1760   0.174E-02    0.826E-03
DAV:  14    -0.783364621834E+03   -0.57986E-04   -0.90952E-06  1600   0.145E-02    0.541E-03
DAV:  15    -0.783364702116E+03   -0.80281E-04   -0.15285E-05  1432   0.129E-02    0.310E-03
DAV:  16    -0.783364760956E+03   -0.58841E-04   -0.95549E-06  1512   0.126E-02    0.196E-03
DAV:  17    -0.783364816795E+03   -0.55839E-04   -0.79888E-06  1416   0.114E-02    0.177E-03
DAV:  18    -0.783364853715E+03   -0.36920E-04   -0.62100E-06  1496   0.110E-02    0.111E-03
DAV:  19    -0.783364882614E+03   -0.28898E-04   -0.59312E-06  1400   0.973E-03    0.662E-04
DAV:  20    -0.783364893218E+03   -0.10604E-04   -0.33680E-06  1376   0.867E-03
   1 F= -.78336489E+03 E0= -.78336489E+03  d E =-.110897E-10

  FREE ENERGIE OF THE ION-ELECTRON SYSTEM (eV)
  ---------------------------------------------------
  free  energy   TOTEN  =      -783.36489322 eV

  energy  without entropy=     -783.36489322  energy(sigma->0) =     -783.36489322

 dipolmoment           0.000000      0.000000     -0.002863 electrons x Angstroem

 POSITION                                       TOTAL-FORCE (eV/Angst)
 -----------------------------------------------------------------------------------
      4.88701     11.31796      7.92679         0.356961      0.442804     -0.730703
      4.57339      5.15393      7.66956         0.336283     -0.382709     -0.375387
      3.97845      5.89804      8.20513        -0.287165      0.536285      0.246516
      1.02274      5.37806      7.71127         0.468425      0.298050     -0.473382
      4.02695      1.95809      8.02310        -0.004239     -0.010612      0.004638
     10.68242      4.91275      8.30986        -0.499891     -0.328684      0.413547
      4.39322     10.75586      8.72180        -0.366335     -0.455129      0.549677
      4.35526      1.26573      8.80863         0.018133      0.011794     -0.002732
      3.88658      4.42971     10.71215         0.020329     -0.079821      0.136666
      2.39704     10.24943     10.95930        -0.018770      0.014548      0.030031
      0.72880      6.24526     10.98879         0.012075      0.039336      0.066792
      1.43933      7.08153     11.00008         0.008318      0.004815     -0.010976
      3.10066     10.89360     11.50020        -0.077055     -0.043870      0.032006
      3.33868      4.01203     11.56611        -0.021665      0.000787      0.016832
      3.63268      6.48184     13.65176         0.007113      0.004130      0.005853
      1.40037      2.56719     14.03597         0.062616      0.026626     -0.039498
      2.08299      3.26872     14.52977         0.011641     -0.012146     -0.003452
      4.06544      6.94234     14.54889        -0.013240     -0.009474      0.022414
     10.41018      2.95665     16.77520         0.578459      0.326289     -0.541062
      6.42422     11.55819     16.71329        -0.053996     -0.269303     -0.682517
      6.48873     11.89017     17.75210         0.074986      0.212665      0.837644
      9.98594      7.97447     18.88432         0.267640     -0.441131      0.531197
      9.63918      8.64681     18.09596        -0.241940      0.397245     -0.546331
      9.72612      2.56164     17.52846        -0.539875     -0.282867      0.728603
      8.90048      9.23175     11.16302        -0.017348     -0.010784     -0.006423
      5.41190      8.40988     11.18019         0.046852      0.033425      0.048700
      7.49485      5.44710     11.25832         0.002456     -0.016294     -0.019011
      9.97677      3.02771     11.40654        -0.015579     -0.025191      0.010062
      2.22005      0.82172     11.42257        -0.028810     -0.018253     -0.032405
      6.53527      2.15943     11.47052         0.020916      0.002786     -0.013409
      8.34424     11.20316     14.10354         0.034452      0.033397     -0.091826
      4.92566     10.32092     14.10584        -0.044083      0.030284     -0.117673
      2.27472     12.58459     14.16714         0.013671      0.025885      0.050396
      7.37648      7.91715     14.21132        -0.004397      0.009680     -0.000274
      9.52181      5.04171     14.24719        -0.040293     -0.026703     -0.030338
      6.04948      4.15820     14.36831         0.027212     -0.006485     -0.039197
      6.38668     11.94314     11.19899         0.075767      0.038069      0.069100
     10.13275     12.68146     11.28724         0.023974      0.032368     -0.017047
      4.80128      0.67876     14.32669        -0.028709      0.033655      0.000500
      8.54708      1.47998     14.36969        -0.075826     -0.033632     -0.078041
      7.01294      9.49814     12.52209        -0.038202     -0.034406     -0.005748
     10.35155      0.92326     12.61797        -0.031596      0.016056     -0.027319
      6.88481      0.04600     12.80248        -0.014665     -0.054114      0.016128
      4.57996     12.46798     12.96149         0.026769     -0.087053      0.030682
      7.90774      3.90009     12.96732         0.013541      0.049307     -0.021916
      8.38597     12.09803      7.46726        -0.000269     -0.013330      0.041278
      1.20652      9.29161      7.37098         0.002753     -0.011642      0.035845
      7.66317      3.09359      7.68183        -0.006916     -0.008799      0.027347
      7.63404      7.68717      7.74293        -0.012981     -0.014502      0.016358
      0.61922      0.50329      7.70255        -0.000833     -0.004628      0.027807
      0.88829      8.88785     14.22757         0.006022     -0.005071      0.060216
     10.39585     12.05367     17.40338        -0.000516      0.052112     -0.028551
      2.34724      0.54028     18.84962        -0.003601     -0.007006     -0.021749
      3.39755      9.21211     17.84494        -0.002078      0.033589     -0.030272
      6.74824      6.24345     17.66512         0.007736      0.033910     -0.011010
      2.75386      4.96490     18.35616        -0.024021     -0.008038     -0.033482
      6.14342      2.18575     17.91992        -0.010206     -0.038220     -0.025104
 -----------------------------------------------------------------------------------
    total drift:                                0.027062      0.017746      0.021343
```

The slab's point 2, which is its lowest:

```
       N       E                     dE             d eps       ncg     rms          rms(c)
DAV:   1    -0.769605513134E+03   -0.76961E+03   -0.25952E+03  2504   0.120E+02    0.103E+01
DAV:   2    -0.783561901436E+03   -0.13956E+02   -0.13268E+02  2664   0.271E+01    0.797E+00
DAV:   3    -0.783761258444E+03   -0.19936E+00   -0.25462E+00  2864   0.449E+00    0.673E+00
DAV:   4    -0.783500053657E+03    0.26120E+00   -0.73574E-01  2944   0.228E+00    0.254E+00
DAV:   5    -0.783549818157E+03   -0.49765E-01   -0.29834E-01  2712   0.106E+00    0.111E+00
DAV:   6    -0.783536292008E+03    0.13526E-01   -0.47210E-02  2880   0.606E-01    0.514E-01
DAV:   7    -0.783536971634E+03   -0.67963E-03   -0.71265E-03  2624   0.244E-01    0.259E-01
DAV:   8    -0.783535432343E+03    0.15393E-02   -0.66334E-03  2856   0.191E-01    0.577E-02
DAV:   9    -0.783535613541E+03   -0.18120E-03   -0.10863E-03  2464   0.756E-02    0.375E-02
DAV:  10    -0.783535670495E+03   -0.56954E-04   -0.61307E-05  1984   0.237E-02    0.229E-02
DAV:  11    -0.783535706313E+03   -0.35818E-04   -0.48923E-05  1856   0.216E-02    0.743E-03
DAV:  12    -0.783535720210E+03   -0.13897E-04   -0.13028E-05  1600   0.144E-02
   1 F= -.78353572E+03 E0= -.78353572E+03  d E =-.941375E-43

  FREE ENERGIE OF THE ION-ELECTRON SYSTEM (eV)
  ---------------------------------------------------
  free  energy   TOTEN  =      -783.53572021 eV

  energy  without entropy=     -783.53572021  energy(sigma->0) =     -783.53572021

 dipolmoment           0.000000      0.000000     -0.005023 electrons x Angstroem

 POSITION                                       TOTAL-FORCE (eV/Angst)
 -----------------------------------------------------------------------------------
      4.85639     11.29756      7.72679        -0.054042     -0.039393     -0.012330
      4.56798      5.34520      7.47957        -0.078260      0.103069      0.047091
      4.00283      6.09800      8.04447         0.094494     -0.042215     -0.063095
      1.01682      5.31107      7.56578        -0.105170     -0.050958      0.010679
      4.03402      1.97852      8.03047         0.011305     -0.038610      0.054100
     10.71506      4.85460      8.22690         0.103211      0.032694     -0.030227
      4.39747     10.74058      8.55380         0.052460      0.036616     -0.051317
      4.37161      1.28465      8.81125        -0.014754      0.041531     -0.051416
      3.88658      4.42971     10.71215         0.010511     -0.027267      0.027832
      2.39704     10.24943     10.95930        -0.007740      0.007770      0.007264
      0.72880      6.24526     10.98879         0.005079      0.026154      0.035708
      1.43933      7.08153     11.00008         0.009080      0.003501     -0.011700
      3.10066     10.89360     11.50020        -0.046460     -0.033105      0.002245
      3.33868      4.01203     11.56611        -0.004076      0.004394      0.008191
      3.63268      6.48184     13.65176         0.005585      0.002931      0.004547
      1.40037      2.56719     14.03597         0.038850      0.019486     -0.018052
      2.08299      3.26872     14.52977         0.005097     -0.004602      0.020010
      4.06544      6.94234     14.54889        -0.012210     -0.007908      0.022368
     10.39858      3.00360     16.93057        -0.065211     -0.055218      0.063134
      6.48146     11.42608     16.89102        -0.008685     -0.004948      0.037267
      6.55758     11.69592     17.95210         0.024070     -0.020624      0.022180
     10.08351      7.92609     18.85601         0.018833      0.031564     -0.028468
      9.72545      8.57750     18.04867         0.018056     -0.040681      0.011963
      9.72795      2.65902     17.72846         0.064936      0.068799      0.003737
      8.90048      9.23175     11.16302        -0.012708     -0.004671      0.004947
      5.41190      8.40988     11.18019         0.043114      0.039834      0.049559
      7.49485      5.44710     11.25832         0.002991     -0.018429     -0.008836
      9.97677      3.02771     11.40654        -0.014263     -0.023953      0.009093
      2.22005      0.82172     11.42257        -0.021088     -0.017429     -0.015999
      6.53527      2.15943     11.47052         0.017806     -0.001233      0.005947
      8.34424     11.20316     14.10354         0.014231      0.032401     -0.075387
      4.92566     10.32092     14.10584        -0.023626      0.035682     -0.092599
      2.27472     12.58459     14.16714         0.015215      0.024776      0.046809
      7.37648      7.91715     14.21132        -0.001949      0.015468     -0.016297
      9.52181      5.04171     14.24719        -0.033992     -0.031807     -0.021820
      6.04948      4.15820     14.36831         0.024740      0.003639     -0.046226
      6.38668     11.94314     11.19899         0.048463      0.025264      0.032745
     10.13275     12.68146     11.28724         0.021375      0.031836      0.002945
      4.80128      0.67876     14.32669        -0.030445      0.000002      0.001476
      8.54708      1.47998     14.36969        -0.046120     -0.001752     -0.042573
      7.01294      9.49814     12.52209        -0.037679     -0.035143     -0.006171
     10.35155      0.92326     12.61797        -0.032824      0.014798     -0.023297
      6.88481      0.04600     12.80248        -0.016529     -0.048522      0.015164
      4.57996     12.46798     12.96149         0.031067     -0.073968      0.043266
      7.90774      3.90009     12.96732         0.016423      0.048338     -0.018871
      8.40307     12.03227      7.58482        -0.008571     -0.007632      0.028189
      1.17531      9.21413      7.53148         0.001714     -0.011661      0.021085
      7.63973      3.06209      7.77515        -0.005489      0.008971      0.013733
      7.64511      7.65716      7.83939        -0.006055     -0.015535     -0.006005
      0.61065      0.48666      7.81608        -0.001436     -0.003060      0.004147
      0.88829      8.88785     14.22757        -0.001814     -0.006405      0.045968
     10.36968     12.14652     17.35632        -0.003630      0.002835     -0.007100
      2.37001      0.49107     18.74436         0.003235     -0.003066     -0.026203
      3.35151      9.32445     17.72068        -0.004987      0.009959     -0.009928
      6.75304      6.33853     17.64260        -0.005211     -0.009806     -0.000208
      2.77650      4.99080     18.17821        -0.008569      0.005752     -0.030016
      6.12306      2.11826     17.77185         0.011647      0.001536      0.010754
 -----------------------------------------------------------------------------------
    total drift:                                0.023860      0.012689      0.028088
```

The whole job in r²SCAN+rVV10, with the crystal's run, took 63 minutes on a machine with 16 CPU cores. For each point the relaxation's driver returned the following. Its force is the largest on a free atom, after the crystal's are taken off.

| Point | Energy (eV) | Work added back (eV) | Largest force (eV/Å) | Surface energy (J/m²) | Expected further fall (J/m²) | Electronic cycles |
| --- | --- | --- | --- | --- | --- | --- |
| 1 | −783.3649 | 0.0028 | 0.950 | 0.0731 | 0.0082 | 20 |
| 2 | −783.5357 | 0.0018 | 0.144 | 0.0632 | 0.0023 | 12 |

At the lowest point, γ = (E_slab + W − N e_crystal)/2A = (−783.5357 + (0.0018) − 57 × (−13.76544))/(2 × 138.86) = 0.00395 eV/Å², or 0.063 J/m². PET-MAD gave −0.024. The largest force on a held atom is 0.10 eV/Å. The relaxation ends here, since a further step is expected to gain under 0.004 J/m².

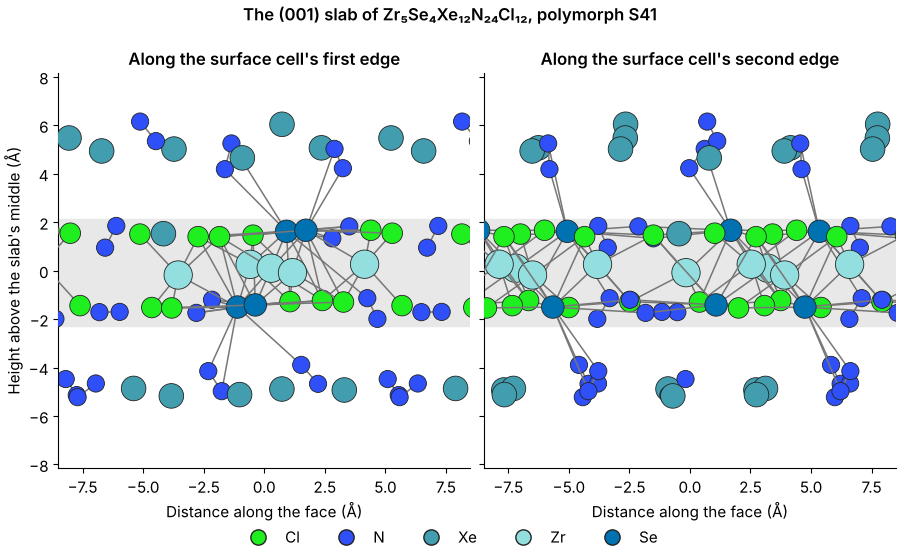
The (001) slab at its lowest point in DFT, seen edge on from two directions, with vacuum above and below. The grey band spans the atoms that were held where the crystal has them.

Once relaxed it has N and Xe outermost. The atom that moved most is N 22, by 1.45 Å. The atoms are numbered in the order of VASP's output. In the table x and y lie in the face and z is the height above the slab's middle, all in Å. The move is from the atom's place in the crystal, and a positive outward move is away from the middle. Neighbours are counted out to the bonds' cutoffs.

| Atom | x | y | z | Move | Outward | Neighbours in the crystal, as cut and relaxed |
| --- | --- | --- | --- | --- | --- | --- |
| N 1 | 4.856 | 11.298 | −4.975 | 1.318 | −0.227 | 2, 2, 2 |
| N 2 | 4.568 | 5.345 | −5.222 | 0.352 | +0.212 | 1, 1, 1 |
| N 3 | 4.003 | 6.098 | −4.657 | 0.693 | −0.340 | 1, 1, 1 |
| N 4 | 1.017 | 5.311 | −5.136 | 0.544 | +0.353 | 1, 1, 1 |
| N 5 | 4.034 | 1.979 | −4.671 | 0.085 | −0.056 | 1, 1, 1 |
| N 6 | 0.268 | 4.855 | −4.475 | 1.382 | +0.061 | 1, 1, 1 |
| N 7 | 4.397 | 10.741 | −4.148 | 0.370 | −0.150 | 2, 2, 2 |
| N 8 | 4.372 | 1.285 | −3.891 | 0.065 | −0.050 | 2, 2, 2 |
| N 9 | 3.887 | 4.430 | −1.990 | held |  | 1, 1, 1 |
| N 10 | 2.397 | 10.249 | −1.743 | held |  | 3, 3, 3 |
| N 11 | 0.729 | 6.245 | −1.713 | held |  | 1, 1, 1 |
| N 12 | 1.439 | 7.082 | −1.702 | held |  | 1, 1, 1 |
| N 13 | 3.101 | 10.894 | −1.202 | held |  | 3, 3, 3 |
| N 14 | 3.339 | 4.012 | −1.136 | held |  | 2, 2, 2 |
| N 15 | 3.633 | 6.482 | 0.950 | held |  | 1, 1, 1 |
| N 16 | 1.400 | 2.567 | 1.334 | held |  | 3, 3, 3 |
| N 17 | 2.083 | 3.269 | 1.828 | held |  | 3, 3, 3 |
| N 18 | 4.065 | 6.942 | 1.847 | held |  | 1, 1, 1 |
| N 19 | 10.399 | 3.004 | 4.229 | 0.353 | −0.140 | 2, 2, 2 |
| N 20 | 6.481 | 11.426 | 4.189 | 1.216 | −0.458 | 1, 1, 2 |
| N 21 | 6.558 | 11.696 | 5.250 | 0.496 | +0.414 | 2, 2, 2 |
| N 22 | 10.084 | 7.926 | 6.154 | 1.449 | +1.305 | 1, 1, 1 |
| N 23 | 9.725 | 8.578 | 5.347 | 0.367 | +0.164 | 1, 1, 1 |
| N 24 | 9.728 | 2.659 | 5.027 | 1.140 | −0.175 | 2, 2, 2 |
| Cl 25 | 8.900 | 9.232 | −1.539 | held |  | 3, 3, 3 |
| Cl 26 | 5.412 | 8.410 | −1.522 | held |  | 2, 2, 2 |
| Cl 27 | 7.495 | 5.447 | −1.444 | held |  | 1, 1, 1 |
| Cl 28 | 9.977 | 3.028 | −1.295 | held |  | 4, 4, 4 |
| Cl 29 | 2.220 | 0.822 | −1.279 | held |  | 5, 5, 5 |
| Cl 30 | 6.535 | 2.159 | −1.231 | held |  | 6, 6, 6 |
| Cl 31 | 8.344 | 11.203 | 1.402 | held |  | 6, 6, 6 |
| Cl 32 | 4.926 | 10.321 | 1.404 | held |  | 4, 4, 4 |
| Cl 33 | 2.275 | 12.585 | 1.465 | held |  | 5, 5, 5 |
| Cl 34 | 7.376 | 7.917 | 1.509 | held |  | 1, 1, 1 |
| Cl 35 | 9.522 | 5.042 | 1.545 | held |  | 2, 2, 2 |
| Cl 36 | 6.049 | 4.158 | 1.666 | held |  | 3, 3, 3 |
| Se 37 | 6.387 | 11.943 | −1.503 | held |  | 14, 14, 14 |
| Se 38 | 10.133 | 12.681 | −1.415 | held |  | 10, 10, 10 |
| Se 39 | 4.801 | 0.679 | 1.625 | held |  | 12, 12, 13 |
| Se 40 | 8.547 | 1.480 | 1.668 | held |  | 13, 13, 13 |
| Zr 41 | 7.013 | 9.498 | −0.180 | held |  | 6, 6, 6 |
| Zr 42 | 10.352 | 0.923 | −0.084 | held |  | 5, 5, 5 |
| Zr 43 | 6.885 | 0.046 | 0.101 | held |  | 6, 6, 6 |
| Zr 44 | 4.580 | 12.468 | 0.260 | held |  | 5, 5, 5 |
| Zr 45 | 7.908 | 3.900 | 0.265 | held |  | 6, 6, 6 |
| Xe 46 | 8.403 | 12.032 | −5.117 | 0.177 | +0.063 | 0, 0, 0 |
| Xe 47 | 1.175 | 9.214 | −5.170 | 0.293 | +0.268 | 0, 0, 0 |
| Xe 48 | 7.640 | 3.062 | −4.927 | 0.292 | +0.164 | 0, 0, 0 |
| Xe 49 | 7.645 | 7.657 | −4.862 | 0.369 | +0.108 | 0, 0, 0 |
| Xe 50 | 0.611 | 0.487 | −4.886 | 0.468 | +0.161 | 0, 0, 0 |
| Xe 51 | 0.888 | 8.888 | 1.526 | held |  | 0, 0, 0 |
| Xe 52 | 10.370 | 12.147 | 4.654 | 0.136 | +0.037 | 0, 0, 0 |
| Xe 53 | 2.370 | 0.491 | 6.043 | 1.253 | +1.228 | 0, 0, 0 |
| Xe 54 | 3.352 | 9.324 | 5.019 | 0.126 | +0.102 | 0, 0, 0 |
| Xe 55 | 6.753 | 6.339 | 4.941 | 0.043 | −0.001 | 0, 0, 0 |
| Xe 56 | 2.776 | 4.991 | 5.476 | 0.587 | +0.532 | 0, 0, 0 |
| Xe 57 | 6.123 | 2.118 | 5.070 | 0.375 | −0.080 | 0, 0, 0 |

These are the cut slab's bonds that have an atom within 2 Å of the outermost ones, with the same pairs of atoms after relaxing.

| Bond | Count | Mean and range as cut (Å) | Relaxed (Å) |
| --- | --- | --- | --- |
| N–N | 7 | 1.097 (1.10) | 1.098 (1.10) |
| Se–N | 6 | 3.978 (3.61 to 4.39) | 3.768 (3.51 to 4.32) |

The surface stress f is the face's pull on the crystal along it. VASP printed these stresses for the slab's lowest point and then for the crystal, where a negative one is tension. x and y are those of the coordinates above, in which the surface cell's edges are (10.447, 0.000) and (1.162, 13.292) Å.

```
  Direction    XX          YY          ZZ          XY          YZ          ZX
  in kB      -0.54063    -0.75717    -0.76819    -0.12213     0.01426     0.19334

  Direction    XX          YY          ZZ          XY          YZ          ZX
  in kB      -1.37377    -1.47484    -1.56217    -0.15776    -0.03368     0.00491
```

With the slab's cell of 3527.6 Å³, and the 1815.6 Å³ that its atoms fill in the crystal, f = −0.01 (σ_slab V_slab − σ_crystal V_crystal)/2A in N/m. So f_xx = −0.01 × (−0.541 × 3527.6 − (−1.374) × 1815.6)/(2 × 138.86) = −0.02 N/m, and likewise f_yy = 0.00 and f_xy = 0.01. Its principal values are −0.02 and 0.00 N/m. A positive value means that the face would shrink, and each is the mean of the slab's two sides.

At point 1, one step from the lowest, the slab's stress was:

```
  Direction    XX          YY          ZZ          XY          YZ          ZX
  in kB       0.13580     0.10493     0.77079    -0.02382    -0.35719    -0.35193
```

That step changes a principal value by at most 0.10 N/m.

The error bar of this face's principal stresses, in N/m, is 0.102 for the last step and 0.000 for the mesh, as tested on (010), which combine as √(0.102² + 0.000²) = 0.102. It leaves out the thickness and the held atoms.

By Tersoff and Hamann's rule, an STM's current follows the density of the states between the Fermi level and the bias, at the tip. The tip is set to follow the density that those states have on average 2.5 Å above the outermost atom, or 8 times their largest near 5 Å if that is more. From VASP's partial densities the program returned:

| States | Window on the slab's zero (eV) | Levels in it | Density followed (e/Å³) | Lowest and highest tip (Å) | Corrugation (Å) |
| --- | --- | --- | --- | --- | --- |
| filled | −4.83 to −4.32 | 12 | 8.62e−07 | −1.84 and 2.78 | at least 4.62 |

The tip is kept between −2.0 and 5 Å. An image that rests on few levels depends on the k-mesh. A crystal with a gap would have to be doped, or be a thin film on a conductor, to be imaged.

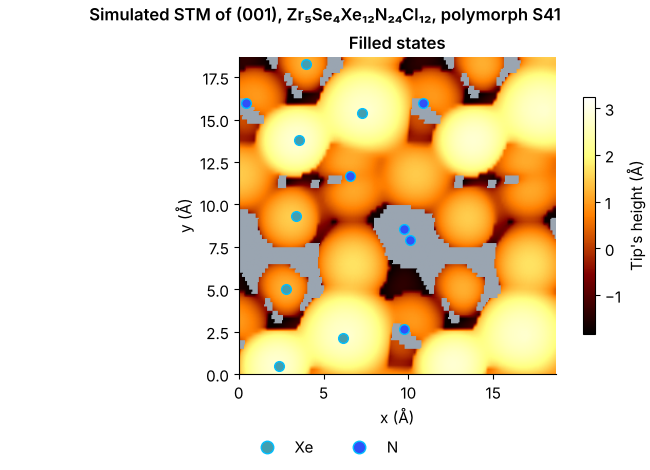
The (001) slab's upper side in a simulated constant-current STM, from its filled states within 0.5 eV of the gap. Heights are from the outermost atom, and the atoms within 1.2 Å of that are marked up to x = 11 Å. In the grey areas the tip came within 1.5 Å of an atom, or within 0.15 Å of its lowest allowed height, before it reached that current, and gaps of under about 1 Å between such areas are grey too.

#### The (010) face

The slab has 57 atoms in 1 repeat of the crystal, and as cut is 14.0 Å thick between its outermost atoms, with 15.0 Å of vacuum. Its surface cell is 10.447 by 13.692 Å at 103.2°, with an area of 139.24 Å², and its k-mesh is 2×2×1. The cut breaks no bond of the crystal's first shells. For speed the projectors are applied in real space, here and in the crystal's run. Its two sides differ, so a dipole correction is applied, and the energy is the mean of the two. The 22 atoms nearest the middle are held.

The crystal itself is calculated first, in a cell with the same surface vectors and a 2×2×2 mesh, so that errors of the mesh cancel. VASP printed:

```
  FREE ENERGIE OF THE ION-ELECTRON SYSTEM (eV)
  ---------------------------------------------------
  free  energy   TOTEN  =      -784.63052737 eV

  energy  without entropy=     -784.63052737  energy(sigma->0) =     -784.63052737

 POSITION                                       TOTAL-FORCE (eV/Angst)
 -----------------------------------------------------------------------------------
      7.42996     12.20545      1.26167         0.004541     -0.003556     -0.003422
      3.04877      4.46406      9.23837         0.004700     -0.004132     -0.000187
      1.36981      1.63949      2.56618        -0.002404     -0.009357     -0.008915
      9.91708      1.59887      5.68717         0.013605     -0.002824     -0.008472
      4.77622      7.94003      5.53203         0.005040     -0.000513     -0.003068
     -0.71187      4.87844      3.08412         0.011740     -0.013426     -0.011079
      1.66381     -0.88595      4.58411        -0.006302      0.009362     -0.002192
      1.13179      0.36822      9.32963        -0.012629      0.017001     -0.008104
      2.22470      4.91183      5.92422        -0.009174     -0.001570      0.010907
      4.61641      8.79534      1.11395        -0.011377     -0.003367      0.001328
      2.43301      4.91565      0.46196         0.005206     -0.006324     -0.015223
      1.84781      8.05509      7.71006         0.000001      0.000445     -0.002789
      1.52291      7.67018      8.68526        -0.003177      0.000387      0.004713
      2.53689      5.12859      4.89482         0.009867      0.006417     -0.005850
      5.07647      9.71843      0.73859         0.014881      0.002032      0.002940
      2.11989      5.55179      1.29955        -0.008782      0.009141      0.011988
     -1.03422     11.47353      4.86170         0.005018     -0.018950      0.000325
     -0.82050      5.04103      4.16392        -0.004941      0.007474      0.015631
      5.30001      8.44357      4.70945         0.007761     -0.001942     -0.000994
      0.42817      1.02389      8.80272         0.001506     -0.015621      0.007468
      2.62441      3.48919      9.51056        -0.005720      0.007492      0.005970
      1.91771      2.39613      3.14170         0.002644      0.008223      0.011423
      9.20655      1.77229      4.86900        -0.012073      0.006994      0.007697
      6.74734     12.82605      0.66935        -0.003611      0.007614     -0.003157
      4.56641      2.09292      0.76739         0.009894     -0.014144     -0.001192
      3.24459     11.08325      9.12791        -0.011056      0.013371      0.004239
      0.94982     12.19117      2.16558         0.016131      0.015948      0.002768
      5.52598      1.66284      4.03370        -0.003871     -0.006502     -0.020024
      2.27683     11.61544      5.88350        -0.000985      0.010162      0.020146
      3.44303      1.16431      6.95529         0.015678     -0.018652      0.011485
      4.42216     12.13847      3.05580        -0.018887      0.017430     -0.007151
     -0.17400     11.25226      8.26201         0.007493      0.013526      0.012824
      1.41310     -0.18082     12.50389        -0.006523     -0.009366     -0.008142
      8.00790      1.98712      1.63156        -0.006622     -0.013729     -0.008769
      6.93161      1.02160      7.76485        -0.013858     -0.014010     -0.001226
      7.62169     10.75268     10.47071         0.013176      0.011200      0.009360
      0.86354     10.32701     11.79988        -0.002534      0.002996     -0.026951
      4.41781      0.45995     10.41768         0.012087     -0.003468      0.003709
      8.16388      0.23005     11.12482         0.018223     -0.022493      0.035337
      4.60934     10.12928     12.57750        -0.008029      0.010167     -0.000607
      5.93887      0.28667      2.18436         0.011078     -0.001527      0.005632
      9.54461     -1.37319     12.37143        -0.005842     -0.001563     -0.008720
      2.61109     -1.37090     10.59037         0.008488     -0.005156      0.008622
      5.04407     -0.36332      7.76234        -0.009694      0.005099     -0.010912
      6.07786     -1.38388     11.47505        -0.012632      0.001362     -0.004254
      2.53652      6.61018     12.42492         0.006156     -0.006503     -0.002968
      1.69590      8.55619      3.66367        -0.003333     -0.001770     -0.002304
      8.36901      8.82026      2.31293        -0.015489      0.012972      0.006442
      8.98269      7.19077     11.21798         0.000479      0.000939     -0.004737
      5.33094      7.76810      9.31519        -0.000144     -0.000637     -0.001029
      9.65752      4.34762      8.28442        -0.001077     -0.000846     -0.004033
      5.92974      4.52974      6.60356        -0.006524      0.021208     -0.003955
     -0.11719      3.34842     12.41978         0.007077     -0.000530     -0.010317
      6.23526     11.41105      6.83257         0.003706      0.003250     -0.000375
      5.91211      5.38286      2.33469        -0.003562     -0.000924      0.007286
      6.28525      3.94002     11.12404        -0.006054     -0.017891     -0.006130
      8.69270      8.01374      6.53051         0.000731     -0.000922     -0.000990
 -----------------------------------------------------------------------------------
    total drift:                               -0.001162     -0.014987     -0.003988
```

Its 57 atoms have −784.6305 eV, or −13.76545 eV each, and its largest force is 0.046 eV/Å. Those leftover forces are taken off the slab's, and the work that they do is added back to its energy, so that only the face moves the atoms.

The slab's point 1:

```
       N       E                     dE             d eps       ncg     rms          rms(c)
DAV:   1    -0.783719260735E+03   -0.78372E+03   -0.12773E+01  2280   0.125E+01    0.398E+00
DAV:   2    -0.783520106609E+03    0.19915E+00   -0.48935E-01  2624   0.207E+00    0.328E+00
DAV:   3    -0.783428325334E+03    0.91781E-01   -0.38583E-01  2672   0.157E+00    0.144E+00
DAV:   4    -0.783421833336E+03    0.64920E-02   -0.75056E-02  2664   0.801E-01    0.917E-01
DAV:   5    -0.783423239262E+03   -0.14059E-02   -0.23008E-02  2728   0.330E-01    0.353E-01
DAV:   6    -0.783422074924E+03    0.11643E-02   -0.26887E-03  2800   0.159E-01    0.210E-01
DAV:   7    -0.783421529040E+03    0.54588E-03   -0.12514E-03  2728   0.108E-01    0.704E-02
DAV:   8    -0.783421318131E+03    0.21091E-03   -0.60475E-04  2784   0.596E-02    0.344E-02
DAV:   9    -0.783421284137E+03    0.33994E-04   -0.13520E-04  2512   0.336E-02    0.269E-02
DAV:  10    -0.783421293789E+03   -0.96520E-05   -0.67447E-05  2216   0.357E-02
   1 F= -.78342129E+03 E0= -.78342129E+03  d E =-.879455E-21

  FREE ENERGIE OF THE ION-ELECTRON SYSTEM (eV)
  ---------------------------------------------------
  free  energy   TOTEN  =      -783.42129379 eV

  energy  without entropy=     -783.42129379  energy(sigma->0) =     -783.42129379

 dipolmoment           0.000000      0.000000      0.018549 electrons x Angstroem

 POSITION                                       TOTAL-FORCE (eV/Angst)
 -----------------------------------------------------------------------------------
      0.29313      2.12596      7.34067        -0.519866      0.009572      0.208521
      1.30300      2.16377      6.92325         0.546791      0.007718     -0.244672
      7.75997      4.46367      7.35020        -0.005546     -0.021932     -0.020083
      0.28358      6.76167      8.54313        -0.353431     -0.388162     -0.471535
      7.76173      4.96353      8.32672         0.025992     -0.019372     -0.043293
      0.87141      7.34812      9.25363         0.346301      0.398113      0.396376
      0.07071     11.05867     11.90492         0.000405      0.089053     -0.091548
      0.23509      9.97551     11.95250         0.062938     -0.215106     -0.045357
     -0.71729      3.61017     11.70322         0.077352     -0.063132      0.008106
      1.88685      7.04452     12.15425         0.040784     -0.024383      0.054736
     -0.03012      2.94868     12.24552        -0.108495      0.113542     -0.031558
      1.46249      6.06965     12.42645        -0.041109      0.014251      0.007103
      2.43301      4.91565     16.41731         0.006448      0.006480     -0.041548
      6.74734     12.82605     16.62470        -0.042952      0.036548     -0.025520
      5.07647      9.71843     16.69394         0.045394     -0.005246      0.020173
      4.61936      8.79505     17.07225        -0.005276      0.015358     -0.038122
      7.42164     12.22391     17.24446         0.023596     -0.013408      0.031754
      2.10671      5.55289     17.24878        -0.025394      0.025345     -0.005388
      1.08205      2.91461     18.97315        -0.076402     -0.030891     -0.041855
     -1.15304      5.46564     19.49947        -0.008188      0.042291     -0.398774
      2.11025      2.78880     19.33361         0.071433     -0.004392      0.025581
     -1.03551      5.31257     20.57704         0.041019     -0.047136      0.382593
      5.57576      8.69406     20.30652        -0.071618      0.041710     -0.175603
      6.23062      8.70546     21.18505         0.115231     -0.000076      0.206813
      4.26725      0.97909      8.78005        -0.001890     -0.036888     -0.012396
      2.34620      3.85179      9.84613         0.091300     -0.082355      0.104721
      5.80205      3.64479     10.70792        -0.048297     -0.023739      0.042022
      1.77348      0.60060     11.14422         0.006841      0.010718      0.052770
      5.21346      0.33477     12.04379        -0.001465      0.168711     -0.022084
      9.59056      0.00420     13.38660         0.023266      0.009215     -0.015598
      0.25118      2.39964     15.41978         0.028029     -0.017932      0.024372
      4.56641      2.09292     16.72273        -0.042016      0.062586      0.035033
      8.01452      1.95773     17.59746        -0.026897     -0.006147     -0.021227
      0.84677     12.24175     18.19355         0.124554      0.094659      0.006012
      4.32761     12.10047     19.01724        -0.026031     -0.011669     -0.017800
      5.59793      1.69896     20.00218        -0.043687     -0.061368     -0.028188
      3.25589      3.04041     13.33357         0.027264      0.078338      0.080255
      7.00196      2.81051     14.04071        -0.002848     -0.014339      0.047695
     -0.29838     12.90747     14.71576        -0.020535      0.025430      0.023078
      3.44742     12.70974     15.49338        -0.089184      0.029483      0.085052
      3.89935      2.28152     10.68909        -0.017663     -0.019700     -0.091760
      1.44917      1.20956     13.50626        -0.019235      0.033682     -0.107090
      4.91594      1.19658     14.39094         0.065269     -0.064229     -0.126552
      8.38269      1.20727     15.28732        -0.065878      0.003498      0.052925
      5.88192      0.29117     18.15489         0.019100     -0.036516     -0.002407
      7.71500     10.54230      9.11559         0.013495     -0.001382      0.033478
      4.63275      7.24612      9.14936        -0.012125     -0.012243      0.018105
      8.29710      0.57537      9.57034        -0.026040      0.010786      0.056650
      8.18803      6.93309     11.35327         0.030624     -0.012213     -0.001097
      4.16902     10.34855     12.23108        -0.013507     -0.022200     -0.040079
      5.12333      6.52048     14.03993        -0.055056     -0.020332      0.039153
      7.82077      9.77123     14.13386        -0.073195      0.019729      0.097002
     -1.27910      5.92887     15.33567        -0.002953      0.004239      0.035805
      1.37460      9.19064     15.34081         0.049997     -0.015553      0.022053
     -1.66494      9.03068     18.23380        -0.067994     -0.032502     -0.008594
      5.72663      5.52188     18.43447         0.030079     -0.038738     -0.035619
      2.03494      8.43095     19.81285         0.001269      0.012228      0.007413
 -----------------------------------------------------------------------------------
    total drift:                                0.022945      0.002914      0.019521
```

The slab's point 2, which is its lowest:

```
       N       E                     dE             d eps       ncg     rms          rms(c)
DAV:   1    -0.771860726530E+03   -0.77186E+03   -0.19650E+03  2376   0.114E+02    0.990E+00
DAV:   2    -0.783354311360E+03   -0.11494E+02   -0.10851E+02  2664   0.282E+01    0.760E+00
DAV:   3    -0.783626490191E+03   -0.27218E+00   -0.27234E+00  3168   0.515E+00    0.644E+00
DAV:   4    -0.783487482639E+03    0.13901E+00   -0.57232E-01  2752   0.215E+00    0.234E+00
DAV:   5    -0.783541200239E+03   -0.53718E-01   -0.24868E-01  2952   0.107E+00    0.103E+00
DAV:   6    -0.783526975556E+03    0.14225E-01   -0.39393E-02  2760   0.587E-01    0.487E-01
DAV:   7    -0.783527607391E+03   -0.63184E-03   -0.10601E-02  3024   0.245E-01    0.196E-01
DAV:   8    -0.783527328356E+03    0.27904E-03   -0.32038E-03  3136   0.135E-01    0.619E-02
DAV:   9    -0.783527471718E+03   -0.14336E-03   -0.44333E-04  2512   0.558E-02    0.383E-02
DAV:  10    -0.783527507409E+03   -0.35691E-04   -0.64299E-05  2288   0.215E-02    0.275E-02
DAV:  11    -0.783527569416E+03   -0.62006E-04   -0.30579E-05  1680   0.198E-02    0.128E-02
DAV:  12    -0.783527619917E+03   -0.50501E-04   -0.16823E-05  1664   0.160E-02    0.615E-03
DAV:  13    -0.783527658920E+03   -0.39003E-04   -0.86447E-06  1408   0.124E-02    0.338E-03
DAV:  14    -0.783527703476E+03   -0.44556E-04   -0.99820E-06  1528   0.122E-02    0.308E-03
DAV:  15    -0.783527735631E+03   -0.32155E-04   -0.88143E-06  1560   0.123E-02    0.228E-03
DAV:  16    -0.783527758707E+03   -0.23076E-04   -0.82052E-06  1472   0.118E-02    0.174E-03
DAV:  17    -0.783527775107E+03   -0.16400E-04   -0.69931E-06  1456   0.108E-02
   1 F= -.78352778E+03 E0= -.78352778E+03  d E =-.284362E-24

  FREE ENERGIE OF THE ION-ELECTRON SYSTEM (eV)
  ---------------------------------------------------
  free  energy   TOTEN  =      -783.52777511 eV

  energy  without entropy=     -783.52777511  energy(sigma->0) =     -783.52777511

 dipolmoment           0.000000      0.000000      0.031118 electrons x Angstroem

 POSITION                                       TOTAL-FORCE (eV/Angst)
 -----------------------------------------------------------------------------------
      0.34131      2.17772      7.28380         0.060382      0.013064     -0.017303
      1.34907      2.20113      6.85017        -0.048882     -0.008396      0.002594
      7.81539      4.32233      7.21212        -0.009331     -0.018682     -0.018104
      0.30861      6.75911      8.39237         0.053021      0.021679      0.028098
      7.82255      4.83246      8.18320         0.019220     -0.007376      0.000323
      0.88540      7.36860      9.09981        -0.046017     -0.020145     -0.064553
      0.15614     10.89732     11.71236         0.016530     -0.041834     -0.022127
      0.29955      9.81004     11.75865         0.002381      0.008949     -0.009885
     -0.70091      3.60381     11.67706         0.006746     -0.015907     -0.031496
      1.88685      7.04452     12.15425         0.054758     -0.033141      0.025407
     -0.03012      2.94868     12.24552        -0.020576      0.033679      0.000021
      1.46249      6.06965     12.42645        -0.042930      0.006568      0.003729
      2.43301      4.91565     16.41731         0.007799      0.002606     -0.040899
      6.74734     12.82605     16.62470        -0.003056      0.007381      0.016364
      5.07647      9.71843     16.69394         0.053918      0.017295      0.002871
      4.61539      8.78969     17.05339        -0.012871     -0.014007     -0.018657
      7.41978     12.22429     17.24751        -0.005737      0.006678     -0.005066
      2.10562      5.56342     17.24019        -0.023348      0.023778      0.004758
      1.09505      2.80364     18.90191        -0.011171     -0.040733     -0.017090
     -1.02760      5.41435     19.43154         0.025157     -0.018584      0.023855
      2.12029      2.72221     19.28419         0.004677      0.008723      0.004470
     -0.94076      5.28598     20.51798        -0.005532      0.011397     -0.045239
      5.63138      8.77434     20.36527         0.040561      0.020291      0.003411
      6.25860      8.77978     21.26554        -0.031302     -0.002332      0.013074
      4.24906      0.90760      8.77035        -0.004881     -0.001169      0.007201
      2.34644      3.80299      9.87598         0.001414     -0.025859      0.013399
      5.78791      3.60289     10.69937        -0.016410     -0.034157      0.007368
      1.77142      0.54850     11.16246         0.030765      0.039528      0.014862
      5.21346      0.33477     12.04379         0.018589      0.051782     -0.017500
      9.59056      0.00420     13.38660         0.001305      0.014843      0.012666
      0.25118      2.39964     15.41978         0.001243     -0.022201      0.035361
      4.56641      2.09292     16.72273        -0.014603      0.008210      0.025405
      7.99949      1.95272     17.60223         0.011181      0.002727     -0.022170
      0.87547     12.22496     18.16268         0.013066      0.013242      0.005774
      4.33503     12.06626     19.00006        -0.017096      0.022825     -0.003524
      5.56209      1.63989     20.01519        -0.010444      0.001940      0.007138
      3.25589      3.04041     13.33357         0.028122     -0.009751      0.014184
      7.00196      2.81051     14.04071         0.011990     -0.019233      0.043870
     -0.29838     12.90747     14.71576        -0.001364     -0.003213     -0.008215
      3.44742     12.70974     15.49338        -0.052551      0.019394      0.026485
      3.89868      2.22161     10.67719        -0.004831      0.001043      0.005775
      1.44917      1.20956     13.50626         0.018893      0.028774     -0.049937
      4.91594      1.19658     14.39094         0.002436     -0.003716     -0.031902
      8.38269      1.20727     15.28732        -0.059906      0.000261      0.034937
      5.90025      0.27526     18.14909         0.017823     -0.020940     -0.029547
      7.69355     10.55130      9.23071        -0.004765     -0.006355      0.018018
      4.68111      7.09255      9.19344        -0.018489      0.016414      0.014465
      8.27376      0.61010      9.65340         0.010204      0.014014      0.012233
      8.28202      6.86753     11.33032        -0.008472      0.000249     -0.007339
      4.16902     10.34855     12.23108        -0.011679     -0.023958     -0.042069
      5.12333      6.52048     14.03993        -0.038170     -0.022009      0.017528
      7.82077      9.77123     14.13386        -0.032639      0.014134      0.033551
     -1.27910      5.92887     15.33567         0.003444     -0.015366      0.018273
      1.37460      9.19064     15.34081         0.032291     -0.008428      0.008341
     -1.78454      8.91204     18.19359        -0.009036      0.008538      0.005045
      5.78790      5.48686     18.35370         0.029357     -0.019264     -0.009261
      2.04443      8.47271     19.78355        -0.011182      0.016753      0.001031
 -----------------------------------------------------------------------------------
    total drift:                                0.021833     -0.003794      0.011381
```

The whole job in r²SCAN+rVV10, with the crystal's run, took 98 minutes on a machine with 16 CPU cores. For each point the relaxation's driver returned the following. Its force is the largest on a free atom, after the crystal's are taken off.

| Point | Energy (eV) | Work added back (eV) | Largest force (eV/Å) | Surface energy (J/m²) | Expected further fall (J/m²) | Electronic cycles |
| --- | --- | --- | --- | --- | --- | --- |
| 1 | −783.4213 | 0.0147 | 0.705 | 0.0704 | 0.0049 | 10 |
| 2 | −783.5278 | 0.0070 | 0.083 | 0.0638 | 0.0013 | 17 |

At the lowest point, γ = (E_slab + W − N e_crystal)/2A = (−783.5278 + (0.0070) − 57 × (−13.76545))/(2 × 139.24) = 0.00398 eV/Å², or 0.064 J/m². PET-MAD gave −0.024. The largest force on a held atom is 0.07 eV/Å. The relaxation ends here, since a further step is expected to gain under 0.004 J/m².

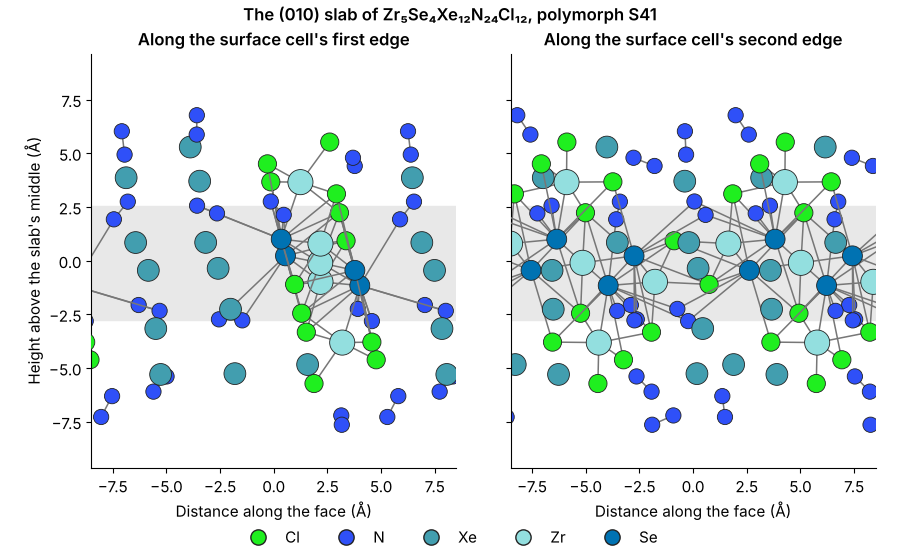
The (010) slab at its lowest point in DFT, seen edge on from two directions, with vacuum above and below. The grey band spans the atoms that were held where the crystal has them.

To test the mesh, the first point is run again on 3×3×1, with the crystal on 3×3×2. The crystal's energy and then the slab's:

```
  FREE ENERGIE OF THE ION-ELECTRON SYSTEM (eV)
  ---------------------------------------------------
  free  energy   TOTEN  =      -784.63066901 eV

  energy  without entropy=     -784.63066901  energy(sigma->0) =     -784.63066901

  FREE ENERGIE OF THE ION-ELECTRON SYSTEM (eV)
  ---------------------------------------------------
  free  energy   TOTEN  =      -783.42154886 eV

  energy  without entropy=     -783.42154886  energy(sigma->0) =     -783.42154886
```

With 0.0147 eV of work added back, they give 0.0704 J/m² against 0.0704, a change of 0.0000.

Once relaxed it has N outermost. The atom that moved most is N 2, by 1.79 Å. The atoms are numbered in the order of VASP's output. In the table x and y lie in the face and z is the height above the slab's middle, all in Å. The move is from the atom's place in the crystal, and a positive outward move is away from the middle. Neighbours are counted out to the bonds' cutoffs.

| Atom | x | y | z | Move | Outward | Neighbours in the crystal, as cut and relaxed |
| --- | --- | --- | --- | --- | --- | --- |
| N 1 | 0.341 | 2.178 | −7.210 | 0.553 | +0.216 | 1, 1, 1 |
| N 2 | 1.349 | 2.201 | −7.644 | 1.792 | +0.927 | 1, 1, 1 |
| N 3 | 7.815 | 4.322 | −7.282 | 0.618 | +0.573 | 1, 1, 1 |
| N 4 | 0.309 | 6.759 | −6.101 | 1.542 | −0.582 | 1, 1, 1 |
| N 5 | 7.823 | 4.832 | −6.310 | 1.214 | +0.420 | 1, 1, 1 |
| N 6 | 0.885 | 7.369 | −5.394 | 0.338 | −0.260 | 1, 1, 1 |
| N 7 | 0.156 | 10.897 | −2.781 | 1.237 | −1.086 | 1, 1, 2 |
| N 8 | 0.300 | 9.810 | −2.735 | 0.472 | −0.158 | 2, 2, 2 |
| N 9 | −0.701 | 3.604 | −2.817 | 0.053 | +0.042 | 3, 3, 3 |
| N 10 | 1.887 | 7.045 | −2.339 | held |  | 2, 2, 2 |
| N 11 | −0.030 | 2.949 | −2.248 | held |  | 3, 3, 3 |
| N 12 | 1.462 | 6.070 | −2.067 | held |  | 2, 2, 2 |
| N 13 | 2.433 | 4.916 | 1.924 | held |  | 2, 2, 2 |
| N 14 | 6.747 | 12.826 | 2.131 | held |  | 3, 3, 3 |
| N 15 | 5.076 | 9.718 | 2.200 | held |  | 2, 2, 2 |
| N 16 | 4.615 | 8.790 | 2.560 | 0.017 | −0.016 | 2, 2, 2 |
| N 17 | 7.420 | 12.224 | 2.754 | 0.037 | +0.030 | 3, 3, 3 |
| N 18 | 2.106 | 5.563 | 2.747 | 0.024 | −0.015 | 1, 1, 1 |
| N 19 | 1.095 | 2.804 | 4.408 | 1.255 | +0.380 | 2, 2, 1 |
| N 20 | −1.028 | 5.414 | 4.938 | 0.735 | +0.392 | 1, 1, 1 |
| N 21 | 2.120 | 2.722 | 4.791 | 0.427 | +0.187 | 1, 1, 1 |
| N 22 | −0.941 | 5.286 | 6.024 | 0.483 | +0.399 | 1, 1, 1 |
| N 23 | 5.631 | 8.774 | 5.872 | 0.556 | −0.300 | 1, 1, 1 |
| N 24 | 6.259 | 8.780 | 6.772 | 1.718 | −0.222 | 1, 1, 1 |
| Cl 25 | 4.249 | 0.908 | −5.723 | 0.050 | +0.029 | 1, 1, 1 |
| Cl 26 | 2.346 | 3.803 | −4.618 | 0.088 | −0.005 | 2, 2, 2 |
| Cl 27 | 5.788 | 3.603 | −3.794 | 0.026 | −0.019 | 3, 3, 3 |
| Cl 28 | 1.771 | 0.548 | −3.331 | 0.053 | +0.015 | 4, 4, 4 |
| Cl 29 | 5.213 | 0.335 | −2.450 | held |  | 6, 6, 6 |
| Cl 30 | 9.591 | 0.004 | −1.107 | held |  | 5, 5, 5 |
| Cl 31 | 0.251 | 2.400 | 0.926 | held |  | 5, 5, 5 |
| Cl 32 | 4.566 | 2.093 | 2.229 | held |  | 6, 6, 6 |
| Cl 33 | 7.999 | 1.953 | 3.109 | 0.039 | +0.015 | 4, 4, 4 |
| Cl 34 | 0.875 | 12.225 | 3.669 | 0.092 | +0.042 | 3, 3, 3 |
| Cl 35 | 4.335 | 12.066 | 4.506 | 0.114 | −0.011 | 2, 2, 2 |
| Cl 36 | 5.562 | 1.640 | 5.522 | 0.050 | +0.026 | 1, 1, 1 |
| Se 37 | 3.256 | 3.040 | −1.160 | held |  | 14, 14, 14 |
| Se 38 | 7.002 | 2.811 | −0.453 | held |  | 10, 10, 10 |
| Se 39 | −0.298 | 12.907 | 0.222 | held |  | 12, 12, 12 |
| Se 40 | 3.447 | 12.710 | 1.000 | held |  | 13, 13, 13 |
| Zr 41 | 3.899 | 2.222 | −3.816 | 0.017 | +0.001 | 6, 6, 6 |
| Zr 42 | 1.449 | 1.210 | −0.987 | held |  | 5, 5, 5 |
| Zr 43 | 4.916 | 1.197 | −0.103 | held |  | 6, 6, 6 |
| Zr 44 | 8.383 | 1.207 | 0.794 | held |  | 5, 5, 5 |
| Zr 45 | 5.900 | 0.275 | 3.655 | 0.041 | +0.009 | 6, 6, 6 |
| Xe 46 | 7.694 | 10.551 | −5.263 | 0.274 | +0.216 | 0, 0, 0 |
| Xe 47 | 4.681 | 7.093 | −5.300 | 0.338 | +0.326 | 0, 0, 0 |
| Xe 48 | 8.274 | 0.610 | −4.840 | 0.129 | +0.095 | 0, 0, 0 |
| Xe 49 | 8.282 | 6.868 | −3.163 | 0.257 | −0.130 | 0, 0, 0 |
| Xe 50 | 4.169 | 10.349 | −2.263 | held |  | 0, 0, 0 |
| Xe 51 | 5.123 | 6.520 | −0.454 | held |  | 0, 0, 0 |
| Xe 52 | 7.821 | 9.771 | −0.360 | held |  | 0, 0, 0 |
| Xe 53 | −1.279 | 5.929 | 0.842 | held |  | 0, 0, 0 |
| Xe 54 | 1.375 | 9.191 | 0.847 | held |  | 0, 0, 0 |
| Xe 55 | 8.662 | 8.912 | 3.700 | 0.316 | −0.075 | 0, 0, 0 |
| Xe 56 | 5.788 | 5.487 | 3.860 | 0.174 | +0.064 | 0, 0, 0 |
| Xe 57 | 2.044 | 8.473 | 5.290 | 0.394 | +0.165 | 0, 0, 0 |

These are the cut slab's bonds that have an atom within 2 Å of the outermost ones, with the same pairs of atoms after relaxing.

| Bond | Count | Mean and range as cut (Å) | Relaxed (Å) |
| --- | --- | --- | --- |
| N–N | 6 | 1.097 (1.10) | 1.097 (1.10) |
| Zr–Cl | 2 | 2.342 (2.34) | 2.339 (2.34) |

The surface stress f is the face's pull on the crystal along it. VASP printed these stresses for the slab's lowest point and then for the crystal, where a negative one is tension. x and y are those of the coordinates above, in which the surface cell's edges are (10.447, 0.000) and (−3.131, 13.329) Å.

```
  Direction    XX          YY          ZZ          XY          YZ          ZX
  in kB      -0.68922    -0.60466    -0.52396    -0.08510     0.12373    -0.06958

  Direction    XX          YY          ZZ          XY          YZ          ZX
  in kB      -1.33393    -1.51366    -1.49538     0.04503     0.02526    -0.13165
```

With the slab's cell of 4036.3 Å³, and the 1815.6 Å³ that its atoms fill in the crystal, f = −0.01 (σ_slab V_slab − σ_crystal V_crystal)/2A in N/m. So f_xx = −0.01 × (−0.689 × 4036.3 − (−1.334) × 1815.6)/(2 × 139.24) = 0.01 N/m, and likewise f_yy = −0.01 and f_xy = 0.02. Its principal values are −0.02 and 0.02 N/m. A positive value means that the face would shrink, and each is the mean of the slab's two sides.

At point 1, one step from the lowest, the slab's stress was:

```
  Direction    XX          YY          ZZ          XY          YZ          ZX
  in kB      -0.35769    -0.47681    -0.01146     0.03251     0.32542    -0.06323
```

That step changes a principal value by at most 0.05 N/m.

At the starting geometry the slab's stress and the crystal's on the finer mesh were:

```
  Direction    XX          YY          ZZ          XY          YZ          ZX
  in kB      -0.35764    -0.47670    -0.00808     0.03207     0.32509    -0.06328

  Direction    XX          YY          ZZ          XY          YZ          ZX
  in kB      -1.33707    -1.51645    -1.49509     0.04334     0.02532    -0.13236
```

There f_xx, f_yy and f_xy are −0.04, −0.03 and 0.00 N/m on the usual mesh, and −0.04, −0.03 and 0.00 on the finer. The largest change of a principal value is 0.00 N/m.

The error bar of this face's principal stresses, in N/m, is 0.049 for the last step and 0.000 for the mesh, which combine as √(0.049² + 0.000²) = 0.049. It leaves out the thickness and the held atoms.

By Tersoff and Hamann's rule, an STM's current follows the density of the states between the Fermi level and the bias, at the tip. The tip is set to follow the density that those states have on average 2.5 Å above the outermost atom, or 8 times their largest near 5 Å if that is more. From VASP's partial densities the program returned:

| States | Window on the slab's zero (eV) | Levels in it | Density followed (e/Å³) | Lowest and highest tip (Å) | Corrugation (Å) |
| --- | --- | --- | --- | --- | --- |
| filled | −5.28 to −4.77 | 12 | 1.69e−06 | −1.85 and 1.25 | at least 3.10 |

The tip is kept between −2.0 and 5 Å. An image that rests on few levels depends on the k-mesh. A crystal with a gap would have to be doped, or be a thin film on a conductor, to be imaged.

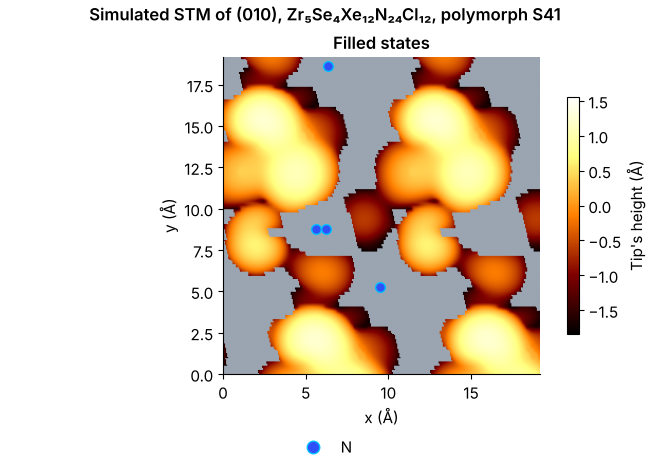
The (010) slab's upper side in a simulated constant-current STM, from its filled states within 0.5 eV of the gap. Heights are from the outermost atom, and the atoms within 1.2 Å of that are marked in the left half. In the grey areas the tip came within 1.5 Å of an atom, or within 0.15 Å of its lowest allowed height, before it reached that current, and gaps of under about 1 Å between such areas are grey too.

#### The (011) face

The slab has 57 atoms in 1 repeat of the crystal, and as cut is 11.0 Å thick between its outermost atoms, with 15.0 Å of vacuum. Its surface cell is 10.447 by 17.013 Å at 96.6°, with an area of 176.53 Å², and its k-mesh is 2×1×1. The cut breaks 2 Se–N bonds in each surface cell. For speed the projectors are applied in real space, here and in the crystal's run. Its two sides differ, so a dipole correction is applied, and the energy is the mean of the two. The 23 atoms nearest the middle are held.

The crystal itself is calculated first, in a cell with the same surface vectors and a 2×1×2 mesh, so that errors of the mesh cancel. VASP printed:

```
  FREE ENERGIE OF THE ION-ELECTRON SYSTEM (eV)
  ---------------------------------------------------
  free  energy   TOTEN  =      -784.62805168 eV

  energy  without entropy=     -784.62805168  energy(sigma->0) =     -784.62805168

 POSITION                                       TOTAL-FORCE (eV/Angst)
 -----------------------------------------------------------------------------------
      0.11413     10.10540      4.73585         0.004820     -0.003668      0.002443
      3.04877     19.81454      5.49797         0.003260     -0.002685      0.002948
      1.36981     12.86944      3.43358        -0.003123     -0.014562      0.003263
     -0.52954     15.25187      5.45007         0.011892     -0.007476     -0.001658
      6.74508      2.26709      0.45832         0.004605     -0.003567      0.003295
     -0.71187     15.32927      1.26373         0.012066     -0.017517      0.004310
      1.66381     12.82021      6.66583        -0.007721      0.004619     -0.008621
      1.13179     17.27975      8.71652        -0.012788      0.003148     -0.019721
      2.22470     17.54203      3.04445        -0.011054      0.003880      0.007975
      7.74720      7.82236      7.27325        -0.011005     -0.000681      0.005300
      3.59493     21.74998      9.85226         0.006637     -0.014356     -0.004589
      3.81667      4.02093      1.75491        -0.000380     -0.002010     -0.001801
      3.49178      4.52860      2.67220        -0.004082      0.003567      0.002997
      2.53689     16.88558      2.22242         0.009534     -0.001828     -0.008106
      8.20726      8.11987      6.32221         0.013843      0.002472      0.001709
      3.28181     22.80092      9.89415        -0.009061      0.016494      0.001355
      2.09657     12.41776      7.59046         0.005338     -0.012143      0.017194
     -0.82050     16.26590      1.82509        -0.006962      0.014338      0.004411
      8.43079     10.37303      9.83166         0.007796     -0.002667      0.001116
      0.42817     17.29021      7.87543         0.003326     -0.004823      0.018830
      2.62441     19.40450      6.42335        -0.004919      0.009180     -0.000137
      1.91771     13.79480      3.21580         0.002774      0.015441      0.000271
      9.20655     14.73084      4.79585        -0.010500      0.011250      0.002014
      9.87813     10.04308      3.88022        -0.005052      0.001697     -0.007475
      4.56641     11.76983      1.93955         0.009088     -0.010632      0.010557
      5.21346      7.04109      0.32010        -0.010826      0.010558     -0.006187
      4.08061     10.79380      5.32181         0.016385      0.012404     -0.011504
      5.52598     14.01668      4.34900        -0.002736     -0.021209     -0.007073
      5.40761     13.29648      8.13090        -0.000740      0.020697      0.005180
      3.44303     15.95399      6.59200         0.016743     -0.003407      0.022658
      7.55294     11.44720      5.92871        -0.018447      0.004373     -0.017719
      2.95679     14.90083      9.92402         0.008319      0.016752      0.000122
      0.25118     10.95951      0.87411        -0.006933     -0.014363      0.001107
      8.00790     12.36936      2.57086        -0.007845     -0.016209      0.007099
      6.93161     16.48791      7.21705        -0.014011     -0.010588      0.011238
      9.59056      7.86699      1.42929         0.011348      0.015815     -0.001584
      2.83241      8.62186      2.60319         0.006320      0.012476     -0.028905
      4.41781     18.17768      9.33781         0.017971     -0.000928      0.003221
      8.16388     18.57710      9.96500        -0.001669      0.004786      0.004745
      6.57821      9.09614      3.25038         0.005960      0.008793     -0.021986
      5.93887     11.71433      4.23460         0.001302     -0.000436      0.019353
      8.38269     10.09888      1.70994        -0.014977     -0.000751     -0.002167
      1.44917      8.72601      0.57531         0.017683     -0.004114      0.009577
      5.04407     15.60506      8.28411        -0.002131      0.000789     -0.006324
      4.91594      9.40040      1.14803        -0.008044     -0.003522     -0.007739
      4.50539      6.74003      5.86880         0.006207     -0.007181      0.003241
      4.82668      9.63771      9.07957        -0.003229     -0.003673      0.000682
      1.05318      8.76339      8.01665        -0.017051      0.013787     -0.005147
      0.50494      6.17800      4.65310         0.000598     -0.002627     -0.002503
      7.29981      5.07696      2.99732        -0.001131     -0.003534      0.000586
     -0.78910     19.00439      4.98105        -0.001239     -0.004517     -0.000999
      5.92974     17.82320      3.77139        -0.005164      0.009536     -0.018457
     -0.11719     21.55982      8.38243         0.006282     -0.009217     -0.004959
      9.36604     13.89882      8.89228         0.003041      0.001242     -0.001906
      5.91211     15.07183      0.39782        -0.004036      0.004983      0.006340
      6.28525     20.93628      7.10175        -0.005779     -0.017192      0.011008
      0.21495      3.08445      1.03654        -0.000502     -0.000992      0.001120
 -----------------------------------------------------------------------------------
    total drift:                                0.010015      0.024824     -0.030852
```

Its 57 atoms have −784.6281 eV, or −13.76540 eV each, and its largest force is 0.032 eV/Å. Those leftover forces are taken off the slab's, and the work that they do is added back to its energy, so that only the face moves the atoms.

The slab's point 1:

```
       N       E                     dE             d eps       ncg     rms          rms(c)
DAV:   1    -0.783302914896E+03   -0.78330E+03   -0.12724E+01  1104   0.125E+01    0.400E+00
DAV:   2    -0.783104976499E+03    0.19794E+00   -0.44647E-01  1304   0.203E+00    0.327E+00
DAV:   3    -0.783023091695E+03    0.81885E-01   -0.41238E-01  1320   0.164E+00    0.137E+00
DAV:   4    -0.783013635742E+03    0.94560E-02   -0.76464E-02  1288   0.823E-01    0.908E-01
DAV:   5    -0.783016230792E+03   -0.25950E-02   -0.23300E-02  1392   0.323E-01    0.342E-01
DAV:   6    -0.783015213144E+03    0.10176E-02   -0.24965E-03  1416   0.155E-01    0.209E-01
DAV:   7    -0.783015052008E+03    0.16114E-03   -0.12972E-03  1384   0.100E-01    0.685E-02
DAV:   8    -0.783014953367E+03    0.98641E-04   -0.37514E-04  1352   0.505E-02    0.308E-02
DAV:   9    -0.783014934572E+03    0.18795E-04   -0.67554E-05  1128   0.253E-02    0.220E-02
DAV:  10    -0.783014906565E+03    0.28007E-04   -0.43044E-05   952   0.270E-02    0.129E-02
DAV:  11    -0.783014885591E+03    0.20974E-04   -0.92668E-05  1112   0.311E-02    0.111E-02
DAV:  12    -0.783014963566E+03   -0.77975E-04   -0.94225E-05  1080   0.263E-02    0.908E-03
DAV:  13    -0.783015041601E+03   -0.78034E-04   -0.36906E-05   984   0.204E-02    0.634E-03
DAV:  14    -0.783015092803E+03   -0.51202E-04   -0.16212E-05   792   0.169E-02    0.490E-03
DAV:  15    -0.783015192841E+03   -0.10004E-03   -0.18412E-05   784   0.169E-02    0.319E-03
DAV:  16    -0.783015289925E+03   -0.97085E-04   -0.17310E-05   832   0.173E-02    0.227E-03
DAV:  17    -0.783015349995E+03   -0.60069E-04   -0.13874E-05   776   0.161E-02    0.187E-03
DAV:  18    -0.783015416211E+03   -0.66216E-04   -0.12659E-05   768   0.145E-02    0.126E-03
DAV:  19    -0.783015451561E+03   -0.35350E-04   -0.89238E-06   776   0.134E-02    0.100E-03
DAV:  20    -0.783015465529E+03   -0.13968E-04   -0.47758E-06   664   0.101E-02
   1 F= -.78301547E+03 E0= -.78301547E+03  d E =-.719903E-27

  FREE ENERGIE OF THE ION-ELECTRON SYSTEM (eV)
  ---------------------------------------------------
  free  energy   TOTEN  =      -783.01546553 eV

  energy  without entropy=     -783.01546553  energy(sigma->0) =     -783.01546553

 dipolmoment           0.000000      0.000000     -0.025634 electrons x Angstroem

 POSITION                                       TOTAL-FORCE (eV/Angst)
 -----------------------------------------------------------------------------------
      1.65121      3.51767      7.91192         0.375560     -0.264432     -0.879751
      1.17344      3.78362      8.85620        -0.419785      0.230052      0.761131
     -0.63100      8.92238      8.71269         0.016740      0.039042     -0.035411
      0.03688      8.89803      9.58198        -0.088467     -0.025104      0.002425
      7.29944      1.97841     10.74981        -0.023868      0.010720     -0.024621
      2.61193     12.94814     10.60981         0.392430     -0.242187     -0.859174
      2.15689     13.36025     11.51216        -0.384921      0.500459      0.658647
      6.74508      2.26709     11.65143        -0.066517      0.008659      0.047020
     -0.71187     15.32927     12.45683         0.004536     -0.001903      0.009632
      3.81667      4.02093     12.94801        -0.017255     -0.002431      0.008623
     -0.82050     16.26590     13.01819        -0.000959     -0.001425     -0.016121
      2.53689     16.88558     13.41553         0.005922      0.013149     -0.010731
      3.49178      4.52860     13.86530         0.028708      0.007925     -0.036264
      4.19356      0.64359     14.23755        -0.014148     -0.011674     -0.021446
      1.91771     13.79480     14.40890        -0.026167     -0.005847      0.137486
      1.36981     12.86944     14.62668        -0.001190      0.026942      0.037828
     -0.54515     10.09229     15.06789         0.080702      0.006595      0.079215
      0.13838     10.17398     15.92190        -0.066244     -0.024372     -0.079502
     -1.53505     14.56918     15.73477        -0.090893      0.394280     -0.774312
     -1.36210     14.24160     16.76169         0.192791     -0.225817      0.886289
      5.21673      3.13508     16.34001        -0.462599     -0.034968     -0.504799
      8.47027      8.17992     17.13975         0.569916      0.655180      0.050059
      5.87578      3.18994     17.20995         0.386929      0.030956      0.599697
      7.80489      7.31531     17.17260        -0.521337     -0.758859      0.117062
      2.30012      7.35321      7.50778         0.071718     -0.010180      0.093380
      5.74513      8.13045      8.08398        -0.053969     -0.060258      0.053699
      4.45075      4.85912      9.05246         0.016688      0.049014      0.033201
      1.81173      6.47701     10.84692         0.051035      0.004449     -0.027577
      5.21346      7.04109     11.51320         0.130466     -0.028782      0.052998
      0.25118     10.95951     12.06721        -0.083228     -0.096327     -0.006161
     -0.85607      7.86699     12.62239         0.015438     -0.001871     -0.016707
      4.56641     11.76983     13.13266         0.013434     -0.006391      0.001719
      8.00790     12.36936     13.76396        -0.116780     -0.130237      0.031785
      5.52597     14.01857     15.57897        -0.013641     -0.077019     -0.021132
      3.97624     10.86074     16.49524         0.050880      0.037692     -0.041259
      7.43714     11.36104     17.16507        -0.071830      0.036003     -0.103199
      3.26942      9.72599     10.23206         0.027485      0.008995     -0.000664
      7.00371     10.17603     10.87293         0.010995      0.007248      0.033594
      2.83241      8.62186     13.79629         0.025976      0.025497     -0.028728
      6.57821      9.09614     14.44348        -0.112976      0.029143     -0.091086
      3.93524      7.14457      9.19347        -0.072393      0.013660     -0.075313
      1.44917      8.72601     11.76841         0.078473     -0.083989     -0.012496
      4.91594      9.40040     12.34113        -0.011513     -0.028628     -0.050020
      8.38269     10.09888     12.90304        -0.018456      0.076766      0.006074
      5.88190     11.70344     15.43115         0.039136     -0.017693      0.076329
      5.18749     12.71156      7.95460         0.028835     -0.021765     -0.007909
      9.64165      0.37304      8.40855         0.042941     -0.005897     -0.021141
     -1.08071     13.33120      9.11147        -0.000699     -0.017257      0.014061
      8.41622      5.45592      9.56423        -0.016115      0.031477      0.009336
      3.55280      0.56204      9.81970        -0.016214     -0.002498      0.006645
      5.91211     15.07183     11.59092        -0.009487      0.006113      0.003053
      0.21495      3.08445     12.22964        -0.006061     -0.054390      0.092856
      7.29981      5.07696     14.19043         0.019428      0.042124     -0.070595
      7.89861      0.92476     14.96449         0.107635     -0.027054     -0.011781
      0.60339      5.89559     15.77966        -0.001191     -0.008375     -0.015296
      1.38177      1.85274     16.68376         0.009891     -0.026116     -0.027253
      4.24639      6.92197     17.48797        -0.005785      0.011605     -0.033396
 -----------------------------------------------------------------------------------
    total drift:                                0.035137     -0.018789     -0.032192
```

The slab's point 2, which is its lowest:

```
       N       E                     dE             d eps       ncg     rms          rms(c)
DAV:   1    -0.763635325277E+03   -0.76364E+03   -0.30907E+03  1264   0.140E+02    0.115E+01
DAV:   2    -0.783167942294E+03   -0.19533E+02   -0.18758E+02  1344   0.311E+01    0.866E+00
DAV:   3    -0.783545879233E+03   -0.37794E+00   -0.43849E+00  1480   0.574E+00    0.738E+00
DAV:   4    -0.783172375764E+03    0.37350E+00   -0.73425E-01  1496   0.249E+00    0.306E+00
DAV:   5    -0.783232243970E+03   -0.59868E-01   -0.47775E-01  1384   0.154E+00    0.109E+00
DAV:   6    -0.783214466124E+03    0.17778E-01   -0.71528E-02  1352   0.800E-01    0.531E-01
DAV:   7    -0.783217091523E+03   -0.26254E-02   -0.12730E-02  1368   0.293E-01    0.196E-01
DAV:   8    -0.783216700027E+03    0.39150E-03   -0.29672E-03  1528   0.146E-01    0.749E-02
DAV:   9    -0.783216814497E+03   -0.11447E-03   -0.46135E-04  1336   0.556E-02    0.420E-02
DAV:  10    -0.783216923156E+03   -0.10866E-03   -0.10129E-04  1168   0.324E-02    0.222E-02
DAV:  11    -0.783216977929E+03   -0.54773E-04   -0.41076E-05   968   0.213E-02    0.103E-02
DAV:  12    -0.783216986892E+03   -0.89627E-05   -0.80283E-06   712   0.130E-02
   1 F= -.78321699E+03 E0= -.78321699E+03  d E =-.824663E-28

  FREE ENERGIE OF THE ION-ELECTRON SYSTEM (eV)
  ---------------------------------------------------
  free  energy   TOTEN  =      -783.21698689 eV

  energy  without entropy=     -783.21698689  energy(sigma->0) =     -783.21698689

 dipolmoment           0.000000      0.000000     -0.025650 electrons x Angstroem

 POSITION                                       TOTAL-FORCE (eV/Angst)
 -----------------------------------------------------------------------------------
      1.58949      3.48895      7.71192        -0.065461      0.011229      0.043829
      1.11345      3.77932      8.65734         0.039854     -0.019846     -0.098732
     -0.63247      8.96293      8.69088        -0.002355      0.031695     -0.029930
      0.00442      8.90980      9.58172        -0.025032     -0.023020      0.000655
      7.28284      1.98910     10.73627        -0.020538      0.006775     -0.015203
      2.60760     13.14156     10.41407        -0.037067      0.068203      0.033658
      2.14888     13.56025     11.31929         0.036234      0.038667     -0.079612
      6.74508      2.26709     11.65143        -0.049457      0.000628      0.014237
     -0.71187     15.32927     12.45683        -0.000302     -0.007559      0.016217
      3.81667      4.02093     12.94801        -0.015446     -0.007097      0.005121
     -0.82050     16.26590     13.01819        -0.001880      0.002456     -0.013902
      2.53689     16.88558     13.41553         0.003606      0.009048     -0.016546
      3.49178      4.52860     13.86530         0.035076      0.007605     -0.032520
      4.19356      0.64359     14.23755         0.001398     -0.008516     -0.025610
      1.91771     13.79480     14.40890        -0.014974     -0.005415      0.071416
      1.36981     12.86944     14.62668        -0.005831      0.011012      0.021257
     -0.54719     10.05360     15.08023        -0.021701      0.005694     -0.025622
      0.12817     10.11191     15.94160         0.015303     -0.023428      0.030114
     -1.39437     14.73357     15.88750         0.022408      0.001986      0.104547
     -1.21651     14.40625     16.92017         0.001255      0.044667     -0.071084
      5.08700      3.13868     16.48906         0.024181      0.010407      0.053451
      8.51002      8.03762     17.33975        -0.073581     -0.089656      0.018299
      5.74153      3.18850     17.36859        -0.043488     -0.009140     -0.022575
      7.85858      7.15454     17.37260         0.080448      0.070369      0.047395
      2.27919      7.34240      7.51662         0.003559      0.008015      0.006099
      5.72480      8.09860      8.09523        -0.018454     -0.021594      0.014242
      4.40723      4.84406      9.07877        -0.004114      0.048947      0.017486
      1.80798      6.47275     10.84324         0.002618      0.027834      0.018414
      5.21346      7.04109     11.51320         0.098461      0.002485      0.060659
      0.25118     10.95951     12.06721        -0.026233     -0.036268     -0.004854
     -0.85607      7.86699     12.62239         0.016172      0.005497     -0.018704
      4.56641     11.76983     13.13266        -0.014150      0.010946     -0.037275
      8.00790     12.36936     13.76396        -0.042180     -0.027875      0.053611
      5.53615     14.03217     15.56090         0.002792     -0.043353     -0.014003
      4.00320     10.88125     16.49782         0.033044      0.028269     -0.016430
      7.47901     11.40993     17.13942        -0.001240     -0.006588     -0.004678
      3.26262      9.73644     10.23192        -0.004617     -0.022763      0.025962
      7.00477     10.17356     10.87431         0.013242      0.017487      0.028146
      2.83241      8.62186     13.79629         0.007352      0.026847     -0.051040
      6.57821      9.09614     14.44348        -0.068325      0.020353     -0.023140
      3.90397      7.13503      9.20091         0.020651     -0.034246     -0.001341
      1.44917      8.72601     11.76841         0.058625     -0.063997     -0.019018
      4.91594      9.40040     12.34113        -0.013444     -0.028342     -0.052347
      8.38269     10.09888     12.90304         0.003988      0.032652      0.011895
      5.90562     11.72035     15.42674        -0.036289     -0.005572     -0.008020
      5.30377     12.66787      7.87526         0.013408     -0.026545     -0.000868
      9.73836      0.32011      8.33480         0.005393     -0.002066      0.003055
     -1.11664     13.29526      9.16664         0.004288     -0.013889      0.001834
      8.37943      5.51338      9.59835         0.002167      0.009936      0.007233
      3.49443      0.58028      9.82833        -0.009235      0.006747      0.007556
      5.91211     15.07183     11.59092        -0.001182      0.011995     -0.012495
      0.21495      3.08445     12.22964         0.002089     -0.045240      0.038923
      7.29981      5.07696     14.19043        -0.018450      0.017979     -0.032730
      7.89861      0.92476     14.96449         0.083957      0.000607      0.007031
      0.59041      5.84043     15.72653         0.002258     -0.005392     -0.007390
      1.43814      1.77852     16.57712        -0.011078     -0.014779     -0.016067
      4.23976      6.99082     17.28797         0.012274     -0.004851     -0.010607
 -----------------------------------------------------------------------------------
    total drift:                                0.035771     -0.002641     -0.020889
```

The whole job in r²SCAN+rVV10, with the crystal's run, took 57 minutes on a machine with 16 CPU cores. For each point the relaxation's driver returned the following. Its force is the largest on a free atom, after the crystal's are taken off.

| Point | Energy (eV) | Work added back (eV) | Largest force (eV/Å) | Surface energy (J/m²) | Expected further fall (J/m²) | Electronic cycles |
| --- | --- | --- | --- | --- | --- | --- |
| 1 | −783.0155 | 0.0128 | 0.992 | 0.0738 | 0.0074 | 20 |
| 2 | −783.2170 | 0.0094 | 0.124 | 0.0645 | 0.0016 | 12 |

At the lowest point, γ = (E_slab + W − N e_crystal)/2A = (−783.2170 + (0.0094) − 57 × (−13.76540))/(2 × 176.53) = 0.00402 eV/Å², or 0.064 J/m². PET-MAD gave 0.009. The largest force on a held atom is 0.12 eV/Å. The relaxation ends here, since a further step is expected to gain under 0.004 J/m².

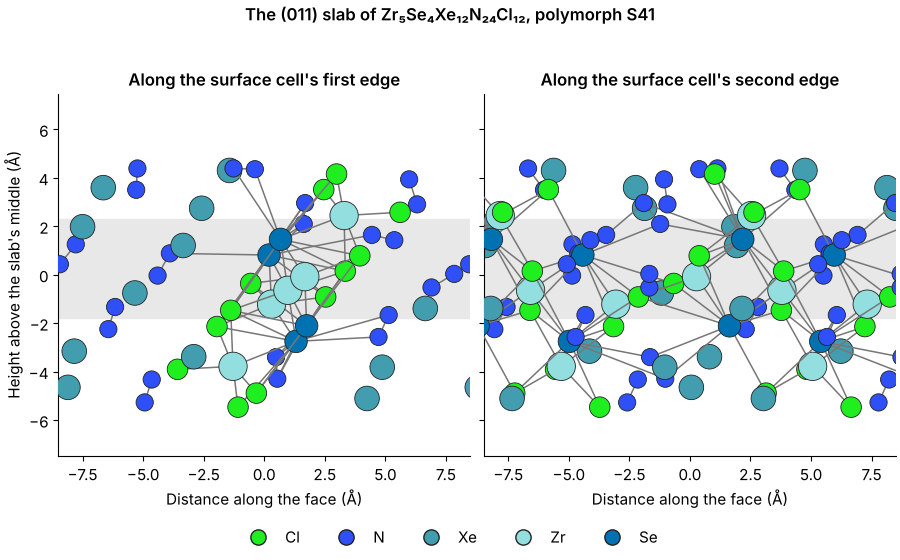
The (011) slab at its lowest point in DFT, seen edge on from two directions, with vacuum above and below. The grey band spans the atoms that were held where the crystal has them.

Once relaxed it has N, Xe and Cl outermost on top and Cl, N and Xe below. The atom that moved most is N 1, by 1.43 Å. The atoms are numbered in the order of VASP's output. In the table x and y lie in the face and z is the height above the slab's middle, all in Å. The move is from the atom's place in the crystal, and a positive outward move is away from the middle. Neighbours are counted out to the bonds' cutoffs.

| Atom | x | y | z | Move | Outward | Neighbours in the crystal, as cut and relaxed |
| --- | --- | --- | --- | --- | --- | --- |
| N 1 | 1.589 | 3.489 | −5.271 | 1.425 | −0.138 | 1, 1, 1 |
| N 2 | 1.113 | 3.779 | −4.326 | 0.324 | −0.159 | 1, 1, 1 |
| N 3 | −0.632 | 8.963 | −4.292 | 0.166 | +0.093 | 3, 3, 3 |
| N 4 | 0.004 | 8.910 | −3.401 | 0.075 | +0.043 | 3, 3, 3 |
| N 5 | 7.283 | 1.989 | −2.247 | 0.039 | +0.003 | 1, 1, 1 |
| N 6 | 2.608 | 13.142 | −2.569 | 0.431 | +0.346 | 2, 2, 2 |
| N 7 | 2.149 | 13.560 | −1.664 | 0.970 | −0.517 | 1, 1, 2 |
| N 8 | 6.745 | 2.267 | −1.332 | held |  | 1, 1, 1 |
| N 9 | −0.712 | 15.329 | −0.526 | held |  | 1, 1, 1 |
| N 10 | 3.817 | 4.021 | −0.035 | held |  | 1, 1, 1 |
| N 11 | −0.821 | 16.266 | 0.035 | held |  | 1, 1, 1 |
| N 12 | 2.537 | 16.886 | 0.432 | held |  | 1, 1, 1 |
| N 13 | 3.492 | 4.529 | 0.882 | held |  | 2, 2, 2 |
| N 14 | 4.194 | 0.644 | 1.254 | held |  | 1, 1, 1 |
| N 15 | 1.918 | 13.795 | 1.426 | held |  | 1, 1, 1 |
| N 16 | 1.370 | 12.869 | 1.644 | held |  | 2, 2, 2 |
| N 17 | −0.547 | 10.054 | 2.097 | 0.025 | +0.007 | 3, 3, 3 |
| N 18 | 0.128 | 10.112 | 2.958 | 0.020 | +0.013 | 3, 3, 3 |
| N 19 | −1.394 | 14.734 | 2.904 | 0.185 | −0.101 | 1, 1, 1 |
| N 20 | −1.217 | 14.406 | 3.937 | 1.124 | +0.277 | 1, 1, 1 |
| N 21 | 5.087 | 3.139 | 3.506 | 0.308 | −0.202 | 2, 1, 1 |
| N 22 | 8.510 | 8.038 | 4.357 | 0.360 | −0.176 | 2, 2, 2 |
| N 23 | 5.742 | 3.188 | 4.385 | 1.359 | −0.248 | 2, 1, 1 |
| N 24 | 7.859 | 7.155 | 4.389 | 1.286 | −1.094 | 2, 2, 2 |
| Cl 25 | 2.279 | 7.342 | −5.467 | 0.192 | −0.017 | 2, 2, 2 |
| Cl 26 | 5.725 | 8.099 | −4.888 | 0.062 | +0.030 | 3, 3, 3 |
| Cl 27 | 4.407 | 4.844 | −3.904 | 0.169 | −0.040 | 1, 1, 1 |
| Cl 28 | 1.808 | 6.473 | −2.140 | 0.019 | −0.011 | 4, 4, 4 |
| Cl 29 | 5.213 | 7.041 | −1.470 | held |  | 6, 6, 6 |
| Cl 30 | 0.251 | 10.960 | −0.916 | held |  | 5, 5, 5 |
| Cl 31 | −0.856 | 7.867 | −0.361 | held |  | 5, 5, 5 |
| Cl 32 | 4.566 | 11.770 | 0.149 | held |  | 6, 6, 6 |
| Cl 33 | 8.008 | 12.369 | 0.781 | held |  | 4, 4, 4 |
| Cl 34 | 5.536 | 14.032 | 2.578 | 0.026 | +0.019 | 1, 1, 1 |
| Cl 35 | 4.003 | 10.881 | 3.515 | 0.118 | −0.017 | 3, 3, 3 |
| Cl 36 | 7.479 | 11.410 | 4.156 | 0.085 | +0.018 | 2, 2, 2 |
| Se 37 | 3.263 | 9.736 | −2.751 | 0.026 | +0.014 | 14, 12, 13 |
| Se 38 | 7.005 | 10.174 | −2.109 | 0.017 | −0.001 | 10, 10, 10 |
| Se 39 | 2.832 | 8.622 | 0.813 | held |  | 12, 12, 12 |
| Se 40 | 6.578 | 9.096 | 1.460 | held |  | 13, 13, 13 |
| Zr 41 | 3.904 | 7.135 | −3.782 | 0.055 | −0.009 | 6, 6, 6 |
| Zr 42 | 1.449 | 8.726 | −1.215 | held |  | 5, 5, 5 |
| Zr 43 | 4.916 | 9.400 | −0.642 | held |  | 6, 6, 6 |
| Zr 44 | 8.383 | 10.099 | −0.080 | held |  | 5, 5, 5 |
| Zr 45 | 5.906 | 11.720 | 2.444 | 0.034 | −0.001 | 6, 6, 6 |
| Xe 46 | 5.304 | 12.668 | −5.108 | 0.272 | +0.134 | 0, 0, 0 |
| Xe 47 | 9.738 | 0.320 | −4.648 | 0.841 | +0.590 | 0, 0, 0 |
| Xe 48 | −1.117 | 13.295 | −3.817 | 0.257 | +0.124 | 0, 0, 0 |
| Xe 49 | 8.379 | 5.513 | −3.385 | 0.270 | +0.202 | 0, 0, 0 |
| Xe 50 | 3.494 | 0.580 | −3.155 | 0.678 | +0.159 | 0, 0, 0 |
| Xe 51 | 5.912 | 15.072 | −1.392 | held |  | 0, 0, 0 |
| Xe 52 | 0.215 | 3.084 | −0.754 | held |  | 0, 0, 0 |
| Xe 53 | 7.300 | 5.077 | 1.207 | held |  | 0, 0, 0 |
| Xe 54 | 7.899 | 0.925 | 1.981 | held |  | 0, 0, 0 |
| Xe 55 | 0.590 | 5.840 | 2.743 | 0.368 | −0.120 | 0, 0, 0 |
| Xe 56 | 1.438 | 1.779 | 3.594 | 0.580 | +0.403 | 0, 0, 0 |
| Xe 57 | 4.240 | 6.991 | 4.305 | 0.430 | +0.226 | 0, 0, 0 |

These are the cut slab's bonds that have an atom within 2 Å of the outermost ones, with the same pairs of atoms after relaxing.

| Bond | Count | Mean and range as cut (Å) | Relaxed (Å) |
| --- | --- | --- | --- |
| N–N | 6 | 1.097 (1.10) | 1.097 (1.10) |
| Se–Cl | 6 | 3.680 (3.66 to 3.70) | 3.703 (3.65 to 3.75) |
| Se–N | 6 | 4.019 (3.61 to 4.38) | 3.924 (3.64 to 4.39) |
| Se–Zr | 2 | 2.859 (2.85 to 2.87) | 2.876 (2.87 to 2.88) |
| Zr–Cl | 10 | 2.491 (2.34 to 2.75) | 2.488 (2.34 to 2.76) |

The surface stress f is the face's pull on the crystal along it. VASP printed these stresses for the slab's lowest point and then for the crystal, where a negative one is tension. x and y are those of the coordinates above, in which the surface cell's edges are (10.447, 0.000) and (−1.969, 16.898) Å.

```
  Direction    XX          YY          ZZ          XY          YZ          ZX
  in kB      -0.69502    -0.86015    -0.45921     0.05199    -0.00919     0.05996

  Direction    XX          YY          ZZ          XY          YZ          ZX
  in kB      -1.38440    -1.51948    -1.53353    -0.09064     0.01504    -0.09775
```

With the slab's cell of 4583.9 Å³, and the 1815.6 Å³ that its atoms fill in the crystal, f = −0.01 (σ_slab V_slab − σ_crystal V_crystal)/2A in N/m. So f_xx = −0.01 × (−0.695 × 4583.9 − (−1.384) × 1815.6)/(2 × 176.53) = 0.02 N/m, and likewise f_yy = 0.03 and f_xy = −0.01. Its principal values are 0.01 and 0.04 N/m. A positive value means that the face would shrink, and each is the mean of the slab's two sides.

At point 1, one step from the lowest, the slab's stress was:

```
  Direction    XX          YY          ZZ          XY          YZ          ZX
  in kB      -0.25350    -0.12744     0.77978     0.19452     0.11948    -0.01393
```

That step changes a principal value by at most 0.09 N/m.

The error bar of this face's principal stresses, in N/m, is 0.095 for the last step and 0.000 for the mesh, as tested on (010), which combine as √(0.095² + 0.000²) = 0.095. It leaves out the thickness and the held atoms.

By Tersoff and Hamann's rule, an STM's current follows the density of the states between the Fermi level and the bias, at the tip. The tip is set to follow the density that those states have on average 2.5 Å above the outermost atom, or 8 times their largest near 5 Å if that is more. From VASP's partial densities the program returned:

| States | Window on the slab's zero (eV) | Levels in it | Density followed (e/Å³) | Lowest and highest tip (Å) | Corrugation (Å) |
| --- | --- | --- | --- | --- | --- |
| filled | −5.61 to −5.10 | 6 | 1.17e−06 | −1.85 and 3.45 | at least 5.30 |

The tip is kept between −2.0 and 5 Å. An image that rests on few levels depends on the k-mesh. A crystal with a gap would have to be doped, or be a thin film on a conductor, to be imaged.

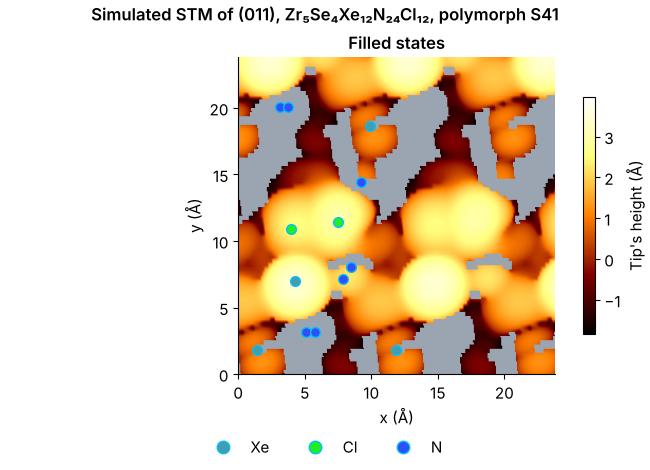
The (011) slab's upper side in a simulated constant-current STM, from its filled states within 0.5 eV of the gap. Heights are from the outermost atom, and the atoms within 1.2 Å of that are marked in the left half. In the grey areas the tip came within 1.5 Å of an atom, or within 0.15 Å of its lowest allowed height, before it reached that current, and gaps of under about 1 Å between such areas are grey too.

### What the slabs give

| Face | DFT (J/m²) | PET-MAD (J/m²) | Ratio | 2γ in DFT (meV/Å²) |
| --- | --- | --- | --- | --- |
| (001) | 0.063 | −0.024 |  | 7.9 |
| (010) | 0.064 | −0.024 |  | 8.0 |
| (011) | 0.064 | 0.009 |  | 8.0 |

The errors of (001) in J/m² are 0.002 for further relaxation and 0.000 for the mesh, which combine as √(0.002² + 0.000²) = 0.002 (rounded up to 0.01). The errors of (010) in J/m² are 0.001 for further relaxation and 0.000 for the mesh, which combine as √(0.001² + 0.000²) = 0.001 (rounded up to 0.01). The errors of (011) in J/m² are 0.002 for further relaxation and 0.000 for the mesh, which combine as √(0.002² + 0.000²) = 0.002 (rounded up to 0.01). The mesh's was found on (010), and is taken for every face. The error bars cover further relaxation and the mesh. They don't cover the thickness or the functional's own error.

The least work that parts the crystal along (001) is that of making two faces, 2γ = 0.126 J/m². A real crack takes more. Since that cut breaks no bond of the first shells, it is also the energy of peeling thick flakes apart there.

### Result

Of the 3 faces calculated in r²SCAN+rVV10, the lowest is (001) at 0.06 ± 0.01 J/m², with N and Xe outermost. Its cut breaks no bond of the crystal's first shells. Making two such faces takes 2γ = 0.13 J/m², or 8 meV/Å². Next come (010) at 0.06 ± 0.01 and (011) at 0.06 ± 0.01 J/m². Within the error bars (001) ties with (010) and (011). PET-MAD gives −0.02, −0.02 and 0.01 for these. The error bars cover further relaxation and the mesh. They don't cover the thickness or the functional's own error. In PET-MAD the 11 faces run from −0.02 to 0.17 J/m².

### Limits

The faces are clean, in vacuum and at 0 K, and have the crystal's own composition. A rearrangement that one shake missed, a reconstruction in a larger cell, another termination or adsorbed molecules could lower them. The two sides of (001) differ, so its energy is their mean. The two sides of (010) differ, so its energy is their mean. The two sides of (011) differ, so its energy is their mean. In PET-MAD an atom moves over 2 Å on (1 −1 0), (110) and (233), which may be a reaction. DFT didn't check that, and the ranking depends on it. In PET-MAD the crystal itself gains by a distortion that fits the cell of (010), (001) and (0 1 −1), enough to make over a tenth of those energies. PET-MAD's γ is far from DFT's, so its ranking, its choice of cuts and the shape are unreliable, and no error bar covers that. No equilibrium shape is given, since a face has under 0.02 J/m² in PET-MAD, which then can't rank them.

## Band edges against the vacuum of Zr₅Se₄Xe₁₂N₂₄Cl₁₂, polymorph S41

### Set-up

The slabs are cut from polymorph S41, as DFT relaxed it. The slabs are those of the surface energies, with the same indices.

A crystal's levels have no zero of their own, so a slab ties them to the vacuum. A thin slab's own levels are moved by its faces and by confinement, so the crystal's edges are carried into it instead, by the potential at the cores of the atoms in its middle. The ionisation energy runs from the valence top to the vacuum, and the electron affinity from the conduction bottom. Both depend on the face, through its dipole.

### The crystal

In r²SCAN+rVV10 on a 3×2×2 mesh, VASP printed the potential at each atom's core, and the levels at the k-points of the two edges:

```
 average (electrostatic) potential at core
       1-129.7132       2-128.6092       3-128.6359       4-128.5063       5-128.4586
       6-128.6356       7-128.4121       8-129.9280       9-128.4393      10-128.5860
      11-128.6284      12-128.4918      13-128.4934      14-128.4409      15-128.5968
      16-128.6213      17-128.4144      18-128.6315      19-128.4608      20-129.7379
      21-128.6187      22-128.6203      23-128.4988      24-129.8937      25-154.3295
      26-154.3334      27-153.7367      28-153.6275      29-153.6100      30-153.6716
      31-153.6653      32-154.5696      33-154.8801      34-154.5694      35-153.7457
      36-154.8892      37 -62.0803      38 -62.3742      39 -62.0892      40 -62.3949
      41-115.6472      42-115.6716      43-115.6716      44-115.6305      45-115.7454
      46 -61.2063      47 -60.9121      48 -61.1475      49 -61.3013      50 -61.2157
      51 -61.1306      52 -61.0030      53 -61.3129      54 -61.1734      55 -61.1224
      56 -61.2619      57 -61.1490

 k-point     6 :       0.3333    0.0000    0.5000
  band No.  band energies     occupation 
    190      -1.8743      2.00000
    191      -1.8289      2.00000
    192      -1.6857      2.00000
    193       0.4805      0.00000
    194       0.9291      0.00000
    195       1.1908      0.00000

 k-point     2 :       0.3333    0.0000    0.0000
  band No.  band energies     occupation 
    190      -1.8740      2.00000
    191      -1.8267      2.00000
    192      -1.6948      2.00000
    193       0.4805      0.00000
    194       0.9294      0.00000
    195       1.1910      0.00000
```

The highest filled level is −1.686 eV and the lowest empty one 0.480, on the crystal's own zero. The band structure of this state, which has more k-points and is given with its DFT results, found its top 0.000 eV above the mesh's, so at −1.686 eV, and a gap of 2.166.

### The (001) face

The slab has 57 atoms in 1 repeat of the crystal, and as cut is 10.4 Å thick. No thicker one was run in DFT.

This is VASP's electrostatic energy of an electron, averaged over planes, on the slab's own zero. Each pair is a height above the slab's middle in Å and the energy in eV.

```
−12.20 2.799; −11.70 2.799; −11.20 2.799; −10.70 2.799; −10.20 2.799; −9.70 2.800; −9.20 2.800; −8.70 2.800; −8.20 2.799; −7.70 2.794; −7.20 2.769; −6.70 2.636; −6.20 1.958; −5.70 −0.515; −5.20 −4.516; −4.70 −5.133; −4.20 −2.052; −3.70 1.081; −3.20 2.437; −2.70 2.169; −2.20 −0.765; −1.70 −8.530; −1.20 −9.768; −0.70 −4.277; −0.20 −5.424; 0.30 −5.819; 0.80 −5.023; 1.30 −10.077; 1.80 −8.506; 2.30 −0.735; 2.80 2.126; 3.30 2.442; 3.80 1.220; 4.30 −1.587; 4.80 −3.137; 5.30 −4.259; 5.80 −1.592; 6.30 0.280; 6.80 1.989; 7.30 2.621; 7.80 2.761; 8.30 2.787; 8.80 2.792; 9.30 2.793; 9.80 2.793; 10.30 2.793; 10.80 2.793; 11.30 2.793; 11.80 2.792; 12.30 2.792
```

The vacuum level, read 1.5 Å from the cell's edge, is 2.799 eV below the slab and 2.793 above it. It changes by 0.000 eV over the next 0.7 Å inward.

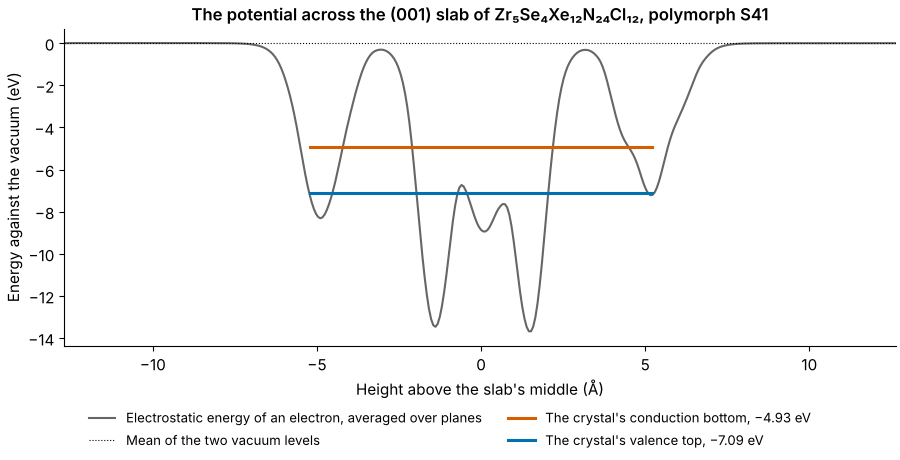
The potential across the (001) slab in r²SCAN+rVV10, with the crystal's band edges placed on it.

VASP printed the potential at each atom's core, and the levels at the k-points of the slab's highest filled one and its lowest empty one:

```
 average (electrostatic) potential at core
       1-131.3296       2-130.9718       3-130.9796       4-131.1616       5-131.3129
       6-131.1640       7-131.3360       8-131.3176       9-131.2410      10-132.3446
      11-131.0708      12-131.0784      13-132.5320      14-131.2596      15-131.0257
      16-132.5105      17-132.3325      18-131.0264      19-131.3020      20-131.1583
      21-131.1620      22-131.1399      23-131.1434      24-131.2916      25-156.3403
      26-156.2438      27-156.2299      28-157.1784      29-157.5267      30-156.9509
      31-156.9220      32-157.1471      33-157.5285      34-156.2102      35-156.2736
      36-156.3495      37 -65.0011      38 -64.7159      39 -64.7088      40 -65.0287
      41-118.2265      42-118.3070      43-118.3791      44-118.2967      45-118.2644
      46 -63.7992      47 -63.7709      48 -63.6688      49 -63.6323      50 -63.9702
      51 -63.7760      52 -63.8986      53 -63.8942      54 -63.8182      55 -63.6170
      56 -63.7886      57 -63.7624

 k-point     2 :       0.5000    0.0000    0.0000
  band No.  band energies     occupation 
    190      -4.5233      2.00000
    191      -4.4700      2.00000
    192      -4.3251      2.00000
    193      -2.1756      0.00000
    194      -1.6500      0.00000
    195      -1.4990      0.00000
```

The potential at each atom's core, in eV, is compared with that at the same site of the crystal. The atoms marked as inner give the shift between the two zeros, and the others show how far the face's influence reaches.

| Atom | Height (Å) | In the slab | In the crystal | Shift | Inner |
| --- | --- | --- | --- | --- | --- |
| N 2 | −5.22 | −130.972 | −128.441 | −2.531 |  |
| Xe 47 | −5.17 | −63.771 | −61.131 | −2.640 |  |
| N 4 | −5.14 | −131.162 | −128.631 | −2.530 |  |
| Xe 46 | −5.12 | −63.799 | −61.262 | −2.537 |  |
| N 1 | −4.98 | −131.330 | −128.609 | −2.720 |  |
| Xe 48 | −4.93 | −63.669 | −61.122 | −2.546 |  |
| Xe 50 | −4.89 | −63.970 | −61.313 | −2.657 |  |
| Xe 49 | −4.86 | −63.632 | −61.003 | −2.629 |  |
| N 5 | −4.67 | −131.313 | −128.621 | −2.692 |  |
| N 3 | −4.66 | −130.980 | −128.439 | −2.540 |  |
| N 6 | −4.47 | −131.164 | −128.636 | −2.528 |  |
| N 7 | −4.15 | −131.336 | −128.619 | −2.717 |  |
| N 8 | −3.89 | −131.318 | −128.628 | −2.689 |  |
| N 9 | −1.99 | −131.241 | −128.620 | −2.621 | yes |
| N 10 | −1.74 | −132.345 | −129.738 | −2.607 | yes |
| N 11 | −1.71 | −131.071 | −128.499 | −2.572 | yes |
| N 12 | −1.70 | −131.078 | −128.506 | −2.572 | yes |
| Cl 25 | −1.54 | −156.340 | −153.746 | −2.595 | yes |
| Cl 26 | −1.52 | −156.244 | −153.672 | −2.572 | yes |
| Se 37 | −1.50 | −65.001 | −62.374 | −2.627 | yes |
| Cl 27 | −1.44 | −156.230 | −153.627 | −2.602 | yes |
| Se 38 | −1.41 | −64.716 | −62.089 | −2.627 | yes |
| Cl 28 | −1.30 | −157.178 | −154.569 | −2.609 | yes |
| Cl 29 | −1.28 | −157.527 | −154.880 | −2.647 | yes |
| Cl 30 | −1.23 | −156.951 | −154.329 | −2.621 | yes |
| N 13 | −1.20 | −132.532 | −129.928 | −2.604 | yes |
| N 14 | −1.14 | −131.260 | −128.636 | −2.624 | yes |
| Zr 41 | −0.18 | −118.227 | −115.630 | −2.596 | yes |
| Zr 42 | −0.08 | −118.307 | −115.672 | −2.635 | yes |
| Zr 43 | 0.10 | −118.379 | −115.745 | −2.634 | yes |
| Zr 44 | 0.26 | −118.297 | −115.672 | −2.625 | yes |
| Zr 45 | 0.27 | −118.264 | −115.647 | −2.617 | yes |
| N 15 | 0.95 | −131.026 | −128.412 | −2.614 | yes |
| N 16 | 1.33 | −132.511 | −129.894 | −2.617 | yes |
| Cl 31 | 1.40 | −156.922 | −154.333 | −2.589 | yes |
| Cl 32 | 1.40 | −157.147 | −154.570 | −2.577 | yes |
| Cl 33 | 1.47 | −157.529 | −154.889 | −2.639 | yes |
| Cl 34 | 1.51 | −156.210 | −153.610 | −2.600 | yes |
| Xe 51 | 1.53 | −63.776 | −61.173 | −2.603 | yes |
| Cl 35 | 1.55 | −156.274 | −153.665 | −2.608 | yes |
| Se 39 | 1.62 | −64.709 | −62.080 | −2.628 | yes |
| Cl 36 | 1.67 | −156.350 | −153.737 | −2.613 | yes |
| Se 40 | 1.67 | −65.029 | −62.395 | −2.634 | yes |
| N 17 | 1.83 | −132.333 | −129.713 | −2.619 | yes |
| N 18 | 1.85 | −131.026 | −128.414 | −2.612 | yes |
| N 20 | 4.19 | −131.158 | −128.492 | −2.666 |  |
| N 19 | 4.23 | −131.302 | −128.597 | −2.705 |  |
| Xe 52 | 4.65 | −63.899 | −61.216 | −2.683 |  |
| Xe 55 | 4.94 | −63.617 | −60.912 | −2.705 |  |
| Xe 54 | 5.02 | −63.818 | −61.149 | −2.669 |  |
| N 24 | 5.03 | −131.292 | −128.586 | −2.706 |  |
| Xe 57 | 5.07 | −63.762 | −61.206 | −2.556 |  |
| N 21 | 5.25 | −131.162 | −128.493 | −2.669 |  |
| N 23 | 5.35 | −131.143 | −128.459 | −2.685 |  |
| Xe 56 | 5.48 | −63.789 | −61.148 | −2.641 |  |
| Xe 53 | 6.04 | −63.894 | −61.301 | −2.593 |  |
| N 22 | 6.15 | −131.140 | −128.461 | −2.679 |  |

The 32 inner atoms' mean shift is −2.611 eV, with a scatter of 0.019 about a slope that, if it went on, would drop 0.01 eV from the middle to a side.

So the crystal's valence top lies at −1.686 + (−2.611) = −4.297 eV on the slab's zero. The ionisation energy is 2.796 − (−4.297) = 7.093 eV, as the mean of 7.10 below and 7.09 above. The electron affinity is that less the gap, 7.093 − 2.166 = 4.927 eV.

At each point of the relaxation the driver returned the mean vacuum level and the held cores' mean potential, in eV.

| Point | Vacuum | Cores | Difference |
| --- | --- | --- | --- |
| 1 | 2.791 | −128.495 | 131.286 |
| 2 | 2.796 | −128.501 | 131.297 |

For both energies the error in eV is 0.019 for the inner cores' scatter, 0.012 for the field inside, 0.011 for the last step of the relaxation and 0.000 for the mesh, which combine as √(0.019² + 0.012² + 0.011² + 0.000²) = 0.025, with the mesh's taken from (010). The slab's highest filled level lies 0.03 eV below the crystal's valence top. Within the atoms' spheres it is 77% Se p, 10% Cl p and 6% Zr d, with 4% on the 44% of the atoms that lie within 2.5 Å of the outermost. The slab's lowest empty level lies 0.04 eV below the crystal's conduction bottom. Within the atoms' spheres it is 73% Zr d, 11% Se p and 4% N p, with under 1% on the 44% of the atoms that lie within 2.5 Å of the outermost.

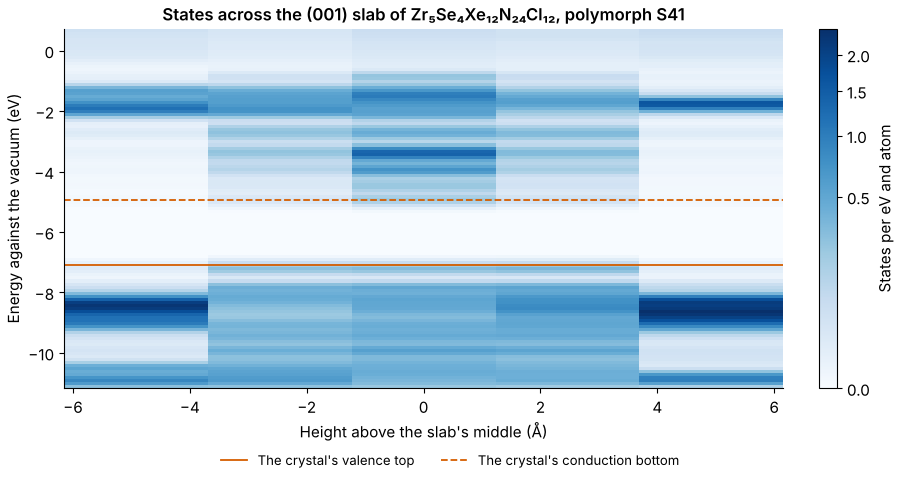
The density of states in slices across the (001) slab in r²SCAN+rVV10, counting only what lies within the atoms' spheres, with each atom shared between its two nearest slices. It comes from a 2×2×1 mesh with each level broadened by a Gaussian of 0.1 eV, so edges are blurred and a wide band can show false dips. The colour scale is stretched at its low end, so that faint states show.

These are the states per eV and atom near the edges, by slices of height in Å. Energies are in eV from the crystal's valence top.

| Energy | −6.2 to −3.7 | −3.7 to −1.2 | −1.2 to 1.2 | 1.2 to 3.7 | 3.7 to 6.2 |
| --- | --- | --- | --- | --- | --- |
| −2.43 | 0.036 | 0.360 | 0.417 | 0.423 | 0.048 |
| −2.23 | 0.134 | 0.349 | 0.422 | 0.446 | 0.218 |
| −2.03 | 0.723 | 0.371 | 0.438 | 0.501 | 0.831 |
| −1.83 | 1.156 | 0.294 | 0.362 | 0.492 | 1.746 |
| −1.63 | 1.362 | 0.216 | 0.338 | 0.559 | 2.266 |
| −1.43 | 2.125 | 0.271 | 0.482 | 0.838 | 2.176 |
| −1.23 | 2.092 | 0.387 | 0.499 | 0.753 | 2.133 |
| −1.03 | 0.742 | 0.456 | 0.482 | 0.656 | 0.984 |
| −0.83 | 0.122 | 0.391 | 0.426 | 0.479 | 0.132 |
| −0.63 | 0.030 | 0.274 | 0.315 | 0.339 | 0.060 |
| −0.43 | 0.001 | 0.021 | 0.023 | 0.024 | 0.002 |
| −0.23 | 0.008 | 0.202 | 0.229 | 0.258 | 0.007 |
| −0.03 | 0.011 | 0.187 | 0.200 | 0.229 | 0.008 |
| 0.17 | 0.001 | 0.011 | 0.011 | 0.012 | 0.001 |
| 0.37 | 0.000 | 0.000 | 0.000 | 0.000 | 0.000 |
| 0.57 | 0.000 | 0.000 | 0.000 | 0.000 | 0.000 |
| 0.77 | 0.000 | 0.000 | 0.000 | 0.000 | 0.000 |
| 0.97 | 0.000 | 0.000 | 0.000 | 0.000 | 0.000 |
| 1.17 | 0.000 | 0.000 | 0.000 | 0.000 | 0.000 |
| 1.37 | 0.000 | 0.000 | 0.000 | 0.000 | 0.000 |
| 1.57 | 0.000 | 0.000 | 0.000 | 0.000 | 0.000 |
| 1.77 | 0.000 | 0.000 | 0.000 | 0.000 | 0.000 |
| 1.97 | 0.000 | 0.006 | 0.044 | 0.010 | 0.000 |
| 2.17 | 0.000 | 0.028 | 0.212 | 0.047 | 0.001 |
| 2.37 | 0.000 | 0.010 | 0.088 | 0.017 | 0.000 |
| 2.57 | 0.000 | 0.020 | 0.224 | 0.037 | 0.000 |
| 2.77 | 0.000 | 0.021 | 0.183 | 0.035 | 0.000 |
| 2.97 | 0.000 | 0.039 | 0.291 | 0.063 | 0.001 |
| 3.17 | 0.001 | 0.120 | 0.724 | 0.177 | 0.001 |
| 3.37 | 0.001 | 0.084 | 0.374 | 0.115 | 0.001 |
| 3.57 | 0.002 | 0.145 | 0.940 | 0.213 | 0.002 |
| 3.77 | 0.004 | 0.252 | 1.341 | 0.316 | 0.004 |
| 3.97 | 0.001 | 0.082 | 0.283 | 0.097 | 0.001 |
| 4.17 | 0.005 | 0.137 | 0.218 | 0.192 | 0.005 |
| 4.37 | 0.016 | 0.266 | 0.452 | 0.323 | 0.014 |
| 4.57 | 0.005 | 0.141 | 0.221 | 0.148 | 0.004 |

### The (010) face

The slab has 57 atoms in 1 repeat of the crystal, and as cut is 14.0 Å thick. No thicker one was run in DFT.

This is VASP's electrostatic energy of an electron, averaged over planes, on the slab's own zero. Each pair is a height above the slab's middle in Å and the energy in eV.

```
−13.99 2.533; −13.49 2.533; −12.99 2.533; −12.49 2.533; −11.99 2.533; −11.49 2.533; −10.99 2.532; −10.49 2.532; −9.99 2.532; −9.49 2.530; −8.99 2.519; −8.49 2.446; −7.99 1.926; −7.49 0.637; −6.99 0.982; −6.49 0.706; −5.99 −1.279; −5.49 −2.345; −4.99 −2.142; −4.49 −2.044; −3.99 −2.303; −3.49 −3.094; −2.99 −3.696; −2.49 −4.505; −1.99 −2.732; −1.49 −2.594; −0.99 −4.887; −0.49 −5.153; 0.01 −5.330; 0.51 −5.603; 1.01 −4.832; 1.51 −2.218; 2.01 −2.635; 2.51 −3.066; 3.01 −3.130; 3.51 −3.694; 4.01 −3.162; 4.51 −2.875; 5.01 −1.674; 5.51 −0.949; 6.01 −0.343; 6.51 1.329; 7.01 1.842; 7.51 2.457; 8.01 2.555; 8.51 2.570; 9.01 2.573; 9.51 2.573; 10.01 2.573; 10.51 2.573; 11.01 2.573; 11.51 2.573; 12.01 2.573; 12.51 2.573; 13.01 2.573; 13.51 2.573; 14.01 2.573
```

The vacuum level, read 1.5 Å from the cell's edge, is 2.533 eV below the slab and 2.573 above it. It changes by 0.000 eV over the next 0.7 Å inward.

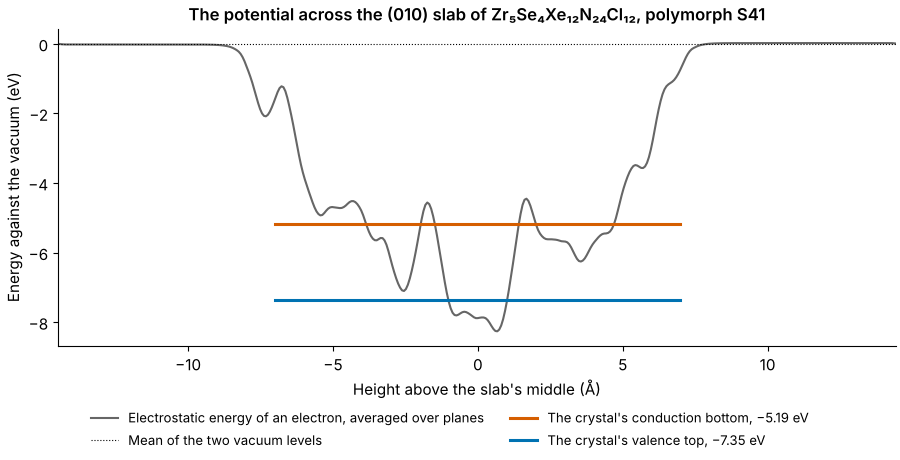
The potential across the (010) slab in r²SCAN+rVV10, with the crystal's band edges placed on it.

VASP printed the potential at each atom's core, and the levels at the k-points of the slab's highest filled one and its lowest empty one:

```
 average (electrostatic) potential at core
       1-131.3852       2-131.3877       3-131.3822       4-131.5522       5-131.3857
       6-131.5517       7-131.6370       8-131.6355       9-132.8680      10-131.6764
      11-133.0580      12-131.6880      13-131.7822      14-133.0729      15-131.6835
      16-131.6730      17-132.8872      18-131.7764      19-131.7036      20-131.5652
      21-131.6989      22-131.5537      23-131.4981      24-131.4909      25-156.7075
      26-156.7717      27-156.8340      28-157.6545      29-157.4347      30-158.0019
      31-158.0041      32-157.4485      33-157.6547      34-156.8233      35-156.7512
      36-156.7031      37 -65.4728      38 -65.2001      39 -65.1932      40 -65.4899
      41-118.7456      42-118.7815      43-118.8561      44-118.7942      45-118.7494
      46 -64.2505      47 -64.0826      48 -64.2050      49 -64.2085      50 -64.3444
      51 -64.3645      52 -64.4579      53 -64.4185      54 -64.3580      55 -64.2508
      56 -64.1980      57 -64.0252

 k-point     4 :       0.5000    0.5000    0.0000
  band No.  band energies     occupation 
    190      -4.9959      2.00000
    191      -4.9622      2.00000
    192      -4.7828      2.00000
    193      -2.6615      0.00000
    194      -2.1301      0.00000
    195      -1.9759      0.00000
```

The potential at each atom's core, in eV, is compared with that at the same site of the crystal. The atoms marked as inner give the shift between the two zeros, and the others show how far the face's influence reaches.

| Atom | Height (Å) | In the slab | In the crystal | Shift | Inner |
| --- | --- | --- | --- | --- | --- |
| N 2 | −7.64 | −131.388 | −128.414 | −2.973 |  |
| N 3 | −7.28 | −131.382 | −128.499 | −2.883 |  |
| N 1 | −7.21 | −131.385 | −128.412 | −2.973 |  |
| N 5 | −6.31 | −131.386 | −128.506 | −2.879 |  |
| N 4 | −6.10 | −131.552 | −128.441 | −3.111 |  |
| Cl 25 | −5.72 | −156.708 | −153.610 | −3.097 |  |
| N 6 | −5.39 | −131.552 | −128.439 | −3.112 |  |
| Xe 47 | −5.30 | −64.083 | −61.003 | −3.080 |  |
| Xe 46 | −5.26 | −64.251 | −61.149 | −3.102 |  |
| Xe 48 | −4.84 | −64.205 | −61.173 | −3.032 |  |
| Cl 26 | −4.62 | −156.772 | −153.672 | −3.100 |  |
| Zr 41 | −3.82 | −118.746 | −115.630 | −3.115 |  |
| Cl 27 | −3.79 | −156.834 | −153.746 | −3.088 |  |
| Cl 28 | −3.33 | −157.655 | −154.570 | −3.085 |  |
| Xe 49 | −3.16 | −64.209 | −61.131 | −3.078 |  |
| N 9 | −2.82 | −132.868 | −129.738 | −3.130 |  |
| N 7 | −2.78 | −131.637 | −128.492 | −3.145 |  |
| N 8 | −2.74 | −131.636 | −128.493 | −3.142 |  |
| Cl 29 | −2.45 | −157.435 | −154.333 | −3.101 | yes |
| N 10 | −2.34 | −131.676 | −128.609 | −3.067 | yes |
| Xe 50 | −2.26 | −64.344 | −61.216 | −3.129 | yes |
| N 11 | −2.25 | −133.058 | −129.928 | −3.130 | yes |
| N 12 | −2.07 | −131.688 | −128.619 | −3.069 | yes |
| Se 37 | −1.16 | −65.473 | −62.374 | −3.099 | yes |
| Cl 30 | −1.11 | −158.002 | −154.889 | −3.113 | yes |
| Zr 42 | −0.99 | −118.781 | −115.672 | −3.110 | yes |
| Xe 51 | −0.45 | −64.365 | −61.262 | −3.103 | yes |
| Se 38 | −0.45 | −65.200 | −62.089 | −3.111 | yes |
| Xe 52 | −0.36 | −64.458 | −61.301 | −3.157 | yes |
| Zr 43 | −0.10 | −118.856 | −115.745 | −3.111 | yes |
| Se 39 | 0.22 | −65.193 | −62.080 | −3.113 | yes |
| Zr 44 | 0.79 | −118.794 | −115.672 | −3.123 | yes |
| Xe 53 | 0.84 | −64.418 | −61.313 | −3.106 | yes |
| Xe 54 | 0.85 | −64.358 | −61.206 | −3.152 | yes |
| Cl 31 | 0.93 | −158.004 | −154.880 | −3.124 | yes |
| Se 40 | 1.00 | −65.490 | −62.395 | −3.095 | yes |
| N 13 | 1.92 | −131.782 | −128.628 | −3.154 | yes |
| N 14 | 2.13 | −133.073 | −129.894 | −3.179 | yes |
| N 15 | 2.20 | −131.684 | −128.597 | −3.087 | yes |
| Cl 32 | 2.23 | −157.448 | −154.329 | −3.119 | yes |
| N 16 | 2.56 | −131.673 | −128.586 | −3.087 |  |
| N 18 | 2.75 | −131.776 | −128.621 | −3.155 |  |
| N 17 | 2.75 | −132.887 | −129.713 | −3.174 |  |
| Cl 33 | 3.11 | −157.655 | −154.569 | −3.085 |  |
| Zr 45 | 3.66 | −118.749 | −115.647 | −3.102 |  |
| Cl 34 | 3.67 | −156.823 | −153.737 | −3.087 |  |
| Xe 55 | 3.70 | −64.251 | −61.148 | −3.103 |  |
| Xe 56 | 3.86 | −64.198 | −61.122 | −3.076 |  |
| N 19 | 4.41 | −131.704 | −128.636 | −3.068 |  |
| Cl 35 | 4.51 | −156.751 | −153.665 | −3.086 |  |
| N 21 | 4.79 | −131.699 | −128.620 | −3.079 |  |
| N 20 | 4.94 | −131.565 | −128.636 | −2.930 |  |
| Xe 57 | 5.29 | −64.025 | −60.912 | −3.113 |  |
| Cl 36 | 5.52 | −156.703 | −153.627 | −3.076 |  |
| N 23 | 5.87 | −131.498 | −128.461 | −3.037 |  |
| N 22 | 6.02 | −131.554 | −128.631 | −2.922 |  |
| N 24 | 6.77 | −131.491 | −128.459 | −3.032 |  |

The 22 inner atoms' mean shift is −3.116 eV, with a scatter of 0.024 about a slope that, if it went on, would drop 0.05 eV from the middle to a side.

So the crystal's valence top lies at −1.686 + (−3.116) = −4.802 eV on the slab's zero. The ionisation energy is 2.553 − (−4.802) = 7.355 eV, as the mean of 7.33 below and 7.38 above. The electron affinity is that less the gap, 7.355 − 2.166 = 5.189 eV.

To test the mesh, the slab's starting geometry is run on 2×2×1 and on 3×3×1. The cores' potentials and the planar averages, on each in turn:

```
 average (electrostatic) potential at core
       1-131.3639       2-131.3672       3-131.3756       4-131.5567       5-131.3791
       6-131.5544       7-131.6505       8-131.6502       9-132.8781      10-131.7001
      11-133.0673      12-131.7102      13-131.8080      14-133.0825      15-131.7115
      16-131.7012      17-132.8957      18-131.8022      19-131.7039      20-131.5570
      21-131.6994      22-131.5460      23-131.5104      24-131.5041      25-156.6858
      26-156.7579      27-156.8418      28-157.6507      29-157.3893      30-158.0224
      31-158.0243      32-157.5008      33-157.6371      34-156.8394      35-156.7687
      36-156.7152      37 -65.5061      38 -65.2057      39 -65.2192      40 -65.5017
      41-118.7555      42-118.8145      43-118.8736      44-118.7943      45-118.7961
      46 -64.2528      47 -64.1002      48 -64.1795      49 -64.2136      50 -64.3571
      51 -64.3895      52 -64.4770      53 -64.4471      54 -64.3836      55 -64.2574
      56 -64.2033      57 -64.0411

−12.99 2.549; −11.49 2.550; −9.99 2.548; −8.49 2.482; −6.99 0.760; −5.49 −2.524; −3.99 −2.100; −2.49 −4.947; −0.99 −4.912; 0.51 −5.622; 2.01 −2.630; 3.51 −3.554; 5.01 −1.929; 6.51 1.150; 8.01 2.558; 9.51 2.574; 11.01 2.575; 12.51 2.574

 average (electrostatic) potential at core
       1-131.3638       2-131.3671       3-131.3754       4-131.5566       5-131.3789
       6-131.5543       7-131.6510       8-131.6507       9-132.8786      10-131.7006
      11-133.0677      12-131.7106      13-131.8085      14-133.0830      15-131.7120
      16-131.7017      17-132.8963      18-131.8027      19-131.7042      20-131.5572
      21-131.6997      22-131.5461      23-131.5103      24-131.5040      25-156.6859
      26-156.7581      27-156.8420      28-157.6511      29-157.3896      30-158.0233
      31-158.0251      32-157.5010      33-157.6375      34-156.8398      35-156.7690
      36-156.7154      37 -65.5067      38 -65.2065      39 -65.2201      40 -65.5024
      41-118.7559      42-118.8149      43-118.8738      44-118.7948      45-118.7965
      46 -64.2530      47 -64.1003      48 -64.1798      49 -64.2140      50 -64.3576
      51 -64.3901      52 -64.4777      53 -64.4477      54 -64.3843      55 -64.2577
      56 -64.2036      57 -64.0411

−12.99 2.549; −11.49 2.550; −9.99 2.548; −8.49 2.482; −6.99 0.760; −5.49 −2.525; −3.99 −2.100; −2.49 −4.947; −0.99 −4.912; 0.51 −5.622; 2.01 −2.630; 3.51 −3.554; 5.01 −1.929; 6.51 1.150; 8.01 2.558; 9.51 2.575; 11.01 2.575; 12.51 2.575
```

The vacuum level less the inner cores' mean is 2.561 − (−107.454) = 110.015 eV on the first, and 2.561 − (−107.454) = 110.015 on the second.

At each point of the relaxation the driver returned the mean vacuum level and the held cores' mean potential, in eV.

| Point | Vacuum | Cores | Difference |
| --- | --- | --- | --- |
| 1 | 2.562 | −107.454 | 110.016 |
| 2 | 2.553 | −107.436 | 109.989 |

For both energies the error in eV is 0.024 for the inner cores' scatter, 0.050 for the field inside, 0.027 for the last step of the relaxation and 0.000 for the mesh, which combine as √(0.024² + 0.050² + 0.027² + 0.000²) = 0.062. The slab's highest filled level lies 0.02 eV above the crystal's valence top. Within the atoms' spheres it is 76% Se p, 8% Cl p and 8% Xe p, with 1% on the 32% of the atoms that lie within 2.5 Å of the outermost. The slab's lowest empty level lies 0.03 eV below the crystal's conduction bottom. Within the atoms' spheres it is 73% Zr d, 11% Se p and 4% N p, with under 1% on the 32% of the atoms that lie within 2.5 Å of the outermost.

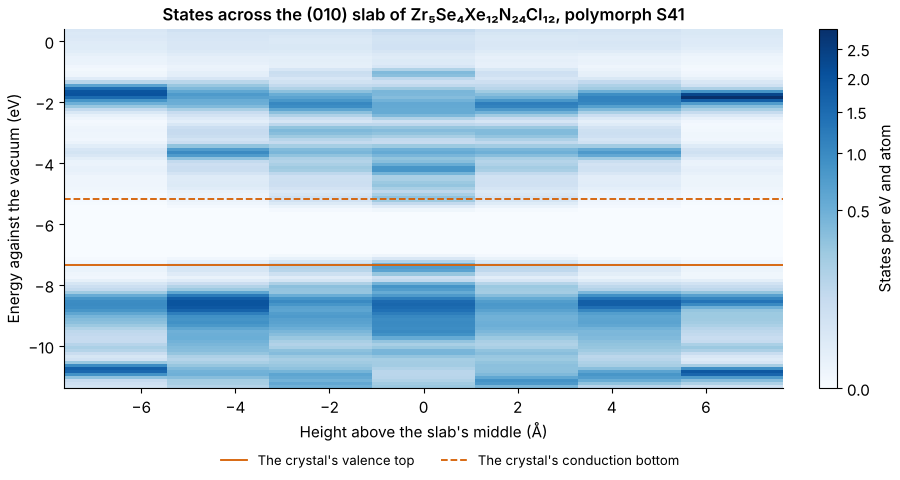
The density of states in slices across the (010) slab in r²SCAN+rVV10, counting only what lies within the atoms' spheres, with each atom shared between its two nearest slices. It comes from a 2×2×1 mesh with each level broadened by a Gaussian of 0.1 eV, so edges are blurred and a wide band can show false dips. The colour scale is stretched at its low end, so that faint states show.

These are the states per eV and atom near the edges, by slices of height in Å. Energies are in eV from the crystal's valence top.

| Energy | −7.6 to −5.5 | −5.5 to −3.3 | −3.3 to −1.1 | −1.1 to 1.1 | 1.1 to 3.3 | 3.3 to 5.5 | 5.5 to 7.6 |
| --- | --- | --- | --- | --- | --- | --- | --- |
| −2.38 | 0.091 | 0.520 | 0.271 | 0.558 | 0.257 | 0.386 | 0.080 |
| −2.18 | 0.116 | 0.489 | 0.421 | 0.998 | 0.415 | 0.401 | 0.117 |
| −1.98 | 0.256 | 0.805 | 0.597 | 0.978 | 0.502 | 0.585 | 0.185 |
| −1.78 | 0.372 | 0.859 | 0.685 | 0.973 | 0.474 | 0.638 | 0.244 |
| −1.58 | 0.609 | 1.193 | 0.731 | 1.209 | 0.541 | 0.715 | 0.251 |
| −1.38 | 0.950 | 1.904 | 0.650 | 1.505 | 0.762 | 1.441 | 0.489 |
| −1.18 | 0.967 | 1.993 | 0.998 | 1.531 | 0.722 | 1.758 | 1.340 |
| −0.98 | 0.535 | 1.250 | 0.513 | 0.763 | 0.356 | 0.895 | 0.664 |
| −0.78 | 0.101 | 0.256 | 0.295 | 0.727 | 0.231 | 0.162 | 0.120 |
| −0.58 | 0.032 | 0.074 | 0.181 | 0.459 | 0.145 | 0.059 | 0.045 |
| −0.38 | 0.001 | 0.004 | 0.015 | 0.062 | 0.012 | 0.003 | 0.001 |
| −0.18 | 0.003 | 0.033 | 0.136 | 0.646 | 0.111 | 0.021 | 0.002 |
| 0.02 | 0.002 | 0.018 | 0.094 | 0.464 | 0.076 | 0.013 | 0.002 |
| 0.22 | 0.000 | 0.001 | 0.005 | 0.026 | 0.004 | 0.001 | 0.000 |
| 0.42 | 0.000 | 0.000 | 0.000 | 0.000 | 0.000 | 0.000 | 0.000 |
| 0.62 | 0.000 | 0.000 | 0.000 | 0.000 | 0.000 | 0.000 | 0.000 |
| 0.82 | 0.000 | 0.000 | 0.000 | 0.000 | 0.000 | 0.000 | 0.000 |
| 1.02 | 0.000 | 0.000 | 0.000 | 0.000 | 0.000 | 0.000 | 0.000 |
| 1.22 | 0.000 | 0.000 | 0.000 | 0.000 | 0.000 | 0.000 | 0.000 |
| 1.42 | 0.000 | 0.000 | 0.000 | 0.000 | 0.000 | 0.000 | 0.000 |
| 1.62 | 0.000 | 0.000 | 0.000 | 0.000 | 0.000 | 0.000 | 0.000 |
| 1.82 | 0.000 | 0.000 | 0.000 | 0.001 | 0.000 | 0.000 | 0.000 |
| 2.02 | 0.000 | 0.001 | 0.019 | 0.096 | 0.014 | 0.001 | 0.000 |
| 2.22 | 0.000 | 0.004 | 0.058 | 0.307 | 0.043 | 0.002 | 0.000 |
| 2.42 | 0.000 | 0.005 | 0.024 | 0.117 | 0.019 | 0.003 | 0.001 |
| 2.62 | 0.001 | 0.019 | 0.063 | 0.284 | 0.053 | 0.013 | 0.002 |
| 2.82 | 0.002 | 0.016 | 0.062 | 0.199 | 0.054 | 0.011 | 0.002 |
| 3.02 | 0.003 | 0.038 | 0.112 | 0.447 | 0.098 | 0.026 | 0.005 |
| 3.22 | 0.005 | 0.075 | 0.246 | 0.828 | 0.220 | 0.051 | 0.006 |
| 3.42 | 0.003 | 0.099 | 0.154 | 0.342 | 0.144 | 0.071 | 0.004 |
| 3.62 | 0.027 | 0.749 | 0.307 | 0.426 | 0.353 | 0.582 | 0.037 |
| 3.82 | 0.031 | 0.734 | 0.376 | 0.482 | 0.420 | 0.570 | 0.044 |
| 4.02 | 0.002 | 0.074 | 0.097 | 0.090 | 0.109 | 0.055 | 0.003 |
| 4.22 | 0.001 | 0.071 | 0.244 | 0.206 | 0.292 | 0.057 | 0.001 |
| 4.42 | 0.002 | 0.093 | 0.395 | 0.363 | 0.375 | 0.061 | 0.001 |
| 4.62 | 0.001 | 0.028 | 0.119 | 0.119 | 0.104 | 0.017 | 0.000 |

### The (011) face

The slab has 57 atoms in 1 repeat of the crystal, and as cut is 11.0 Å thick. No thicker one was run in DFT.

This is VASP's electrostatic energy of an electron, averaged over planes, on the slab's own zero. Each pair is a height above the slab's middle in Å and the energy in eV.

```
−12.48 2.234; −11.98 2.234; −11.48 2.234; −10.98 2.234; −10.48 2.234; −9.98 2.233; −9.48 2.233; −8.98 2.233; −8.48 2.233; −7.98 2.232; −7.48 2.226; −6.98 2.199; −6.48 2.049; −5.98 1.245; −5.48 −0.856; −4.98 −1.891; −4.48 −2.686; −3.98 −3.575; −3.48 −3.257; −2.98 −2.240; −2.48 −2.913; −1.98 −3.293; −1.48 −4.556; −0.98 −4.978; −0.48 −5.179; 0.02 −4.824; 0.52 −3.745; 1.02 −3.633; 1.52 −3.204; 2.02 −2.814; 2.52 −3.068; 3.02 −2.861; 3.52 −2.444; 4.02 −2.658; 4.52 −1.449; 5.02 1.252; 5.52 2.011; 6.02 2.171; 6.52 2.200; 7.02 2.205; 7.52 2.206; 8.02 2.207; 8.52 2.207; 9.02 2.207; 9.52 2.207; 10.02 2.207; 10.52 2.207; 11.02 2.207; 11.52 2.207; 12.02 2.207; 12.52 2.207
```

The vacuum level, read 1.5 Å from the cell's edge, is 2.234 eV below the slab and 2.207 above it. It changes by 0.000 eV over the next 0.7 Å inward.

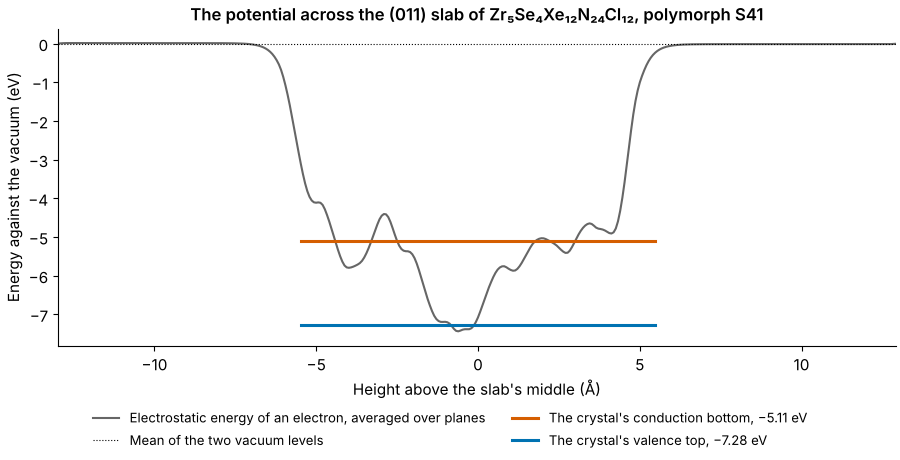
The potential across the (011) slab in r²SCAN+rVV10, with the crystal's band edges placed on it.

VASP printed the potential at each atom's core, and the levels at the k-points of the slab's highest filled one and its lowest empty one:

```
 average (electrostatic) potential at core
       1-131.7099       2-131.7083       3-133.2032       4-133.3896       5-131.8273
       6-132.0178       7-132.0188       8-131.8279       9-131.8907      10-131.8114
      11-131.8885      12-131.7853      13-131.8102      14-131.7779      15-131.9748
      16-131.9844      17-133.2439      18-133.0688      19-131.8173      20-131.8141
      21-131.7917      22-132.0017      23-131.7884      24-131.9988      25-157.0340
      26-157.0909      27-156.9750      28-157.9432      29-157.7496      30-158.2900
      31-158.2950      32-157.7796      33-157.9513      34-157.0322      35-157.1171
      36-157.0654      37 -65.7680      38 -65.4905      39 -65.4978      40 -65.8035
      41-119.0180      42-119.0932      43-119.1775      44-119.0793      45-119.0516
      46 -64.4342      47 -64.4067      48 -64.6296      49 -64.5155      50 -64.4644
      51 -64.4911      52 -64.4881      53 -64.5964      54 -64.4111      55 -64.6014
      56 -64.3884      57 -64.4499

 k-point     2 :       0.5000    0.0000    0.0000
  band No.  band energies     occupation 
    190      -5.3058      2.00000
    191      -5.2564      2.00000
    192      -5.1080      2.00000
    193      -2.9561      0.00000
    194      -2.4394      0.00000
    195      -2.2748      0.00000
```

The potential at each atom's core, in eV, is compared with that at the same site of the crystal. The atoms marked as inner give the shift between the two zeros, and the others show how far the face's influence reaches.

| Atom | Height (Å) | In the slab | In the crystal | Shift | Inner |
| --- | --- | --- | --- | --- | --- |
| Cl 25 | −5.47 | −157.034 | −153.672 | −3.362 |  |
| N 1 | −5.27 | −131.710 | −128.412 | −3.298 |  |
| Xe 46 | −5.11 | −64.434 | −61.262 | −3.172 |  |
| Cl 26 | −4.89 | −157.091 | −153.746 | −3.345 |  |
| Xe 47 | −4.65 | −64.407 | −61.148 | −3.259 |  |
| N 2 | −4.33 | −131.708 | −128.414 | −3.294 |  |
| N 3 | −4.29 | −133.203 | −129.738 | −3.465 |  |
| Cl 27 | −3.90 | −156.975 | −153.610 | −3.365 |  |
| Xe 48 | −3.82 | −64.630 | −61.313 | −3.317 |  |
| Zr 41 | −3.78 | −119.018 | −115.630 | −3.388 |  |
| N 4 | −3.40 | −133.390 | −129.928 | −3.462 |  |
| Xe 49 | −3.38 | −64.516 | −61.173 | −3.342 |  |
| Xe 50 | −3.15 | −64.464 | −60.912 | −3.552 |  |
| Se 37 | −2.75 | −65.768 | −62.374 | −3.394 |  |
| N 6 | −2.57 | −132.018 | −128.628 | −3.389 |  |
| N 5 | −2.25 | −131.827 | −128.461 | −3.367 |  |
| Cl 28 | −2.14 | −157.943 | −154.570 | −3.374 |  |
| Se 38 | −2.11 | −65.490 | −62.089 | −3.401 |  |
| N 7 | −1.66 | −132.019 | −128.621 | −3.398 |  |
| Cl 29 | −1.47 | −157.750 | −154.333 | −3.416 | yes |
| Xe 51 | −1.39 | −64.491 | −61.122 | −3.369 | yes |
| N 8 | −1.33 | −131.828 | −128.459 | −3.369 | yes |
| Zr 42 | −1.21 | −119.093 | −115.672 | −3.422 | yes |
| Cl 30 | −0.92 | −158.290 | −154.880 | −3.410 | yes |
| Xe 52 | −0.75 | −64.488 | −61.149 | −3.339 | yes |
| Zr 43 | −0.64 | −119.177 | −115.745 | −3.432 | yes |
| N 9 | −0.53 | −131.891 | −128.636 | −3.255 | yes |
| Cl 31 | −0.36 | −158.295 | −154.889 | −3.406 | yes |
| Zr 44 | −0.08 | −119.079 | −115.672 | −3.408 | yes |
| N 10 | −0.04 | −131.811 | −128.492 | −3.320 | yes |
| N 11 | 0.04 | −131.888 | −128.631 | −3.257 | yes |
| Cl 32 | 0.15 | −157.780 | −154.329 | −3.450 | yes |
| N 12 | 0.43 | −131.785 | −128.441 | −3.344 | yes |
| Cl 33 | 0.78 | −157.951 | −154.569 | −3.382 | yes |
| Se 39 | 0.81 | −65.498 | −62.080 | −3.417 | yes |
| N 13 | 0.88 | −131.810 | −128.493 | −3.317 | yes |
| Xe 53 | 1.21 | −64.596 | −61.216 | −3.381 | yes |
| N 14 | 1.25 | −131.778 | −128.439 | −3.339 | yes |
| N 15 | 1.43 | −131.975 | −128.620 | −3.355 | yes |
| Se 40 | 1.46 | −65.803 | −62.395 | −3.409 | yes |
| N 16 | 1.64 | −131.984 | −128.636 | −3.349 | yes |
| Xe 54 | 1.98 | −64.411 | −61.003 | −3.408 | yes |
| N 17 | 2.10 | −133.244 | −129.894 | −3.350 |  |
| Zr 45 | 2.44 | −119.052 | −115.647 | −3.404 |  |
| Cl 34 | 2.58 | −157.032 | −153.627 | −3.405 |  |
| Xe 55 | 2.74 | −64.601 | −61.301 | −3.300 |  |
| N 19 | 2.90 | −131.817 | −128.499 | −3.319 |  |
| N 18 | 2.96 | −133.069 | −129.713 | −3.356 |  |
| N 21 | 3.51 | −131.792 | −128.609 | −3.183 |  |
| Cl 35 | 3.51 | −157.117 | −153.737 | −3.380 |  |
| Xe 56 | 3.59 | −64.388 | −61.131 | −3.258 |  |
| N 20 | 3.94 | −131.814 | −128.506 | −3.308 |  |
| Cl 36 | 4.16 | −157.065 | −153.665 | −3.400 |  |
| Xe 57 | 4.30 | −64.450 | −61.206 | −3.244 |  |
| N 22 | 4.36 | −132.002 | −128.597 | −3.405 |  |
| N 23 | 4.39 | −131.788 | −128.619 | −3.170 |  |
| N 24 | 4.39 | −131.999 | −128.586 | −3.413 |  |

The 23 inner atoms' mean shift is −3.372 eV, with a scatter of 0.051 about a slope that, if it went on, would drop 0.02 eV from the middle to a side.

So the crystal's valence top lies at −1.686 + (−3.372) = −5.058 eV on the slab's zero. The ionisation energy is 2.220 − (−5.058) = 7.278 eV, as the mean of 7.29 below and 7.26 above. The electron affinity is that less the gap, 7.278 − 2.166 = 5.112 eV.

At each point of the relaxation the driver returned the mean vacuum level and the held cores' mean potential, in eV.

| Point | Vacuum | Cores | Difference |
| --- | --- | --- | --- |
| 1 | 2.220 | −118.408 | 120.628 |
| 2 | 2.220 | −118.411 | 120.631 |

For both energies the error in eV is 0.051 for the inner cores' scatter, 0.021 for the field inside, 0.003 for the last step of the relaxation and 0.000 for the mesh, which combine as √(0.051² + 0.021² + 0.003² + 0.000²) = 0.055, with the mesh's taken from (010). The slab's highest filled level lies 0.05 eV below the crystal's valence top. Within the atoms' spheres it is 78% Se p, 9% Cl p and 6% Zr d, with 7% on the 51% of the atoms that lie within 2.5 Å of the outermost. The slab's lowest empty level lies 0.06 eV below the crystal's conduction bottom. Within the atoms' spheres it is 74% Zr d, 11% Se p and 4% N p, with 5% on the 51% of the atoms that lie within 2.5 Å of the outermost.

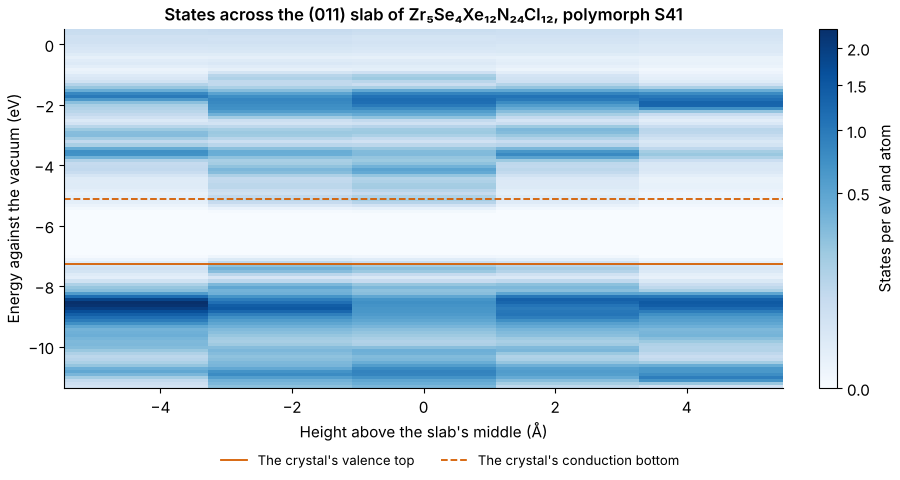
The density of states in slices across the (011) slab in r²SCAN+rVV10, counting only what lies within the atoms' spheres, with each atom shared between its two nearest slices. It comes from a 2×1×1 mesh with each level broadened by a Gaussian of 0.1 eV, so edges are blurred and a wide band can show false dips. The colour scale is stretched at its low end, so that faint states show.

These are the states per eV and atom near the edges, by slices of height in Å. Energies are in eV from the crystal's valence top.

| Energy | −5.5 to −3.3 | −3.3 to −1.1 | −1.1 to 1.1 | 1.1 to 3.3 | 3.3 to 5.5 |
| --- | --- | --- | --- | --- | --- |
| −2.45 | 0.351 | 0.178 | 0.152 | 0.196 | 0.275 |
| −2.25 | 0.387 | 0.266 | 0.227 | 0.301 | 0.339 |
| −2.05 | 0.479 | 0.389 | 0.343 | 0.442 | 0.394 |
| −1.85 | 0.966 | 0.578 | 0.484 | 0.731 | 0.538 |
| −1.65 | 1.393 | 0.938 | 0.612 | 1.050 | 0.729 |
| −1.45 | 1.994 | 1.499 | 0.663 | 0.982 | 1.213 |
| −1.25 | 2.299 | 1.149 | 0.724 | 1.271 | 1.471 |
| −1.05 | 1.163 | 0.667 | 0.479 | 1.021 | 1.013 |
| −0.85 | 0.278 | 0.365 | 0.251 | 0.276 | 0.161 |
| −0.65 | 0.139 | 0.324 | 0.225 | 0.255 | 0.060 |
| −0.45 | 0.007 | 0.027 | 0.020 | 0.019 | 0.004 |
| −0.25 | 0.033 | 0.280 | 0.204 | 0.119 | 0.018 |
| −0.05 | 0.029 | 0.254 | 0.176 | 0.110 | 0.016 |
| 0.15 | 0.002 | 0.015 | 0.010 | 0.007 | 0.001 |
| 0.35 | 0.000 | 0.000 | 0.000 | 0.000 | 0.000 |
| 0.55 | 0.000 | 0.000 | 0.000 | 0.000 | 0.000 |
| 0.75 | 0.000 | 0.000 | 0.000 | 0.000 | 0.000 |
| 0.95 | 0.000 | 0.000 | 0.000 | 0.000 | 0.000 |
| 1.15 | 0.000 | 0.000 | 0.000 | 0.000 | 0.000 |
| 1.35 | 0.000 | 0.000 | 0.000 | 0.000 | 0.000 |
| 1.55 | 0.000 | 0.000 | 0.000 | 0.000 | 0.000 |
| 1.75 | 0.000 | 0.000 | 0.000 | 0.000 | 0.000 |
| 1.95 | 0.002 | 0.021 | 0.034 | 0.004 | 0.001 |
| 2.15 | 0.009 | 0.107 | 0.172 | 0.018 | 0.003 |
| 2.35 | 0.004 | 0.043 | 0.073 | 0.007 | 0.001 |
| 2.55 | 0.012 | 0.098 | 0.177 | 0.015 | 0.004 |
| 2.75 | 0.012 | 0.084 | 0.140 | 0.017 | 0.003 |
| 2.95 | 0.028 | 0.144 | 0.225 | 0.040 | 0.007 |
| 3.15 | 0.081 | 0.327 | 0.513 | 0.097 | 0.021 |
| 3.35 | 0.073 | 0.172 | 0.250 | 0.092 | 0.023 |
| 3.55 | 0.369 | 0.250 | 0.227 | 0.522 | 0.139 |
| 3.75 | 0.730 | 0.415 | 0.303 | 0.656 | 0.173 |
| 3.95 | 0.155 | 0.101 | 0.098 | 0.114 | 0.032 |
| 4.15 | 0.177 | 0.109 | 0.079 | 0.128 | 0.040 |
| 4.35 | 0.283 | 0.207 | 0.200 | 0.297 | 0.096 |
| 4.55 | 0.106 | 0.093 | 0.112 | 0.198 | 0.062 |

### The hybrid's correction

A semilocal functional usually puts a crystal's filled levels too high and its gap too narrow. The effect of the hybrid HSE06 is found on a thin slab of 57 atoms cut on (010) and relaxed in PET-MAD, and on the crystal. Each is run in both functionals at one geometry, cutoff (500 eV) and mesh, so that those errors cancel. The slab gives the move of the valence top against the vacuum, and the crystal the change of the gap.

The thin slab in r²SCAN+rVV10, with its cycles, its levels at the two edges and its planar average:

```
       N       E                     dE             d eps       ncg     rms          rms(c)
DAV:   1    -0.783341814797E+03   -0.78334E+03   -0.12504E+01   585   0.117E+01    0.397E+00
DAV:   2    -0.783167983644E+03    0.17383E+00   -0.46170E-01   660   0.193E+00    0.327E+00
DAV:   3    -0.783095823380E+03    0.72160E-01   -0.41313E-01   660   0.156E+00    0.132E+00
DAV:   4    -0.783081911424E+03    0.13912E-01   -0.76708E-02   630   0.742E-01    0.871E-01
DAV:   5    -0.783083656462E+03   -0.17450E-02   -0.25181E-02   660   0.318E-01    0.304E-01
DAV:   6    -0.783082613128E+03    0.10433E-02   -0.29575E-03   690   0.152E-01    0.190E-01
DAV:   7    -0.783082119424E+03    0.49370E-03   -0.11666E-03   675   0.102E-01    0.586E-02
DAV:   8    -0.783081930750E+03    0.18867E-03   -0.53644E-04   705   0.532E-02    0.322E-02
DAV:   9    -0.783081937053E+03   -0.63027E-05   -0.13212E-04   660   0.320E-02
   1 F= -.78308194E+03 E0= -.78308194E+03  d E =-.148586E-14

 k-point     1 :       0.0000    0.0000    0.0000
  band No.  band energies     occupation 
    190      -4.9595      2.00000
    191      -4.9271      2.00000
    192      -4.8484      2.00000
    193      -2.5705      0.00000
    194      -2.2586      0.00000
    195      -1.7496      0.00000

−13.99 2.553; −13.49 2.553; −12.99 2.553; −12.49 2.553; −11.99 2.553; −11.49 2.554; −10.99 2.554; −10.49 2.553; −9.99 2.553; −9.49 2.551; −8.99 2.541; −8.49 2.486; −7.99 2.105; −7.49 0.897; −6.99 0.761; −6.49 0.952; −5.99 −1.654; −5.49 −2.526; −4.99 −2.374; −4.49 −1.801; −3.99 −2.104; −3.49 −3.009; −2.99 −3.123; −2.49 −4.953; −1.99 −2.929; −1.49 −2.649; −0.99 −4.920; −0.49 −5.182; 0.01 −5.358; 0.51 −5.629; 1.01 −4.858; 1.51 −2.241; 2.01 −2.637; 2.51 −3.035; 3.01 −3.027; 3.51 −3.558; 4.01 −3.132; 4.51 −2.876; 5.01 −1.931; 5.51 −1.123; 6.01 −0.311; 6.51 1.151; 7.01 1.954; 7.51 2.482; 8.01 2.562; 8.51 2.575; 9.01 2.578; 9.51 2.579; 10.01 2.579; 10.51 2.579; 11.01 2.579; 11.51 2.579; 12.01 2.579; 12.51 2.578; 13.01 2.578; 13.51 2.578; 14.01 2.578
```

The crystal in r²SCAN+rVV10:

```
       N       E                     dE             d eps       ncg     rms          rms(c)
DAV:   1    -0.784463007313E+03   -0.78446E+03   -0.12619E+01  1095   0.119E+01    0.384E+00
DAV:   2    -0.784296250568E+03    0.16676E+00   -0.48737E-01  1365   0.209E+00    0.242E+00
DAV:   3    -0.784276385108E+03    0.19865E-01   -0.16340E-01  1350   0.948E-01    0.884E-01
DAV:   4    -0.784277038703E+03   -0.65360E-03   -0.19071E-02  1515   0.327E-01    0.232E-01
DAV:   5    -0.784276559050E+03    0.47965E-03   -0.26670E-03  1380   0.128E-01    0.988E-02
DAV:   6    -0.784276385003E+03    0.17405E-03   -0.53083E-04  1425   0.650E-02    0.369E-02
DAV:   7    -0.784276294557E+03    0.90446E-04   -0.17222E-04  1395   0.385E-02    0.185E-02
DAV:   8    -0.784276258820E+03    0.35737E-04   -0.11230E-04  1200   0.267E-02    0.102E-02
DAV:   9    -0.784276238754E+03    0.20066E-04   -0.23817E-05   765   0.199E-02    0.553E-03
DAV:  10    -0.784276237168E+03    0.15859E-05   -0.36719E-05   810   0.141E-02
   1 F= -.78427624E+03 E0= -.78427624E+03  d E =-.842886E-27

 k-point     2 :       0.5000    0.0000    0.0000
  band No.  band energies     occupation 
    190      -1.8889      2.00000
    191      -1.8355      2.00000
    192      -1.6879      2.00000
    193       0.4547      0.00000
    194       0.9769      0.00000
    195       1.1297      0.00000
```

The thin slab in HSE06, with its cycles, its levels at the two edges and its planar average:

```
       N       E                     dE             d eps       ncg     rms          rms(c)
DAV:   1    -0.391916084861E+03   -0.39192E+03   -0.13792E+01   750   0.109E+01    0.945E+00
DAV:   2    -0.391860966151E+03    0.55119E-01   -0.77299E-01   720   0.190E+00    0.759E+00
DAV:   3    -0.392100117374E+03   -0.23915E+00   -0.28082E+00   780   0.334E+00    0.270E+00
DAV:   4    -0.391819169034E+03    0.28095E+00   -0.35370E-01   660   0.141E+00    0.164E+00
DAV:   5    -0.391741881684E+03    0.77287E-01   -0.12868E+00   660   0.169E+00    0.918E-01
DAV:   6    -0.391729170301E+03    0.12711E-01   -0.16058E-01   660   0.947E-01    0.274E-01
DAV:   7    -0.391733724645E+03   -0.45543E-02   -0.15014E-02   720   0.206E-01    0.241E-01
DAV:   8    -0.391741346159E+03   -0.76215E-02   -0.15237E-02   810   0.223E-01    0.351E-01
DAV:   9    -0.391749916642E+03   -0.85705E-02   -0.13795E-02   720   0.165E-01    0.494E-01
DAV:  10    -0.391742253676E+03    0.76630E-02   -0.25317E-03   690   0.123E-01    0.424E-01
DAV:  11    -0.391732950977E+03    0.93027E-02   -0.17570E-02   720   0.183E-01    0.197E-01
DAV:  12    -0.391734163410E+03   -0.12124E-02   -0.49516E-03   780   0.900E-02    0.137E-01
DAV:  13    -0.391734308205E+03   -0.14479E-03   -0.42379E-04   870   0.265E-02    0.121E-01
DAV:  14    -0.391734205181E+03    0.10302E-03   -0.22009E-04   780   0.180E-02    0.116E-01
DAV:  15    -0.391734342942E+03   -0.13776E-03   -0.81814E-05   660   0.163E-02    0.119E-01
DAV:  16    -0.391739080453E+03   -0.47375E-02   -0.14199E-02   690   0.161E-01    0.308E-01
DAV:  17    -0.391739735024E+03   -0.65457E-03   -0.30545E-03   690   0.780E-02    0.355E-01
DAV:  18    -0.391740064893E+03   -0.32987E-03   -0.32465E-04   900   0.257E-02    0.377E-01
DAV:  19    -0.391740672033E+03   -0.60714E-03   -0.11685E-04   810   0.140E-02    0.392E-01
DAV:  20    -0.391738748372E+03    0.19237E-02   -0.31148E-04   690   0.285E-02    0.354E-01
DAV:  21    -0.391732434490E+03    0.63139E-02   -0.17392E-02   720   0.184E-01    0.125E-01
DAV:  22    -0.391733872863E+03   -0.14384E-02   -0.42415E-03   690   0.894E-02    0.145E-01
DAV:  23    -0.391734031073E+03   -0.15821E-03   -0.14783E-04   780   0.283E-02    0.135E-01
DAV:  24    -0.391734014889E+03    0.16184E-04   -0.15453E-05   630   0.891E-03    0.128E-01
DAV:  25    -0.391734527587E+03   -0.51270E-03   -0.27249E-03   720   0.806E-02    0.155E-01
DAV:  26    -0.391735922940E+03   -0.13954E-02   -0.30095E-03   810   0.671E-02    0.223E-01
DAV:  27    -0.391735648712E+03    0.27423E-03   -0.22127E-04   660   0.263E-02    0.221E-01
DAV:  28    -0.391735656697E+03   -0.79845E-05   -0.16104E-05   690   0.770E-03    0.220E-01
DAV:  29    -0.391735523540E+03    0.13316E-03   -0.57409E-06   480   0.547E-03    0.214E-01
DAV:  30    -0.391733961634E+03    0.15619E-02   -0.21249E-03   720   0.666E-02    0.106E-01
DAV:  31    -0.391733981507E+03   -0.19873E-04   -0.12013E-03   780   0.416E-02    0.648E-02
DAV:  32    -0.391734031546E+03   -0.50039E-04   -0.12808E-04   750   0.146E-02    0.499E-02
DAV:  33    -0.391734040059E+03   -0.85127E-05   -0.11824E-05   540   0.533E-03    0.464E-02
DAV:  34    -0.391734046830E+03   -0.67705E-05   -0.14791E-06   360   0.432E-03    0.434E-02
DAV:  35    -0.391734029087E+03    0.17743E-04   -0.72082E-05   630   0.152E-02    0.205E-02
DAV:  36    -0.391734034890E+03   -0.58032E-05   -0.53017E-05   720   0.985E-03    0.186E-02
DAV:  37    -0.391734037220E+03   -0.23301E-05   -0.39603E-06   510   0.419E-03
   1 F= -.39173404E+03 E0= -.39173404E+03  d E =-.262434E-29

 k-point     1 :       0.0000    0.0000    0.0000
  band No.  band energies     occupation 
    190      -5.3574      2.00000
    191      -5.3040      2.00000
    192      -5.2171      2.00000
    193      -2.3522      0.00000
    194      -1.9946      0.00000
    195      -1.4524      0.00000

−13.99 2.559; −13.49 2.559; −12.99 2.559; −12.49 2.559; −11.99 2.559; −11.49 2.559; −10.99 2.559; −10.49 2.558; −9.99 2.558; −9.49 2.557; −8.99 2.549; −8.49 2.494; −7.99 2.114; −7.49 0.907; −6.99 0.773; −6.49 0.968; −5.99 −1.634; −5.49 −2.509; −4.99 −2.361; −4.49 −1.797; −3.99 −2.115; −3.49 −3.025; −2.99 −3.137; −2.49 −4.966; −1.99 −2.947; −1.49 −2.671; −0.99 −4.947; −0.49 −5.208; 0.01 −5.379; 0.51 −5.649; 1.01 −4.882; 1.51 −2.260; 2.01 −2.656; 2.51 −3.053; 3.01 −3.042; 3.51 −3.571; 4.01 −3.136; 4.51 −2.868; 5.01 −1.918; 5.51 −1.107; 6.01 −0.295; 6.51 1.162; 7.01 1.962; 7.51 2.489; 8.01 2.567; 8.51 2.579; 9.01 2.581; 9.51 2.581; 10.01 2.581; 10.51 2.582; 11.01 2.582; 11.51 2.582; 12.01 2.582; 12.51 2.582; 13.01 2.582; 13.51 2.582; 14.01 2.582
```

The crystal in HSE06:

```
       N       E                     dE             d eps       ncg     rms          rms(c)
DAV:   1    -0.391682025329E+03   -0.39168E+03   -0.13104E+01  1410   0.116E+01    0.945E+00
DAV:   2    -0.391638367830E+03    0.43657E-01   -0.77858E-01  1305   0.209E+00    0.759E+00
DAV:   3    -0.391838993317E+03   -0.20063E+00   -0.16105E+00  1395   0.347E+00    0.251E+00
DAV:   4    -0.391646746573E+03    0.19225E+00   -0.33578E-01  1200   0.143E+00    0.181E+00
DAV:   5    -0.391526264819E+03    0.12048E+00   -0.66593E-02  1215   0.618E-01    0.107E+00
DAV:   6    -0.391501520183E+03    0.24745E-01   -0.11121E-01  1305   0.556E-01    0.370E-01
DAV:   7    -0.391512044770E+03   -0.10525E-01   -0.41425E-02  1530   0.369E-01    0.213E-01
DAV:   8    -0.391522866570E+03   -0.10822E-01   -0.11945E-02  1380   0.254E-01    0.387E-01
DAV:   9    -0.391511152265E+03    0.11714E-01   -0.11327E-02  1215   0.261E-01    0.969E-02
DAV:  10    -0.391512849020E+03   -0.16968E-02   -0.80315E-03  1380   0.132E-01    0.107E-01
DAV:  11    -0.391513296074E+03   -0.44705E-03   -0.10011E-03  1440   0.554E-02    0.116E-01
DAV:  12    -0.391513083906E+03    0.21217E-03   -0.80051E-05  1410   0.262E-02    0.964E-02
DAV:  13    -0.391513191886E+03   -0.10798E-03   -0.37642E-03  1215   0.120E-01    0.105E-01
DAV:  14    -0.391513399615E+03   -0.20773E-03   -0.13076E-03  1305   0.632E-02    0.130E-01
DAV:  15    -0.391513203475E+03    0.19614E-03   -0.64448E-05  1545   0.213E-02    0.116E-01
DAV:  16    -0.391512658724E+03    0.54475E-03   -0.52355E-04  1230   0.442E-02    0.456E-02
DAV:  17    -0.391512712482E+03   -0.53758E-04   -0.40924E-04  1455   0.313E-02    0.163E-02
DAV:  18    -0.391512725928E+03   -0.13446E-04   -0.33179E-05  1245   0.161E-02    0.153E-02
DAV:  19    -0.391512737324E+03   -0.11395E-04   -0.47798E-05  1245   0.162E-02    0.194E-02
DAV:  20    -0.391512741361E+03   -0.40374E-05   -0.30766E-05  1065   0.116E-02
   1 F= -.39151274E+03 E0= -.39151274E+03  d E =-.861064E-25

 k-point     2 :       0.5000    0.0000    0.0000
  band No.  band energies     occupation 
    190      -2.2381      2.00000
    191      -2.2087      2.00000
    192      -2.0266      2.00000
    193       0.6879      0.00000
    194       1.2725      0.00000
    195       1.4312      0.00000
```

| eV | r²SCAN+rVV10 | HSE06 |
| --- | --- | --- |
| Slab (1×1×1): vacuum level | 2.566 | 2.571 |
| Slab: highest filled level | −4.848 | −5.217 |
| Slab: their difference | 7.414 | 7.788 |
| Crystal (2×1×1): highest filled level | −1.688 | −2.027 |
| Crystal: lowest empty level | 0.455 | 0.688 |
| Crystal: gap on that mesh | 2.143 | 2.715 |

HSE06 changes the ionisation energy by 7.788 − 7.414 = +0.374 eV, and the gap by +0.572 eV, to 2.74. The electron affinity therefore changes by −0.198 eV. These changes are applied to every face, which assumes that the thin slab's levels respond as the crystal's do. As a test, the thin slab's own gap goes from 2.277 to 2.865 eV, a change that differs from the crystal's by 0.016 eV. That is taken as the error of the shift, though it tests the gap and not the valence top alone.

### The alignment

| Face | Ionisation energy, r²SCAN+rVV10 (eV) | Electron affinity (eV) | Ionisation energy, shifted by HSE06 (eV) | Electron affinity (eV) |
| --- | --- | --- | --- | --- |
| (001) | 7.09 | 4.93 | 7.47 | 4.73 |
| (010) | 7.35 | 5.19 | 7.73 | 4.99 |
| (011) | 7.28 | 5.11 | 7.65 | 4.91 |

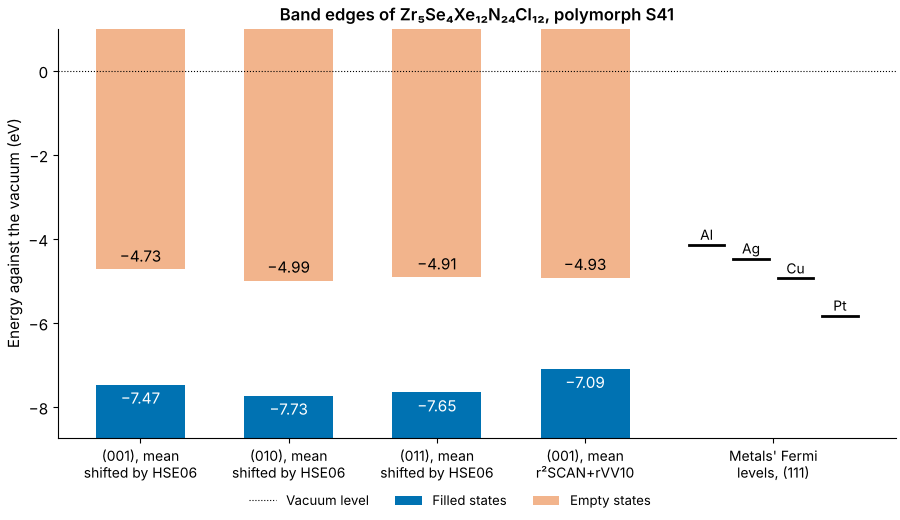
The band edges against the vacuum, face by face, beside the Fermi levels of metals as calculated in r²SCAN+rVV10. A mean is that of a slab's two unlike sides.

In r²SCAN+rVV10 the (001) slab has no state as much as 0.15 eV inside the crystal's gap, on its k-mesh.

By the Schottky–Mott rule a metal of work function Φ has a barrier of Φ less the affinity for electrons, and of the ionisation energy less Φ for holes. A negative barrier means that carriers spill in. Real interfaces have states of their own, which draw the barriers toward a common value. The metals' work functions come from (111) slabs, calculated in r²SCAN+rVV10 by the same method. For each, the Fermi level and the planar average were:

```
Al, 9 layers, 20×20×1 mesh

 E-fermi :   4.0038     XC(G=0):  -7.6679     alpha+bet : -9.9940

−14.64 8.146; −13.14 8.146; −11.64 8.032; −10.14 3.371; −8.64 −3.695; −7.14 −11.490; −5.64 3.044; −4.14 −6.661; −2.64 −9.401; −1.14 3.188; 0.36 −9.142; 1.86 −6.858; 3.36 3.047; 4.86 −11.383; 6.36 −4.547; 7.86 2.814; 9.36 −13.411; 10.86 7.278; 12.36 8.130; 13.86 8.147; 15.36 8.145
```

So Al has 8.146 − (4.004) = 4.14 eV.

```
Ag, 9 layers, 20×20×1 mesh

 E-fermi :   3.0705     XC(G=0):  -8.9833     alpha+bet : -6.3007

−15.12 7.538; −13.62 7.537; −12.12 7.489; −10.62 5.384; −9.12 −10.134; −7.62 −4.396; −6.12 2.654; −4.62 −13.264; −3.12 0.235; −1.62 −0.237; −0.12 −13.071; 1.38 2.918; 2.88 −5.026; 4.38 −9.917; 5.88 3.656; 7.38 −9.875; 8.88 −4.741; 10.38 3.585; 11.88 7.450; 13.38 7.536; 14.88 7.538
```

So Ag has 7.538 − (3.070) = 4.47 eV.

```
Cu, 10 layers, 22×22×1 mesh

 E-fermi :   1.7365     XC(G=0):  -9.4817     alpha+bet : -7.3724

−14.81 6.679; −13.31 6.674; −11.81 6.627; −10.31 4.255; −8.81 −5.879; −7.31 −8.695; −5.81 −1.137; −4.31 0.255; −2.81 −7.567; −1.31 −7.301; 0.19 0.661; 1.69 −1.623; 3.19 −9.003; 4.69 −5.147; 6.19 1.355; 7.69 −3.765; 9.19 −9.046; 10.69 5.743; 12.19 6.656; 13.69 6.675; 15.19 6.680
```

So Cu has 6.679 − (1.736) = 4.94 eV.

```
Pt, 9 layers, 20×20×1 mesh

 E-fermi :   4.3449     XC(G=0): -10.1580     alpha+bet : -9.2344

−14.69 10.172; −13.19 10.170; −11.69 10.127; −10.19 6.765; −8.69 −10.223; −7.19 −10.721; −5.69 3.965; −4.19 −12.144; −2.69 −10.215; −1.19 3.995; 0.31 −12.902; 1.81 −9.117; 3.31 3.831; 4.81 −13.684; 6.31 −8.427; 7.81 4.113; 9.31 −14.334; 10.81 9.616; 12.31 10.164; 13.81 10.171; 15.31 10.172
```

So Pt has 10.172 − (4.345) = 5.83 eV.

The barriers are those on (001), as the mean of its two sides, in the HSE06-shifted levels, whose ionisation energy is 7.47 eV and affinity 4.73 eV. Another face's differ as its edges do.

| Metal | Φ on (111) (eV) | Barrier for electrons (eV) | Barrier for holes (eV) |
| --- | --- | --- | --- |
| Al | 4.14 | −0.59 | 3.32 |
| Ag | 4.47 | −0.26 | 3.00 |
| Cu | 4.94 | 0.21 | 2.52 |
| Pt | 5.83 | 1.10 | 1.64 |

### Wall times

VASP, r²SCAN+rVV10: the crystal of 57 atoms on a 3×2×2 mesh took 41 minutes on a machine with 16 CPU cores. VASP, HSE06 and r²SCAN+rVV10 together: the crystal of 57 atoms on a 2×1×1 mesh took 40 minutes on half of a machine with 60 CPU cores. VASP, HSE06 and r²SCAN+rVV10 together: the thin slab of 57 atoms on a 1×1×1 mesh took 40 minutes on half of a machine with 60 CPU cores.

### Result

On (001), the lowest of the faces that give band edges in DFT, the ionisation energy is 7.47 ± 0.03 eV and the electron affinity 4.73 ± 0.03 eV in the HSE06-shifted levels, with a gap of 2.74 eV. These are the means of its two unlike sides. The error in eV is 0.019 for the inner cores' scatter, 0.012 for the field inside, 0.011 for the last step of the relaxation, 0.000 for the mesh and 0.016 for the hybrid's shift, which combine as √(0.019² + 0.012² + 0.011² + 0.000² + 0.016²) = 0.030, and leaves out the functional's own. In r²SCAN+rVV10 they are 7.09 and 4.93 eV, which shows how much the functional matters. In the HSE06-shifted levels they are 7.73 and 4.99 eV on (010) and 7.65 and 4.91 eV on (011).

By the Schottky–Mott rule, which ignores the interface's own states, the barrier for electrons from Al is none, and that for holes from Pt is 1.64 eV. Water's redox levels weren't simulated, so nothing is claimed about splitting it.

### Limits

The faces are clean and in vacuum. Water, adsorbates or another termination add dipoles, which would move these levels. Spin–orbit coupling is left out, and would move an edge that lies on a heavy element.

Further known sources of error: the mesh of k-points or wave vectors.
